# Simulated properties of Ge2Bi3Sb3F32, polymorph F2 (part 2 of 3)

The nominal charges in Ge2Bi3Sb3F32 are Ge +4, Bi +3, Sb +5 and F -1. A structure search gave the polymorphs and their orderings their names. “The learned potential” is the interatomic potential of that search. PET-MAD and PET-OMat are open learned potentials, and are named wherever they're used. Our DFT code, like VASP, is a plane-wave DFT code. These logs supplement a report on the compound, whose other calculations supply the inputs that aren't derived here.

## Optical properties of Ge2Bi3Sb3F32 in polymorph F2

Values are for ordering F2-1 (P1) alone. It stands for 100% of this polymorph's weight at 300 K, which includes any orderings that have no DFT of their own.

#### Set-up

The cell has 40 atoms, and these vectors in Å, which fix the axes x, y and z and all fractional coordinates: a₁ = (8.1139, 0.0090, 0.0050); a₂ = (3.5588, 8.5663, 0.0114); a₃ = (4.0386, 0.2134, 8.4852). The ground state is that of r²SCAN+rVV10 in VASP, at 600 eV on a 4×3×3 mesh, with 348 valence electrons.

```
       N       E                     dE             d eps       ncg     rms          rms(c)
DAV:   1    -0.468530756159E+03   -0.46853E+03   -0.64992E+00 14180   0.331E+01    0.266E+00
DAV:   2    -0.468593452052E+03   -0.62696E-01   -0.14420E+00 15960   0.126E+01    0.261E+00
DAV:   3    -0.468604129573E+03   -0.10678E-01   -0.17333E-01 15510   0.387E+00    0.231E+00
DAV:   4    -0.468605545465E+03   -0.14159E-02   -0.36947E-02 15570   0.248E+00    0.119E+00
DAV:   5    -0.468607052629E+03   -0.15072E-02   -0.12777E-02 15920   0.142E+00    0.309E-01
DAV:   6    -0.468607375984E+03   -0.32335E-03   -0.49456E-03 15920   0.571E-01    0.198E-01
DAV:   7    -0.468607517036E+03   -0.14105E-03   -0.94083E-04 15960   0.250E-01    0.226E-01
DAV:   8    -0.468607419568E+03    0.97468E-04   -0.37543E-04 14550   0.276E-01    0.210E-01
DAV:   9    -0.468607420091E+03   -0.52316E-06   -0.15422E-04 13420   0.120E-01    0.161E-01
DAV:  10    -0.468607408658E+03    0.11433E-04   -0.48360E-05  8180   0.106E-01
   1 F= -.46860741E+03 E0= -.46860741E+03  d E =-.378918E-43
```

Its density was then held while many empty bands were found on other meshes. ε₂ is the sum of the squared dipoles of all the vertical transitions at each energy, integrated by tetrahedra, and ε₁ follows from it by the Kramers–Kronig relation. This treats electrons and holes as independent, so it has no excitons, no local fields and no transitions that need a phonon. These are the optical run's main settings.

```
ENCUT = 600
NBANDS = 347
ISMEAR = -5
SIGMA = 0.03
METAGGA = R2SCAN
LUSE_VDW = True
BPARAM = 11.95
CPARAM = 0.0093
ICHARG = 11
LOPTICS = True
OMEGAMAX = 120
NEDOS = 12001
CSHIFT = 1e-06
```

#### Convergence

On the 2×2×2 mesh VASP's real part begins with the static tensor:

```
  frequency dependent      REAL DIELECTRIC FUNCTION (independent particle, no local field effects) density-density
     E(ev)        X           Y           Z          XY          YZ          ZX
    0.000000    2.332641    2.332439    2.369091    0.003318   -0.008362   -0.007093
```

On the 3×3×3 mesh VASP's real part begins with the static tensor:

```
  frequency dependent      REAL DIELECTRIC FUNCTION (independent particle, no local field effects) density-density
     E(ev)        X           Y           Z          XY          YZ          ZX
    0.000000    2.335999    2.334320    2.370862    0.003518   -0.008165   -0.007363
```

| Mesh | Distinct points | Bands | Complete to (eV) | Least direct gap (eV) | ε₁(0) along x | Along y | Along z | Mean |
| --- | --- | --- | --- | --- | --- | --- | --- | --- |
| 2×2×2 | 8 | 360 | 30.38 | 5.276 | 2.333 | 2.332 | 2.369 | 2.345 |
| 3×3×3 | 14 | 360 | 30.07 | 5.327 | 2.336 | 2.334 | 2.371 | 2.347 |

A run is complete up to its top band's lowest level, measured from the valence top. VASP rounds the number of bands up to suit its processors, so two meshes can have unlike numbers. The finer mesh is the one used from here on. As a check, the static limit was also summed directly from the dipoles at the mesh's points, as ε = 1 + (8π e²/V) Σ w r²/ΔE, where r² is the squared dipole as a mean over x, y and z, with e² = 14.400 eV Å, V = 589.32 Å³ and w each point's weight with its spins. That gives 2.346, against 2.347 from VASP. Up to 28 eV, where both runs are complete, this sum is 2.271 on the coarser mesh and 2.271 on the finer. The table shows how this sum and the oscillator strengths build up with the transitions' energy.

| Up to (eV) | ε₁(0) so far | Electrons' worth of strength |
| --- | --- | --- |
| 6 | 1.034 | 0.49 |
| 7 | 1.181 | 3.23 |
| 8 | 1.374 | 7.84 |
| 9 | 1.488 | 11.36 |
| 10 | 1.604 | 15.85 |
| 11 | 1.679 | 19.34 |
| 12 | 1.731 | 22.31 |
| 13 | 1.793 | 26.46 |
| 14 | 1.849 | 30.80 |
| 16 | 1.945 | 40.01 |
| 18 | 2.025 | 49.86 |
| 20 | 2.097 | 61.00 |
| 22 | 2.162 | 73.22 |
| 24 | 2.210 | 84.03 |
| 26 | 2.244 | 93.04 |
| 28 | 2.271 | 101.46 |
| 30 | 2.296 | 110.34 |
| all | 2.346 | 147.93 |

A complete set of bands would give about the cell's 348 electrons, so 200 are missing, all in transitions above 30.07 eV. One electron's strength at the energy ΔE adds (4π e² ħ²/mV)/ΔE² = 2.34 eV²/ΔE² to the static permittivity. So the permittivity here is too low, by at most 200 × 2.34/30.07² = 0.52, and by less as far as those transitions lie higher.

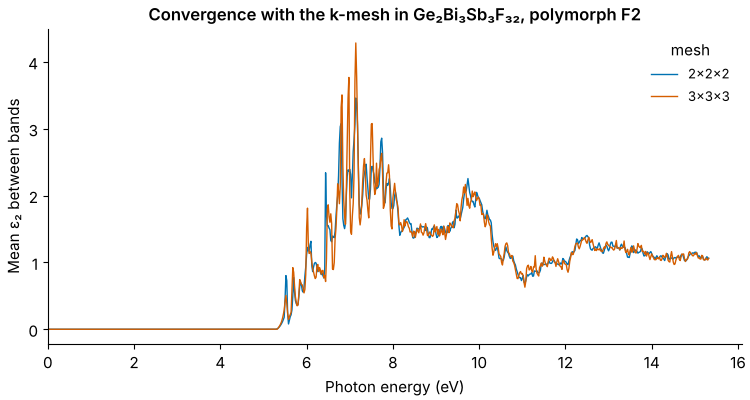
The mean ε₂ of transitions between bands on each k-mesh, as calculated, with no shift and no further smoothing.

#### The gap

The band edges were sought on the finer mesh and in a further run at the held density, at Γ and at the band edges' own points. These are VASP's levels in eV round the gap, where the edges and the least direct gap lie.

```
 k-point     1 :       0.0000    0.3333    0.0000
  band No.  band energies     occupation
    173      -2.3425      2.00000
    174      -2.2018      2.00000
    175       3.1246      0.00000
    176       3.5810      0.00000
 k-point     2 :      -0.2500    0.3333    0.0000
  band No.  band energies     occupation
    173      -2.3354      2.00000
    174      -2.2308      2.00000
    175       3.1010      0.00000
    176       3.4906      0.00000
```

So r²SCAN+rVV10 has the valence top at (0, 0.333, 0) and the conduction bottom at (-0.25, 0.333, 0), and its gap is 3.1010 − (-2.2018) = 5.303 eV. The least direct gap is 5.326 eV, at (0, 0.333, 0).

A semilocal functional tends to make gaps too narrow, so the levels were calculated again in the hybrid HSE06. A gap needs fewer k-points than a spectrum does. It was run at 500 eV on a 2×2×2 mesh, with the band edges' own points added at no weight where the mesh lacks them. r²SCAN was run first with the same settings and no rVV10, to give the starting orbitals and a gap to compare with.

```
 k-point     3 :       0.0000    0.5000    0.0000
  band No.  band energies     occupation
    173      -2.3355      2.00000
    174      -2.1954      2.00000
    175       3.1008      0.00000
    176       3.6262      0.00000
```

Its gap is 3.1008 − (-2.1954) = 5.296 eV, and its least direct gap among these few points 5.296 eV. The hybrid then took these settings and cycles.

```
ENCUT = 500
NBANDS = 192
GGA = PE
LHFCALC = True
HFSCREEN = 0.20787
PRECFOCK = Fast
```

```
       N       E                     dE             d eps       ncg     rms          rms(c)
DAV:   1    -0.240582236748E+03   -0.24058E+03   -0.33202E+00  6684   0.240E+01    0.290E+00
DAV:   2    -0.240670848588E+03   -0.88612E-01   -0.74425E-01  6828   0.542E+00    0.168E+00
DAV:   3    -0.240678953714E+03   -0.81051E-02   -0.85090E-02  7680   0.227E+00    0.121E+00
DAV:   4    -0.240678333242E+03    0.62047E-03   -0.57212E-03  4596   0.694E-01    0.887E-01
DAV:   5    -0.240677699971E+03    0.63327E-03   -0.11033E-03  2784   0.507E-01    0.663E-01
DAV:   6    -0.240677353257E+03    0.34671E-03   -0.67167E-04  2400   0.470E-01    0.498E-01
DAV:   7    -0.240677191927E+03    0.16133E-03   -0.64497E-04  2280   0.463E-01
   1 F= -.24067719E+03 E0= -.24067719E+03  d E =-.749721-146
```

These are its levels at every point that was run.

```
 k-point     1 :       0.0000    0.0000    0.0000
  band No.  band energies     occupation
    173      -3.2377      2.00000
    174      -2.9473      2.00000
    175       3.6345      0.00000
    176       3.9552      0.00000
 k-point     2 :       0.5000    0.0000    0.0000
  band No.  band energies     occupation
    173      -3.3572      2.00000
    174      -3.0560      2.00000
    175       3.5586      0.00000
    176       3.6298      0.00000
 k-point     3 :       0.0000    0.5000    0.0000
  band No.  band energies     occupation
    173      -3.2931      2.00000
    174      -2.9535      2.00000
    175       3.3961      0.00000
    176       3.9662      0.00000
 k-point     4 :       0.5000    0.5000    0.0000
  band No.  band energies     occupation
    173      -3.3235      2.00000
    174      -3.0933      2.00000
    175       3.5875      0.00000
    176       3.7622      0.00000
 k-point     5 :       0.0000    0.0000    0.5000
  band No.  band energies     occupation
    173      -3.3713      2.00000
    174      -2.9446      2.00000
    175       3.6345      0.00000
    176       3.9454      0.00000
 k-point     6 :       0.5000    0.0000    0.5000
  band No.  band energies     occupation
    173      -3.3316      2.00000
    174      -3.1031      2.00000
    175       3.5634      0.00000
    176       3.7297      0.00000
 k-point     7 :       0.0000    0.5000    0.5000
  band No.  band energies     occupation
    173      -3.3767      2.00000
    174      -2.9616      2.00000
    175       3.6220      0.00000
    176       3.6655      0.00000
 k-point     8 :       0.5000    0.5000    0.5000
  band No.  band energies     occupation
    173      -3.3681      2.00000
    174      -3.1051      2.00000
    175       3.5130      0.00000
    176       3.7439      0.00000
 k-point     9 :       0.0000    0.3333    0.0000
  band No.  band energies     occupation
    173      -3.2753      2.00000
    174      -2.9530      2.00000
    175       3.4467      0.00000
    176       3.9274      0.00000
 k-point    10 :      -0.2500    0.3333    0.0000
  band No.  band energies     occupation
    173      -3.3164      2.00000
    174      -3.0046      2.00000
    175       3.4142      0.00000
    176       3.8294      0.00000
```

The valence top lies at (0, 0, 0.5) and the conduction bottom at (0, 0.5, 0), so the gap is 3.3961 − (-2.9446) = 6.341 eV. Among these points the least direct gap is 6.350 eV, at (0, 0.5, 0). At the same settings the hybrid thus changes the gap by +1.045 eV. Those settings, with no rVV10, a lower cutoff and fewer points, take the gap from r²SCAN+rVV10's 5.303 to 5.296 eV, which no error bar here covers. Against the gap of the spectrum's own bands, HSE06's lies 6.3407 − 5.3028 = 1.0379 eV higher. Moving all their empty levels up by that puts their least direct gap at 5.326 + 1.038 = 6.36 eV.

For an error bar both were run again on a 2×1×1 mesh. First r²SCAN, then HSE06:

```
 k-point     3 :       0.0000    0.3333    0.0000
  band No.  band energies     occupation
    173      -2.3353      2.00000
    174      -2.1989      2.00000
    175       3.1466      0.00000
    176       3.5933      0.00000
 k-point     4 :      -0.2500    0.3333    0.0000
  band No.  band energies     occupation
    173      -2.3283      2.00000
    174      -2.2275      2.00000
    175       3.1225      0.00000
    176       3.5050      0.00000
```

```
 k-point     1 :       0.0000    0.0000    0.0000
  band No.  band energies     occupation
    173      -3.2448      2.00000
    174      -2.9548      2.00000
    175       3.6399      0.00000
    176       3.9579      0.00000
 k-point     4 :      -0.2500    0.3333    0.0000
  band No.  band energies     occupation
    173      -3.3209      2.00000
    174      -3.0074      2.00000
    175       3.4143      0.00000
    176       3.8302      0.00000
```

Here the gaps are 3.1225 − (-2.1989) = 5.321 eV and 3.4143 − (-2.9548) = 6.369 eV, so the hybrid's change is +1.048 eV. HSE06's gaps on the two meshes differ by |6.3407 − 6.3691| = 0.0284 eV.

Heavy atoms' orbitals make up part of the band edges, so r²SCAN was also run with spinors and spin–orbit coupling, self-consistently on a 2×2×2 mesh with the band edges' own points added. Without the coupling it gave edges that are already printed above. These are the edges with it, where each level holds one electron.

```
 k-point     3 :       0.0000    0.5000    0.0000
  band No.  band energies     occupation
    345      -2.3546      1.00000
    346      -2.3545      1.00000
    347      -2.2063      1.00000
    348      -2.2063      1.00000
    349       2.8073      0.00000
    350       2.8073      0.00000
    351       2.9544      0.00000
    352       2.9544      0.00000
 k-point    10 :      -0.2500    0.3333    0.0000
  band No.  band energies     occupation
    345      -2.3565      1.00000
    346      -2.3397      1.00000
    347      -2.2466      1.00000
    348      -2.2328      1.00000
    349       2.6542      0.00000
    350       2.8118      0.00000
    351       2.9342      0.00000
    352       3.0656      0.00000
```

The gap goes from 3.1008 − (-2.1954) = 5.296 eV to 2.6542 − (-2.2063) = 4.861 eV, a change of -0.436 eV. Added to HSE06's gap, that gives 5.91 eV. The spectrum below leaves the coupling out.

#### Which transitions are allowed

A transition's oscillator strength along an axis is f = ΔE |r|² / (ħ²/2m), with r the dipole between its two states, read from VASP's file WAVEDER. It is added up over degenerate levels, for one spin. ħ²/2m is 3.810 eV Å². Here and below, physical constants are CODATA's. V1 is the highest filled band and C1 the lowest empty one. Here a transition counts as allowed if f reaches 0.05 along some axis, as forbidden if it stays under 0.001, and as weak in between. These are the lowest at the points of the further run, among those from at most the 11 highest filled bands to at most the 7 lowest empty ones, with r²SCAN+rVV10's own energies.

At (0, 0.333, 0):

| ΔE (eV) | From | To | r² along x, y, z (Å²) | f along x | f along y | f along z | Kind |
| --- | --- | --- | --- | --- | --- | --- | --- |
| 5.326 | V1 (F p 78% and Bi s 18%) | C1 (F p 40%, Sb s 33% and Bi p 15%) | 0.0005, 0.0218, 0.0015 | 0.0007 | 0.0305 | 0.0021 | weak |
| 5.467 | V2 (F p 98%) | C1 (F p 40%, Sb s 33% and Bi p 15%) | 0.0014, 0.0000, 0.0024 | 0.0021 | 0.0001 | 0.0034 | weak |
| 5.586 | V3 (F p 83% and Bi s 13%) | C1 (F p 40%, Sb s 33% and Bi p 15%) | 0.0081, 0.0412, 0.0216 | 0.0119 | 0.0604 | 0.0317 | allowed |
| 5.674 | V4 (F p 74% and Bi s 22%) | C1 (F p 40%, Sb s 33% and Bi p 15%) | 0.0002, 0.0341, 0.0082 | 0.0002 | 0.0507 | 0.0122 | allowed |
| 5.783 | V1 (F p 78% and Bi s 18%) | C2 (F p 42%, Sb s 33% and Bi p 15%) | 0.0013, 0.0204, 0.0361 | 0.0020 | 0.0310 | 0.0549 | allowed |
| 5.856 | V5 (F p 98%) | C1 (F p 40%, Sb s 33% and Bi p 15%) | 0.0091, 0.0069, 0.0009 | 0.0140 | 0.0106 | 0.0014 | weak |
| 5.923 | V2 (F p 98%) | C2 (F p 42%, Sb s 33% and Bi p 15%) | 0.0002, 0.0019, 0.0015 | 0.0003 | 0.0029 | 0.0023 | weak |
| 5.954 | V6 (F p 97%) | C1 (F p 40%, Sb s 33% and Bi p 15%) | 0.0043, 0.0173, 0.0047 | 0.0067 | 0.0271 | 0.0073 | weak |
| 5.975 | V7 (F p 92%) | C1 (F p 40%, Sb s 33% and Bi p 15%) | 0.0056, 0.0738, 0.0086 | 0.0088 | 0.1157 | 0.0134 | allowed |
| 6.023 | V8 (F p 98%) | C1 (F p 40%, Sb s 33% and Bi p 15%) | 0.0082, 0.0078, 0.0002 | 0.0129 | 0.0124 | 0.0004 | weak |
| 6.043 | V3 (F p 83% and Bi s 13%) | C2 (F p 42%, Sb s 33% and Bi p 15%) | 0.0024, 0.0139, 0.0493 | 0.0038 | 0.0221 | 0.0782 | allowed |
| 6.048 | V9 (F p 96%) | C1 (F p 40%, Sb s 33% and Bi p 15%) | 0.0065, 0.0274, 0.0032 | 0.0104 | 0.0435 | 0.0050 | weak |

At (-0.25, 0.333, 0):

| ΔE (eV) | From | To | r² along x, y, z (Å²) | f along x | f along y | f along z | Kind |
| --- | --- | --- | --- | --- | --- | --- | --- |
| 5.332 | V1 (F p 80% and Bi s 16%) | C1 (F p 37%, Sb s 31% and Bi p 18%) | 0.0297, 0.0504, 0.0032 | 0.0416 | 0.0705 | 0.0045 | allowed |
| 5.436 | V2 (F p 97%) | C1 (F p 37%, Sb s 31% and Bi p 18%) | 0.0015, 0.0042, 0.0015 | 0.0022 | 0.0060 | 0.0021 | weak |
| 5.555 | V3 (F p 84% and Bi s 13%) | C1 (F p 37%, Sb s 31% and Bi p 18%) | 0.0133, 0.0875, 0.0193 | 0.0194 | 0.1275 | 0.0282 | allowed |
| 5.684 | V4 (F p 76% and Bi s 21%) | C1 (F p 37%, Sb s 31% and Bi p 18%) | 0.0110, 0.0087, 0.0091 | 0.0164 | 0.0130 | 0.0136 | weak |
| 5.721 | V1 (F p 80% and Bi s 16%) | C2 (F p 40%, Sb s 31% and Bi p 17%) | 0.0459, 0.0065, 0.0055 | 0.0689 | 0.0098 | 0.0083 | allowed |
| 5.826 | V2 (F p 97%) | C2 (F p 40%, Sb s 31% and Bi p 17%) | 0.0002, 0.0001, 0.0017 | 0.0003 | 0.0001 | 0.0025 | weak |
| 5.852 | V5 (F p 98%) | C1 (F p 37%, Sb s 31% and Bi p 18%) | 0.0024, 0.0002, 0.0011 | 0.0037 | 0.0003 | 0.0016 | weak |
| 5.936 | V6 (F p 97%) | C1 (F p 37%, Sb s 31% and Bi p 18%) | 0.0008, 0.0078, 0.0039 | 0.0012 | 0.0121 | 0.0061 | weak |
| 5.944 | V3 (F p 84% and Bi s 13%) | C2 (F p 40%, Sb s 31% and Bi p 17%) | 0.0123, 0.0086, 0.0291 | 0.0191 | 0.0134 | 0.0455 | weak |
| 5.974 | V7 (F p 93%) | C1 (F p 37%, Sb s 31% and Bi p 18%) | 0.0217, 0.0528, 0.0084 | 0.0340 | 0.0828 | 0.0132 | allowed |
| 5.989 | V8 (F p 97%) | C1 (F p 37%, Sb s 31% and Bi p 18%) | 0.0066, 0.0149, 0.0045 | 0.0104 | 0.0235 | 0.0070 | weak |
| 6.038 | V9 (F p 95%) | C1 (F p 37%, Sb s 31% and Bi p 18%) | 0.0209, 0.0232, 0.0021 | 0.0332 | 0.0368 | 0.0033 | weak |

At Γ:

| ΔE (eV) | From | To | r² along x, y, z (Å²) | f along x | f along y | f along z | Kind |
| --- | --- | --- | --- | --- | --- | --- | --- |
| 5.510 | V1 (F p 77% and Bi s 19%) | C1 (F p 41%, Sb s 34% and Bi p 13%) | 0.0014, 0.1137, 0.0071 | 0.0020 | 0.1644 | 0.0103 | allowed |
| 5.640 | V2 (F p 98%) | C1 (F p 41%, Sb s 34% and Bi p 13%) | 0.0018, 0.0008, 0.0017 | 0.0027 | 0.0013 | 0.0025 | weak |
| 5.739 | V3 (F p 83% and Bi s 13%) | C1 (F p 41%, Sb s 34% and Bi p 13%) | 0.0005, 0.0636, 0.0094 | 0.0007 | 0.0958 | 0.0141 | allowed |
| 5.814 | V4 (F p 74% and Bi s 23%) | C1 (F p 41%, Sb s 34% and Bi p 13%) | 0.0019, 0.0125, 0.0624 | 0.0029 | 0.0190 | 0.0952 | allowed |
| 5.819 | V1 (F p 77% and Bi s 19%) | C2 (F p 43%, Sb s 33% and Bi p 14%) | 0.0191, 0.0183, 0.0551 | 0.0292 | 0.0279 | 0.0842 | allowed |
| 5.917 | V1 (F p 77% and Bi s 19%) | C3 (F p 42%, Sb s 33% and Bi p 15%) | 0.0076, 0.0156, 0.0067 | 0.0118 | 0.0242 | 0.0103 | weak |
| 5.949 | V2 (F p 98%) | C2 (F p 43%, Sb s 33% and Bi p 14%) | 0.0000, 0.0008, 0.0033 | 0.0000 | 0.0012 | 0.0052 | weak |
| 6.025 | V5 (F p 99%) | C1 (F p 41%, Sb s 34% and Bi p 13%) | 0.0080, 0.0001, 0.0006 | 0.0127 | 0.0002 | 0.0010 | weak |
| 6.047 | V2 (F p 98%) | C3 (F p 42%, Sb s 33% and Bi p 15%) | 0.0004, 0.0073, 0.0004 | 0.0006 | 0.0116 | 0.0007 | weak |
| 6.048 | V3 (F p 83% and Bi s 13%) | C2 (F p 43%, Sb s 33% and Bi p 14%) | 0.0000, 0.0032, 0.0035 | 0.0001 | 0.0051 | 0.0056 | weak |
| 6.118 | V6 (F p 98%) | C1 (F p 41%, Sb s 34% and Bi p 13%) | 0.0061, 0.0001, 0.0093 | 0.0098 | 0.0002 | 0.0149 | weak |
| 6.123 | V4 (F p 74% and Bi s 23%) | C2 (F p 43%, Sb s 33% and Bi p 14%) | 0.0196, 0.0312, 0.0559 | 0.0316 | 0.0502 | 0.0898 | allowed |

The lowest transition, at (0, 0.333, 0), goes from F p 78% and Bi s 18% to F p 40%, Sb s 33% and Bi p 15%. It is weak, with f = 0.030 along y. The lowest allowed one at the points listed lies 0.006 eV higher, at (-0.25, 0.333, 0).

#### The spectrum

These are rows of VASP's imaginary part, every 0.1 eV and then every 0.5, on the 3×3×3 mesh, from just under the gap, before any shift.

```
  frequency dependent IMAGINARY DIELECTRIC FUNCTION (independent particle, no local field effects) density-density
     E(ev)      X         Y         Z        XY        YZ        ZX
    5.100000    0.000000    0.000000    0.000000    0.000000    0.000000    0.000000
    5.200000    0.000000    0.000000    0.000000    0.000000    0.000000    0.000000
    5.300000    0.000000    0.000000    0.000000    0.000000    0.000000    0.000000
    5.400000    0.071933    0.151717    0.025764    0.063407   -0.023793   -0.008429
    5.500000    0.304565    0.748790    0.100039    0.250379   -0.076320   -0.049778
    5.600000    0.118252    0.319642    0.109619    0.020808    0.026805   -0.031606
    5.700000    0.669308    1.335917    0.548600    0.090035    0.341699   -0.048335
    5.800000    0.115940    0.398025    0.575186   -0.014229    0.129541    0.010322
    5.900000    0.333288    0.727860    0.933526   -0.022106    0.037337   -0.044968
    6.000000    0.744944    1.168490    2.704580   -0.028650    0.559607    0.060850
    6.100000    0.883851    1.148529    1.398005   -0.318959   -0.000313    0.147812
    6.200000    0.780602    0.789546    0.708836   -0.305737   -0.231305    0.190900
    6.300000    1.100189    0.855612    0.857689   -0.286656   -0.025223    0.182877
    6.400000    0.758610    0.824669    0.643418   -0.159356    0.005623    0.175020
    6.500000    2.539303    1.234574    1.812892    0.107562   -0.287105   -0.425104
    6.600000    0.809856    1.052634    0.752243   -0.061867   -0.119446    0.033096
    6.700000    2.088120    1.353581    1.762198    0.367715   -0.149557   -0.079375
    6.800000    3.249957    3.115877    3.641206    0.602434    0.667291   -0.139788
    6.900000    1.549024    1.387071    1.584374    0.264982   -0.144889    0.041478
    7.000000    1.858994    1.693958    1.831770    0.212683   -0.050974    0.130451
    7.100000    2.719296    2.582832    1.652787    0.584617   -0.067879    0.250107
    7.200000    2.768476    2.400547    2.120336    0.668096    0.101363   -0.173120
    7.300000    2.264661    2.276864    2.108736    0.045058    0.061103   -0.158469
    7.400000    1.837273    1.963152    1.901880    0.138468    0.215699   -0.310907
    7.500000    2.577780    3.870601    2.929492   -0.896928   -0.366041   -0.252542
    7.600000    1.946195    2.101363    2.201131   -0.235328    0.048442   -0.378000
    7.700000    2.481173    2.273997    2.437768   -0.064530    0.152736   -0.183745
    7.800000    1.679171    2.085534    1.866322   -0.296078   -0.008943    0.196499
    7.900000    2.409388    1.895825    3.093226   -0.340956   -0.030651   -0.081223
    8.000000    1.577154    1.817244    2.705197   -0.183270    0.117689    0.116662
    8.100000    1.950025    1.630405    2.070409   -0.149520   -0.038213   -0.001795
    8.200000    1.196234    1.887086    1.619337   -0.059326   -0.190177   -0.002254
    8.300000    1.243387    1.931970    1.566667    0.048861   -0.207184    0.065449
    8.400000    1.360415    1.373554    1.577483   -0.031651   -0.179343    0.054234
    8.500000    1.354198    1.454419    1.616990   -0.065723   -0.127580   -0.052529
    8.600000    1.383585    1.356571    1.556074    0.039355   -0.064485   -0.083290
    8.700000    1.366580    1.273101    1.579223    0.026494   -0.046143    0.107317
    8.800000    1.338454    1.316711    1.533610   -0.073489   -0.081901    0.080989
    8.900000    1.155313    1.297853    1.679294   -0.017924   -0.100861    0.080418
    9.000000    1.370373    1.220378    1.867437   -0.003214   -0.066890    0.172266
    9.100000    1.253841    1.333300    1.712258   -0.046205   -0.109189    0.050520
    9.200000    1.233913    1.392988    1.538470   -0.083409   -0.150486   -0.020149
    9.300000    1.225372    1.362006    1.691101    0.025571   -0.194110   -0.132502
    9.400000    1.424206    1.411558    1.693004   -0.020778   -0.147022   -0.133944
    9.500000    1.656265    1.882275    2.052733   -0.111057   -0.092504   -0.197424
    9.600000    1.847612    1.852346    2.163927   -0.191885   -0.076072   -0.136201
    9.700000    1.912547    1.707468    2.358407   -0.201740   -0.113772   -0.250875
    9.800000    1.996264    1.881750    1.893382   -0.215088   -0.113516   -0.345586
    9.900000    1.972883    1.816910    2.393592   -0.289703   -0.042707   -0.085816
   10.000000    1.602374    1.951515    2.226473   -0.138776    0.054829   -0.229707
   10.100000    1.512764    1.673915    1.946658   -0.062495   -0.070314   -0.229761
   10.200000    1.646318    1.724879    1.564636    0.034804    0.021590   -0.026416
   10.300000    1.442448    1.277478    1.005068    0.139020    0.057383   -0.081959
   10.400000    1.409438    1.364398    0.967366    0.174797    0.106009   -0.064558
   10.500000    1.230036    1.284676    0.754143    0.150783    0.124854    0.030701
   10.600000    1.420418    1.348943    0.941894    0.129438    0.029379   -0.088558
   10.700000    1.155899    1.243408    1.080417    0.204524   -0.013104   -0.025621
   10.800000    1.124367    0.929530    0.951779   -0.011902   -0.081283    0.003211
   10.900000    0.888176    0.689318    0.640531   -0.038894   -0.023229    0.024572
   11.000000    0.986471    0.771270    0.756143    0.030635   -0.086204   -0.099408
   11.100000    1.123862    0.794905    0.960115   -0.098424   -0.219790   -0.035409
   11.200000    1.110994    0.667361    1.022922   -0.103071   -0.131508   -0.021543
   11.300000    1.547685    0.950199    1.124908   -0.012326   -0.124550   -0.188316
   11.400000    1.024393    0.855987    0.903792   -0.002027   -0.118783   -0.063627
   11.500000    1.328178    1.056823    0.943030   -0.089727   -0.072820   -0.059212
   11.600000    1.135339    1.091477    0.899917   -0.086598   -0.025427   -0.025112
   11.700000    1.144532    1.123774    1.027157   -0.174904    0.077958   -0.046141
   11.800000    1.060241    0.956018    0.971617   -0.177824    0.044106   -0.103901
   11.900000    0.974631    0.875601    0.941649    0.066573   -0.040231    0.029014
   12.000000    1.028571    0.897049    1.017955    0.011944   -0.044119    0.058580
   12.100000    1.056701    0.993400    1.026545   -0.007725   -0.034762   -0.166859
   12.200000    1.247117    1.054409    1.119213   -0.034315   -0.011913   -0.103296
   12.300000    1.233232    1.069812    1.377358   -0.082483    0.086445   -0.107995
   12.400000    1.247592    1.261463    1.416397   -0.081941    0.069065    0.029195
   12.500000    1.281681    1.277496    1.298262   -0.168587   -0.055496    0.053522
   12.600000    1.372397    1.300815    1.312480   -0.093419   -0.004713    0.105979
   12.700000    1.108187    1.254191    1.270195   -0.005134   -0.021722    0.115075
   12.800000    1.138180    1.364646    1.182160   -0.053531    0.090443    0.032162
   12.900000    1.130261    1.286422    1.295875    0.080227   -0.026053    0.053694
   13.000000    1.158571    1.280131    1.322310   -0.003045   -0.068718   -0.084788
   13.100000    1.102496    1.260361    1.180422    0.101909    0.021380   -0.086184
   13.200000    1.152563    1.145801    1.341830    0.104903    0.086806    0.018681
   13.300000    1.222987    1.132108    1.236309    0.036775    0.087688   -0.076194
   13.400000    1.073411    1.165655    1.238250    0.067100    0.057438   -0.010449
   13.500000    1.021908    1.283024    1.251914    0.026789    0.022534   -0.061587
   13.600000    1.040667    1.366609    1.164241    0.077792   -0.031854    0.006718
   13.700000    1.107057    1.419198    1.157173    0.059706   -0.036966    0.038555
   13.800000    1.080136    1.278826    1.189472    0.086031   -0.038500    0.103302
   13.900000    0.993147    1.294394    1.184067    0.055046   -0.048489    0.066769
   14.000000    1.093912    1.259863    1.047802    0.057646   -0.010259    0.029782
   14.100000    0.997538    1.132277    0.967451    0.066426    0.038255    0.072654
   14.200000    0.995931    1.019747    1.053769    0.063486    0.029715    0.059478
   14.300000    1.049697    1.033290    1.172576    0.068194    0.048687    0.083137
   14.400000    0.960994    0.981163    1.127160    0.074652    0.006073    0.074783
   14.500000    1.070357    0.961990    0.978065    0.012496    0.013155    0.056479
   14.600000    1.125917    1.081416    1.007934    0.045913    0.006557    0.052936
   14.700000    1.123716    1.103659    1.158396    0.059442    0.143081    0.078974
   14.800000    1.088421    0.959134    1.097702    0.034748    0.068020    0.032215
   14.900000    1.090308    1.182965    1.160281   -0.026997    0.056737   -0.013561
   15.000000    1.041992    1.159383    1.221065    0.014839    0.079841    0.007637
   15.100000    1.003752    1.153957    1.051038    0.028310    0.084363    0.011519
   15.200000    0.929727    1.043517    1.153616    0.013277    0.034598    0.017172
   15.300000    0.973987    1.090368    1.059051    0.037932    0.012588    0.039743
   15.500000    1.301979    1.383428    1.334999   -0.012148   -0.153593    0.064830
   16.000000    1.128391    1.190831    1.270523   -0.015391    0.049566   -0.117756
   16.500000    1.051678    1.376209    1.237026   -0.039704    0.112616   -0.036519
   17.000000    1.161655    1.094474    1.000940   -0.018843   -0.040442    0.048169
   17.500000    1.051306    0.992830    1.026409   -0.013900   -0.001548    0.020371
   18.000000    1.100963    0.918057    0.988884    0.049730   -0.007801   -0.012137
   18.500000    1.092438    1.082194    1.046730    0.021092    0.025745   -0.022747
   19.000000    1.020007    1.077216    1.074309   -0.010665   -0.012700    0.053413
   19.500000    1.110830    1.095659    1.141587    0.003250   -0.053607    0.000164
   20.000000    1.229554    1.060907    1.176153    0.017234    0.013009    0.008744
   20.500000    1.164660    1.145693    1.052648   -0.046417    0.008895   -0.016826
   21.000000    1.114452    1.049674    1.116273   -0.015810   -0.007517   -0.082913
   21.500000    0.970251    1.047026    0.930320   -0.049031   -0.015644   -0.030417
   22.000000    0.940462    1.062545    0.904134   -0.043151   -0.016392    0.069901
   22.500000    0.973312    0.946625    0.911350   -0.025559   -0.009948    0.045101
   23.000000    0.825229    0.776500    0.810265    0.025018   -0.000754   -0.013783
   23.500000    0.731609    0.750525    0.759326    0.011984    0.039923    0.037122
```

Every transition under 30 eV was moved up by the 1.038 eV that brings the gap to HSE06's, with its dipole kept, and ε₁ was found again. That takes the mean static permittivity from 2.35 to 2.23, with principal values from 2.22 to 2.26.

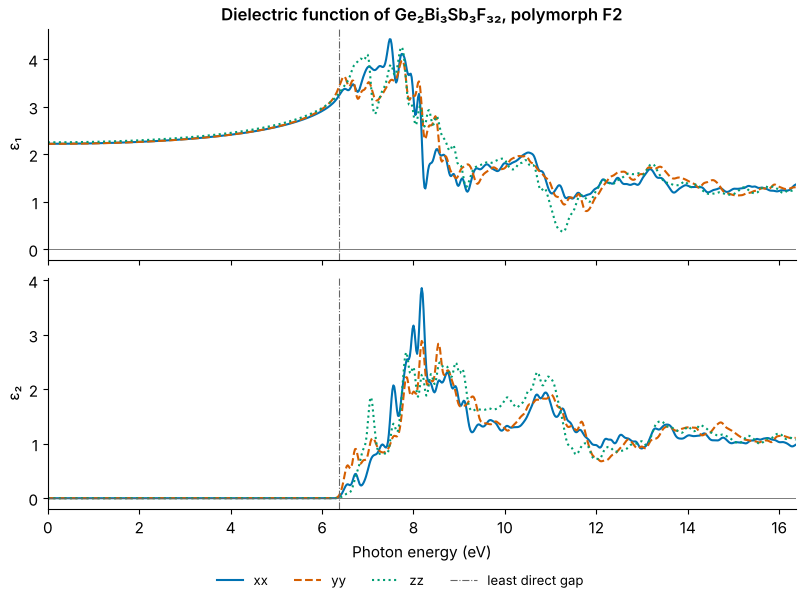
The real (top) and imaginary (bottom) diagonal parts of the dielectric tensor from independent transitions in r²SCAN+rVV10, moved up by 1.04 eV to HSE06's gap, smoothed by 0.05 eV.

The table gives the tensor that results, in the axes above, each value as a mean over 0.02 eV. The complex index is n + ik = √ε, the absorption coefficient is α = 4πk/λ, and the reflectance face on is |(√ε − 1)/(√ε + 1)|². In the table n, k and α are those of the mean of the tensor's diagonal, and R is the mean over its three principal polarisations.

| Energy (eV) | ε₁ xx | ε₁ yy | ε₁ zz | ε₁ xy | ε₁ xz | ε₁ yz | ε₂ xx | ε₂ yy | ε₂ zz | ε₂ xy | ε₂ xz | ε₂ yz | n | k | α (1/µm) | R (%) |
| --- | --- | --- | --- | --- | --- | --- | --- | --- | --- | --- | --- | --- | --- | --- | --- | --- |
| 0.0 | 2.22 | 2.22 | 2.25 | 0.00 | -0.01 | -0.01 | 0.00 | 0.00 | 0.00 | 0.00 | 0.00 | 0.00 | 1.494 | 0.000 | 0.00 | 3.9 |
| 0.5 | 2.22 | 2.22 | 2.26 | 0.00 | -0.01 | -0.01 | 0.00 | 0.00 | 0.00 | 0.00 | 0.00 | 0.00 | 1.495 | 0.000 | 0.00 | 3.9 |
| 1.0 | 2.23 | 2.23 | 2.26 | 0.00 | -0.01 | -0.01 | 0.00 | 0.00 | 0.00 | 0.00 | 0.00 | 0.00 | 1.497 | 0.000 | 0.00 | 4.0 |
| 1.5 | 2.24 | 2.24 | 2.28 | 0.00 | -0.01 | -0.01 | 0.00 | 0.00 | 0.00 | 0.00 | 0.00 | 0.00 | 1.501 | 0.000 | 0.00 | 4.0 |
| 2.0 | 2.26 | 2.26 | 2.29 | 0.00 | -0.01 | -0.01 | 0.00 | 0.00 | 0.00 | 0.00 | 0.00 | 0.00 | 1.507 | 0.000 | 0.00 | 4.1 |
| 2.5 | 2.29 | 2.28 | 2.32 | 0.00 | -0.01 | -0.01 | 0.00 | 0.00 | 0.00 | 0.00 | 0.00 | 0.00 | 1.516 | 0.000 | 0.00 | 4.2 |
| 3.0 | 2.32 | 2.32 | 2.35 | 0.00 | -0.01 | -0.01 | 0.00 | 0.00 | 0.00 | 0.00 | 0.00 | 0.00 | 1.526 | 0.000 | 0.00 | 4.3 |
| 3.5 | 2.36 | 2.36 | 2.40 | 0.00 | -0.01 | -0.01 | 0.00 | 0.00 | 0.00 | 0.00 | 0.00 | 0.00 | 1.540 | 0.000 | 0.00 | 4.5 |
| 4.0 | 2.41 | 2.41 | 2.45 | 0.00 | -0.01 | -0.01 | 0.00 | 0.00 | 0.00 | 0.00 | 0.00 | 0.00 | 1.557 | 0.000 | 0.00 | 4.8 |
| 4.5 | 2.48 | 2.48 | 2.52 | 0.01 | -0.01 | -0.01 | 0.00 | 0.00 | 0.00 | 0.00 | 0.00 | 0.00 | 1.580 | 0.000 | 0.00 | 5.1 |
| 5.0 | 2.57 | 2.58 | 2.62 | 0.01 | -0.01 | -0.01 | 0.00 | 0.00 | 0.00 | 0.00 | 0.00 | 0.00 | 1.610 | 0.000 | 0.00 | 5.5 |
| 5.4 | 2.67 | 2.69 | 2.73 | 0.01 | -0.01 | -0.01 | 0.00 | 0.00 | 0.00 | 0.00 | 0.00 | 0.00 | 1.642 | 0.000 | 0.00 | 5.9 |
| 5.5 | 2.71 | 2.72 | 2.76 | 0.01 | -0.01 | -0.01 | 0.00 | 0.00 | 0.00 | 0.00 | 0.00 | 0.00 | 1.651 | 0.000 | 0.00 | 6.0 |
| 5.6 | 2.74 | 2.75 | 2.79 | 0.01 | -0.01 | -0.01 | 0.00 | 0.00 | 0.00 | 0.00 | 0.00 | 0.00 | 1.662 | 0.000 | 0.00 | 6.2 |
| 5.7 | 2.77 | 2.79 | 2.83 | 0.01 | -0.01 | 0.00 | 0.00 | 0.00 | 0.00 | 0.00 | 0.00 | 0.00 | 1.673 | 0.000 | 0.00 | 6.3 |
| 5.8 | 2.81 | 2.84 | 2.87 | 0.01 | -0.01 | 0.00 | 0.00 | 0.00 | 0.00 | 0.00 | 0.00 | 0.00 | 1.686 | 0.000 | 0.00 | 6.5 |
| 5.9 | 2.86 | 2.89 | 2.92 | 0.02 | -0.01 | 0.00 | 0.00 | 0.00 | 0.00 | 0.00 | 0.00 | 0.00 | 1.700 | 0.000 | 0.00 | 6.7 |
| 6.0 | 2.91 | 2.95 | 2.97 | 0.02 | -0.01 | 0.00 | 0.00 | 0.00 | 0.00 | 0.00 | 0.00 | 0.00 | 1.716 | 0.000 | 0.00 | 7.0 |
| 6.1 | 2.97 | 3.02 | 3.04 | 0.02 | -0.01 | 0.00 | 0.00 | 0.00 | 0.00 | 0.00 | 0.00 | 0.00 | 1.735 | 0.000 | 0.00 | 7.2 |
| 6.2 | 3.04 | 3.12 | 3.11 | 0.03 | -0.01 | 0.00 | 0.00 | 0.00 | 0.00 | 0.00 | 0.00 | 0.00 | 1.758 | 0.000 | 0.00 | 7.5 |
| 6.3 | 3.13 | 3.25 | 3.20 | 0.05 | -0.01 | 0.00 | 0.00 | 0.00 | 0.00 | 0.00 | 0.00 | 0.00 | 1.787 | 0.000 | 0.00 | 8.0 |
| 6.4 | 3.28 | 3.50 | 3.32 | 0.09 | -0.02 | -0.01 | 0.04 | 0.07 | 0.01 | 0.03 | 0.00 | -0.01 | 1.835 | 0.011 | 0.70 | 8.7 |
| 6.5 | 3.42 | 3.76 | 3.47 | 0.10 | -0.02 | 0.02 | 0.19 | 0.43 | 0.06 | 0.16 | -0.03 | -0.06 | 1.885 | 0.060 | 3.98 | 9.5 |
| 6.6 | 3.24 | 3.13 | 3.58 | -0.20 | 0.02 | 0.14 | 0.20 | 0.43 | 0.06 | 0.09 | -0.01 | 0.00 | 1.823 | 0.063 | 4.23 | 8.6 |
| 6.7 | 3.70 | 3.99 | 4.01 | -0.10 | 0.00 | 0.28 | 0.54 | 1.07 | 0.27 | -0.05 | -0.08 | 0.16 | 1.981 | 0.158 | 10.72 | 11.1 |
| 6.8 | 3.22 | 3.03 | 3.94 | -0.11 | 0.07 | -0.07 | 0.21 | 0.50 | 0.49 | -0.01 | -0.01 | 0.19 | 1.846 | 0.109 | 7.49 | 9.0 |
| 6.9 | 3.62 | 3.30 | 3.87 | -0.09 | 0.00 | -0.13 | 0.26 | 0.83 | 1.03 | -0.03 | 0.04 | 0.18 | 1.906 | 0.185 | 12.96 | 10.2 |
| 7.0 | 3.89 | 3.61 | 4.51 | -0.13 | 0.17 | 0.14 | 0.46 | 0.54 | 0.86 | -0.06 | -0.06 | -0.10 | 2.007 | 0.155 | 10.97 | 11.4 |
| 7.1 | 3.80 | 3.28 | 2.78 | -0.19 | 0.08 | -0.46 | 0.74 | 1.09 | 1.58 | -0.24 | 0.14 | 0.18 | 1.840 | 0.309 | 22.24 | 10.2 |
| 7.2 | 3.79 | 3.04 | 2.90 | 0.03 | 0.11 | -0.25 | 0.79 | 0.95 | 0.81 | -0.28 | 0.08 | -0.20 | 1.816 | 0.235 | 17.13 | 9.0 |
| 7.3 | 3.82 | 3.21 | 3.30 | 0.14 | -0.01 | -0.06 | 1.12 | 0.89 | 0.87 | -0.18 | 0.22 | 0.02 | 1.873 | 0.256 | 18.94 | 9.9 |
| 7.4 | 3.89 | 3.45 | 3.46 | 0.30 | -0.13 | -0.06 | 0.86 | 0.93 | 0.85 | -0.22 | 0.31 | -0.05 | 1.911 | 0.230 | 17.27 | 10.5 |
| 7.5 | 5.20 | 3.71 | 4.36 | 0.44 | -0.44 | -0.21 | 1.48 | 0.95 | 0.96 | -0.11 | 0.02 | -0.18 | 2.120 | 0.267 | 20.29 | 13.4 |
| 7.6 | 3.35 | 3.50 | 3.44 | 0.34 | 0.06 | 0.08 | 2.50 | 1.19 | 1.45 | 0.01 | 0.26 | -0.11 | 1.906 | 0.449 | 34.60 | 12.0 |
| 7.7 | 4.40 | 3.92 | 4.38 | 0.56 | -0.13 | 0.15 | 1.49 | 1.18 | 1.44 | 0.17 | -0.28 | -0.20 | 2.084 | 0.329 | 25.65 | 13.3 |
| 7.8 | 4.02 | 4.02 | 4.25 | 0.29 | -0.16 | 0.25 | 1.68 | 1.75 | 2.29 | 0.21 | 0.05 | 0.40 | 2.076 | 0.459 | 36.30 | 14.1 |
| 7.9 | 3.08 | 2.67 | 2.57 | 0.08 | 0.10 | -0.44 | 2.12 | 1.64 | 1.97 | 0.33 | -0.08 | -0.13 | 1.753 | 0.545 | 43.64 | 11.0 |
| 8.0 | 3.47 | 3.47 | 3.14 | 0.24 | -0.22 | -0.11 | 4.83 | 2.38 | 3.26 | 0.64 | 0.46 | -0.29 | 2.026 | 0.861 | 69.84 | 18.0 |
| 8.1 | 3.66 | 3.79 | 2.94 | 0.31 | 0.06 | 0.02 | 2.06 | 1.66 | 1.44 | 0.46 | 0.05 | -0.01 | 1.915 | 0.448 | 36.80 | 11.9 |
| 8.2 | 0.79 | 2.20 | 2.43 | -0.76 | -0.82 | 0.12 | 4.72 | 3.65 | 2.74 | 1.45 | 0.06 | -0.04 | 1.722 | 1.075 | 89.35 | 20.2 |
| 8.3 | 1.87 | 2.75 | 3.07 | -0.77 | -0.38 | 0.08 | 1.82 | 1.83 | 1.44 | 0.06 | -0.02 | -0.07 | 1.679 | 0.505 | 42.52 | 10.5 |
| 8.4 | 1.62 | 2.38 | 2.26 | -0.56 | -0.33 | -0.04 | 2.10 | 2.24 | 2.61 | 0.12 | -0.37 | 0.23 | 1.613 | 0.718 | 61.15 | 12.5 |
| 8.5 | 2.46 | 3.39 | 3.27 | -0.88 | -0.25 | -0.28 | 1.88 | 2.36 | 1.99 | -0.37 | -0.08 | -0.09 | 1.832 | 0.566 | 48.78 | 12.2 |
| 8.6 | 1.82 | 1.40 | 2.19 | -0.01 | -0.07 | 0.05 | 1.88 | 2.21 | 2.39 | -0.27 | -0.52 | 0.08 | 1.520 | 0.711 | 61.96 | 11.3 |
| 8.7 | 2.05 | 2.14 | 2.37 | -0.02 | 0.26 | 0.05 | 2.10 | 2.28 | 2.29 | -0.26 | -0.16 | 0.04 | 1.629 | 0.683 | 60.25 | 11.7 |
| 8.8 | 1.12 | 1.42 | 1.66 | -0.26 | 0.35 | -0.18 | 2.27 | 2.36 | 2.24 | -0.18 | -0.02 | 0.18 | 1.429 | 0.801 | 71.47 | 13.0 |
| 8.9 | 1.76 | 1.51 | 2.37 | -0.01 | 0.04 | -0.23 | 2.14 | 2.25 | 2.63 | -0.39 | -0.07 | -0.02 | 1.562 | 0.748 | 67.46 | 12.4 |
| 9.0 | 1.12 | 1.66 | 1.72 | 0.13 | 0.06 | -0.09 | 1.38 | 1.57 | 1.67 | -0.10 | 0.11 | -0.09 | 1.350 | 0.571 | 52.07 | 7.8 |
| 9.1 | 1.47 | 1.69 | 1.22 | 0.06 | -0.08 | -0.26 | 1.95 | 1.74 | 2.42 | -0.15 | 0.11 | 0.01 | 1.407 | 0.724 | 66.76 | 11.1 |
| 9.2 | 1.17 | 1.86 | 1.42 | 0.11 | 0.03 | -0.19 | 1.24 | 1.81 | 1.65 | -0.03 | -0.05 | -0.20 | 1.349 | 0.579 | 54.03 | 7.9 |
| 9.3 | 1.61 | 1.67 | 1.69 | 0.09 | 0.04 | -0.10 | 1.20 | 2.03 | 1.66 | 0.03 | 0.00 | -0.32 | 1.410 | 0.578 | 54.45 | 8.1 |
| 9.4 | 1.75 | 1.28 | 1.71 | -0.02 | -0.03 | -0.03 | 1.42 | 1.57 | 1.60 | -0.01 | 0.10 | -0.13 | 1.374 | 0.557 | 53.08 | 7.7 |
| 9.5 | 1.69 | 1.61 | 1.79 | 0.03 | -0.09 | 0.05 | 1.22 | 1.33 | 1.63 | 0.00 | -0.07 | -0.16 | 1.394 | 0.499 | 48.04 | 6.8 |
| 9.6 | 1.83 | 1.64 | 1.83 | 0.05 | -0.01 | 0.02 | 1.38 | 1.40 | 1.72 | 0.04 | -0.06 | -0.07 | 1.429 | 0.524 | 51.00 | 7.4 |
| 9.7 | 1.67 | 1.65 | 1.74 | -0.04 | 0.14 | 0.05 | 1.43 | 1.34 | 1.58 | 0.07 | 0.06 | -0.09 | 1.398 | 0.519 | 51.06 | 7.1 |
| 9.8 | 1.66 | 1.69 | 1.84 | -0.09 | -0.04 | -0.04 | 1.49 | 1.53 | 1.70 | -0.01 | 0.10 | 0.02 | 1.425 | 0.552 | 54.79 | 7.8 |
| 9.9 | 1.66 | 1.69 | 1.90 | 0.03 | -0.06 | -0.04 | 1.24 | 1.37 | 1.74 | -0.06 | 0.06 | -0.10 | 1.418 | 0.512 | 51.38 | 7.1 |
| 10.0 | 1.88 | 1.67 | 1.94 | -0.03 | -0.03 | -0.05 | 1.41 | 1.35 | 1.90 | 0.00 | 0.08 | -0.08 | 1.453 | 0.534 | 54.10 | 7.8 |
| 10.1 | 1.73 | 1.91 | 1.66 | -0.02 | -0.23 | -0.04 | 1.29 | 1.27 | 1.89 | -0.04 | 0.11 | -0.16 | 1.427 | 0.520 | 53.20 | 7.5 |
| 10.2 | 1.84 | 1.96 | 1.71 | -0.05 | -0.22 | -0.04 | 1.30 | 1.30 | 1.69 | -0.01 | 0.01 | -0.12 | 1.444 | 0.494 | 51.12 | 7.2 |
| 10.3 | 1.90 | 1.99 | 1.89 | 0.00 | -0.20 | 0.02 | 1.36 | 1.51 | 1.74 | 0.00 | -0.08 | -0.28 | 1.481 | 0.519 | 54.13 | 7.8 |
| 10.4 | 2.00 | 1.88 | 1.77 | -0.14 | -0.15 | 0.11 | 1.40 | 1.56 | 1.69 | 0.08 | -0.10 | -0.16 | 1.470 | 0.527 | 55.60 | 7.9 |
| 10.5 | 2.10 | 2.03 | 1.91 | -0.05 | -0.16 | 0.09 | 1.49 | 1.73 | 2.12 | -0.17 | -0.12 | -0.03 | 1.533 | 0.580 | 61.75 | 9.2 |
| 10.6 | 2.01 | 1.87 | 1.83 | -0.16 | -0.12 | 0.02 | 1.57 | 1.56 | 1.81 | -0.12 | -0.07 | -0.06 | 1.486 | 0.553 | 59.41 | 8.4 |
| 10.7 | 1.76 | 1.67 | 1.58 | -0.06 | -0.16 | 0.07 | 1.99 | 1.82 | 2.35 | -0.19 | -0.19 | -0.16 | 1.469 | 0.699 | 75.76 | 10.7 |
| 10.8 | 1.68 | 1.61 | 1.06 | -0.01 | 0.06 | 0.06 | 1.73 | 1.89 | 1.91 | -0.25 | -0.29 | 0.09 | 1.379 | 0.669 | 73.20 | 9.8 |
| 10.9 | 1.39 | 1.47 | 1.30 | 0.09 | 0.05 | 0.21 | 1.96 | 1.79 | 2.21 | -0.27 | 0.00 | -0.16 | 1.381 | 0.719 | 79.48 | 10.8 |
| 11.0 | 1.17 | 1.46 | 0.95 | 0.25 | -0.07 | 0.13 | 1.75 | 1.98 | 2.15 | -0.27 | -0.17 | 0.13 | 1.320 | 0.742 | 82.73 | 11.2 |
| 11.1 | 1.25 | 1.05 | 0.54 | 0.29 | 0.10 | 0.06 | 1.41 | 1.73 | 2.02 | -0.09 | -0.30 | -0.09 | 1.207 | 0.712 | 80.07 | 10.7 |
| 11.2 | 1.44 | 1.20 | 0.52 | 0.29 | 0.21 | 0.13 | 1.49 | 1.67 | 1.60 | 0.01 | -0.12 | 0.06 | 1.216 | 0.652 | 74.01 | 9.8 |
| 11.3 | 1.01 | 0.86 | 0.30 | 0.19 | 0.08 | 0.13 | 1.78 | 1.50 | 1.29 | 0.26 | -0.13 | -0.01 | 1.098 | 0.695 | 79.55 | 10.7 |
| 11.4 | 1.24 | 1.13 | 0.72 | 0.15 | 0.12 | 0.06 | 1.46 | 1.30 | 0.93 | 0.18 | -0.06 | 0.15 | 1.148 | 0.535 | 61.87 | 6.5 |
| 11.5 | 1.03 | 1.05 | 0.73 | 0.00 | 0.12 | 0.01 | 1.21 | 1.31 | 0.87 | 0.19 | 0.04 | 0.12 | 1.096 | 0.514 | 59.86 | 6.0 |
| 11.6 | 1.32 | 1.23 | 1.16 | 0.00 | 0.00 | -0.04 | 1.23 | 1.16 | 0.81 | 0.13 | -0.08 | 0.02 | 1.198 | 0.444 | 52.25 | 4.7 |
| 11.7 | 1.07 | 0.79 | 1.14 | -0.09 | 0.10 | -0.12 | 1.14 | 1.66 | 0.93 | 0.22 | -0.06 | 0.19 | 1.139 | 0.545 | 64.63 | 6.8 |
| 11.8 | 1.16 | 0.79 | 1.02 | -0.17 | 0.07 | -0.09 | 1.13 | 1.10 | 1.06 | 0.01 | -0.02 | -0.11 | 1.110 | 0.493 | 59.00 | 5.7 |
| 11.9 | 1.15 | 0.91 | 0.98 | -0.08 | 0.03 | -0.02 | 0.97 | 0.79 | 0.73 | -0.04 | 0.07 | -0.08 | 1.078 | 0.386 | 46.51 | 3.5 |
| 12.0 | 1.26 | 1.14 | 1.25 | -0.06 | -0.04 | -0.05 | 1.04 | 0.78 | 0.77 | 0.07 | -0.09 | -0.10 | 1.163 | 0.370 | 44.94 | 3.4 |
| 12.1 | 1.43 | 1.28 | 1.45 | -0.09 | 0.05 | -0.08 | 0.76 | 0.58 | 0.57 | -0.07 | 0.00 | -0.09 | 1.207 | 0.265 | 32.46 | 2.3 |
| 12.2 | 1.36 | 1.37 | 1.45 | 0.03 | 0.02 | 0.05 | 1.16 | 0.65 | 0.85 | -0.12 | -0.02 | -0.10 | 1.233 | 0.360 | 44.55 | 3.7 |
| 12.3 | 1.48 | 1.57 | 1.40 | 0.04 | -0.01 | 0.03 | 1.10 | 0.74 | 0.96 | 0.08 | -0.04 | -0.10 | 1.272 | 0.366 | 45.66 | 4.0 |
| 12.4 | 1.39 | 1.56 | 1.40 | -0.08 | 0.05 | 0.08 | 0.85 | 0.80 | 0.79 | 0.07 | -0.06 | -0.12 | 1.247 | 0.326 | 40.99 | 3.3 |
| 12.5 | 1.50 | 1.64 | 1.44 | -0.10 | 0.06 | 0.17 | 1.14 | 0.88 | 0.82 | -0.08 | -0.06 | -0.12 | 1.289 | 0.367 | 46.44 | 4.2 |
| 12.6 | 1.33 | 1.64 | 1.52 | -0.05 | 0.07 | 0.18 | 1.06 | 0.95 | 0.87 | -0.05 | -0.04 | 0.03 | 1.279 | 0.375 | 47.95 | 4.2 |
| 12.7 | 1.37 | 1.51 | 1.62 | -0.05 | 0.05 | 0.13 | 1.10 | 1.07 | 0.92 | -0.12 | 0.00 | 0.05 | 1.288 | 0.400 | 51.44 | 4.5 |
| 12.8 | 1.38 | 1.43 | 1.54 | 0.06 | 0.06 | -0.02 | 0.99 | 1.01 | 0.98 | -0.09 | -0.05 | 0.13 | 1.266 | 0.392 | 50.89 | 4.3 |
| 12.9 | 1.31 | 1.50 | 1.55 | 0.15 | 0.09 | -0.02 | 1.03 | 0.85 | 1.01 | -0.03 | 0.01 | -0.05 | 1.265 | 0.380 | 49.67 | 4.2 |
| 13.0 | 1.54 | 1.53 | 1.54 | 0.02 | 0.00 | 0.05 | 0.88 | 1.04 | 1.15 | 0.03 | 0.08 | -0.07 | 1.301 | 0.392 | 51.69 | 4.5 |
| 13.1 | 1.61 | 1.70 | 1.67 | 0.02 | -0.10 | 0.07 | 0.88 | 0.84 | 0.87 | -0.03 | -0.07 | 0.00 | 1.329 | 0.323 | 42.93 | 3.9 |
| 13.2 | 1.68 | 1.68 | 1.75 | -0.01 | 0.05 | 0.10 | 1.16 | 1.07 | 1.12 | -0.03 | -0.17 | -0.01 | 1.368 | 0.409 | 54.68 | 5.3 |
| 13.3 | 1.48 | 1.70 | 1.72 | -0.01 | 0.11 | 0.10 | 1.31 | 1.10 | 1.45 | -0.05 | -0.16 | 0.07 | 1.363 | 0.471 | 63.51 | 6.1 |
| 13.4 | 1.53 | 1.79 | 1.59 | 0.00 | 0.19 | 0.07 | 1.26 | 1.18 | 1.44 | -0.05 | -0.02 | 0.08 | 1.364 | 0.473 | 64.29 | 6.2 |
| 13.5 | 1.38 | 1.63 | 1.37 | 0.01 | 0.11 | -0.10 | 1.36 | 1.32 | 1.35 | -0.14 | 0.04 | 0.09 | 1.313 | 0.511 | 69.94 | 6.5 |
| 13.6 | 1.28 | 1.49 | 1.39 | 0.12 | 0.15 | 0.03 | 1.34 | 1.33 | 1.33 | -0.01 | 0.04 | -0.01 | 1.287 | 0.518 | 71.44 | 6.5 |
| 13.7 | 1.12 | 1.46 | 1.32 | 0.17 | 0.06 | 0.07 | 1.17 | 1.24 | 1.27 | -0.04 | 0.08 | -0.05 | 1.244 | 0.492 | 68.37 | 5.9 |
| 13.8 | 1.26 | 1.53 | 1.33 | 0.07 | -0.02 | 0.05 | 1.08 | 1.25 | 1.25 | 0.02 | 0.07 | 0.10 | 1.265 | 0.473 | 66.09 | 5.5 |
| 13.9 | 1.34 | 1.50 | 1.44 | 0.15 | 0.01 | -0.05 | 1.04 | 1.29 | 1.16 | 0.06 | 0.04 | -0.01 | 1.279 | 0.456 | 64.18 | 5.3 |
| 14.0 | 1.35 | 1.42 | 1.36 | 0.07 | -0.07 | 0.02 | 1.20 | 1.32 | 1.39 | 0.02 | 0.03 | -0.06 | 1.279 | 0.509 | 72.29 | 6.2 |
| 14.1 | 1.30 | 1.38 | 1.31 | 0.13 | 0.03 | 0.07 | 1.13 | 1.29 | 1.24 | 0.06 | -0.09 | 0.03 | 1.252 | 0.487 | 69.60 | 5.7 |
| 14.2 | 1.32 | 1.38 | 1.46 | 0.05 | 0.06 | 0.07 | 1.13 | 1.42 | 1.27 | 0.15 | -0.01 | -0.09 | 1.277 | 0.499 | 71.80 | 6.0 |
| 14.3 | 1.35 | 1.36 | 1.22 | 0.01 | 0.00 | 0.04 | 1.09 | 1.09 | 1.39 | 0.05 | -0.02 | 0.10 | 1.241 | 0.480 | 69.57 | 5.5 |
| 14.4 | 1.15 | 1.40 | 1.20 | 0.02 | 0.08 | -0.03 | 1.26 | 1.24 | 1.42 | 0.08 | -0.07 | 0.02 | 1.236 | 0.529 | 77.15 | 6.4 |
| 14.5 | 1.17 | 1.41 | 1.17 | 0.03 | 0.06 | -0.05 | 1.07 | 1.16 | 1.16 | 0.01 | -0.05 | 0.00 | 1.213 | 0.466 | 68.53 | 5.2 |
| 14.6 | 1.27 | 1.50 | 1.18 | 0.04 | 0.12 | -0.04 | 1.08 | 1.33 | 1.14 | 0.08 | 0.02 | -0.01 | 1.242 | 0.475 | 70.34 | 5.5 |
| 14.7 | 1.35 | 1.41 | 1.25 | 0.01 | 0.11 | -0.02 | 1.05 | 1.42 | 1.16 | 0.07 | 0.04 | -0.07 | 1.252 | 0.483 | 71.90 | 5.6 |
| 14.8 | 1.20 | 1.16 | 1.17 | 0.00 | 0.10 | 0.03 | 1.17 | 1.35 | 1.22 | 0.08 | 0.09 | -0.02 | 1.202 | 0.518 | 77.70 | 6.1 |
| 14.9 | 1.19 | 1.16 | 1.18 | -0.01 | 0.04 | 0.05 | 1.03 | 1.32 | 1.12 | 0.04 | 0.03 | -0.04 | 1.189 | 0.487 | 73.48 | 5.4 |
| 15.0 | 1.30 | 1.15 | 1.15 | 0.00 | 0.02 | 0.06 | 0.97 | 1.17 | 1.00 | 0.05 | 0.04 | 0.02 | 1.182 | 0.443 | 67.37 | 4.7 |
| 15.1 | 1.26 | 1.13 | 1.20 | 0.03 | 0.08 | 0.06 | 1.01 | 1.12 | 1.00 | 0.06 | 0.03 | 0.03 | 1.180 | 0.442 | 67.57 | 4.6 |
| 15.2 | 1.29 | 1.12 | 1.33 | -0.01 | 0.03 | 0.04 | 1.04 | 1.08 | 1.05 | 0.07 | 0.07 | 0.03 | 1.199 | 0.441 | 67.88 | 4.7 |
| 15.3 | 1.34 | 1.20 | 1.30 | -0.01 | 0.03 | 0.01 | 0.99 | 1.11 | 1.21 | 0.06 | 0.10 | 0.06 | 1.218 | 0.454 | 70.39 | 5.0 |
| 15.4 | 1.23 | 1.14 | 1.19 | -0.04 | 0.01 | 0.02 | 1.13 | 1.05 | 1.10 | 0.10 | 0.07 | -0.02 | 1.184 | 0.461 | 71.95 | 5.0 |
| 15.5 | 1.33 | 1.19 | 1.17 | -0.06 | -0.02 | 0.06 | 1.22 | 1.16 | 1.07 | 0.01 | 0.03 | -0.02 | 1.208 | 0.477 | 75.01 | 5.3 |
| 15.6 | 1.35 | 1.33 | 1.31 | -0.02 | 0.00 | 0.06 | 1.05 | 1.05 | 1.01 | 0.05 | 0.06 | 0.01 | 1.228 | 0.422 | 66.73 | 4.5 |
| 15.7 | 1.29 | 1.27 | 1.37 | -0.01 | -0.03 | 0.12 | 1.05 | 1.01 | 1.04 | 0.02 | 0.05 | 0.08 | 1.220 | 0.424 | 67.44 | 4.5 |
| 15.8 | 1.18 | 1.21 | 1.27 | -0.05 | -0.03 | 0.00 | 1.07 | 1.03 | 1.06 | 0.06 | 0.01 | 0.08 | 1.191 | 0.442 | 70.83 | 4.7 |
| 15.9 | 1.25 | 1.44 | 1.34 | -0.05 | -0.02 | 0.01 | 1.09 | 1.13 | 1.21 | -0.04 | -0.01 | 0.05 | 1.246 | 0.459 | 74.01 | 5.2 |
| 16.0 | 1.24 | 1.31 | 1.25 | 0.01 | -0.01 | 0.03 | 0.99 | 1.11 | 1.19 | 0.00 | 0.02 | 0.02 | 1.213 | 0.453 | 73.39 | 4.9 |
| 16.1 | 1.22 | 1.24 | 1.15 | -0.02 | 0.01 | -0.02 | 1.04 | 1.13 | 1.12 | 0.04 | -0.03 | 0.08 | 1.189 | 0.461 | 75.23 | 5.0 |
| 16.2 | 1.23 | 1.26 | 1.31 | -0.03 | 0.00 | -0.05 | 1.04 | 1.16 | 1.12 | 0.05 | 0.02 | 0.03 | 1.214 | 0.455 | 74.78 | 5.0 |
| 16.3 | 1.33 | 1.32 | 1.21 | -0.01 | 0.00 | -0.06 | 0.93 | 1.15 | 1.11 | 0.01 | 0.05 | 0.04 | 1.215 | 0.437 | 72.27 | 4.7 |
| 16.5 | 1.45 | 1.39 | 1.35 | -0.02 | 0.05 | -0.11 | 1.18 | 1.30 | 1.27 | 0.01 | 0.00 | -0.07 | 1.279 | 0.488 | 81.69 | 5.8 |
| 17.0 | 0.84 | 0.95 | 0.89 | -0.03 | -0.21 | 0.25 | 1.44 | 1.30 | 1.44 | -0.02 | 0.05 | -0.05 | 1.129 | 0.617 | 106.27 | 8.5 |
| 17.5 | 1.16 | 1.18 | 1.09 | -0.09 | -0.06 | -0.01 | 1.07 | 1.19 | 1.16 | 0.10 | 0.00 | 0.10 | 1.174 | 0.486 | 86.16 | 5.4 |
| 18.0 | 1.25 | 1.06 | 1.04 | -0.09 | 0.03 | -0.08 | 1.04 | 1.00 | 0.97 | 0.01 | 0.02 | -0.03 | 1.143 | 0.439 | 80.16 | 4.5 |
| 18.5 | 1.06 | 0.99 | 0.97 | -0.01 | 0.03 | -0.06 | 1.06 | 0.98 | 1.02 | 0.01 | 0.01 | 0.01 | 1.104 | 0.462 | 86.54 | 4.8 |
| 19.0 | 1.03 | 1.00 | 1.01 | 0.01 | -0.04 | -0.05 | 1.11 | 0.90 | 0.93 | 0.02 | 0.03 | 0.03 | 1.100 | 0.446 | 85.85 | 4.5 |
| 19.5 | 0.99 | 1.16 | 1.06 | -0.04 | -0.03 | 0.03 | 1.05 | 1.00 | 1.02 | 0.04 | -0.01 | 0.01 | 1.130 | 0.453 | 89.51 | 4.7 |
| 20.0 | 1.01 | 1.03 | 1.02 | -0.06 | 0.02 | -0.04 | 1.05 | 1.10 | 1.08 | 0.00 | 0.02 | -0.05 | 1.118 | 0.481 | 97.46 | 5.2 |
| 20.5 | 1.03 | 0.99 | 0.96 | -0.01 | -0.03 | -0.01 | 1.04 | 1.07 | 1.12 | -0.05 | 0.02 | -0.07 | 1.108 | 0.485 | 100.74 | 5.3 |
| 21.0 | 0.93 | 0.87 | 0.90 | 0.00 | 0.02 | 0.05 | 1.21 | 1.02 | 1.15 | -0.03 | -0.04 | -0.02 | 1.082 | 0.521 | 110.83 | 6.0 |
| 21.5 | 0.77 | 0.85 | 0.77 | 0.00 | 0.02 | 0.02 | 1.15 | 1.13 | 1.06 | -0.02 | -0.01 | -0.01 | 1.040 | 0.535 | 116.68 | 6.5 |
| 22.0 | 0.74 | 0.77 | 0.75 | 0.02 | -0.01 | 0.02 | 1.18 | 1.08 | 1.14 | -0.04 | -0.07 | 0.00 | 1.029 | 0.551 | 122.95 | 6.9 |
| 22.5 | 0.62 | 0.62 | 0.62 | 0.04 | 0.04 | 0.00 | 1.00 | 1.09 | 1.02 | -0.03 | -0.04 | 0.01 | 0.955 | 0.543 | 123.91 | 7.2 |
| 23.0 | 0.60 | 0.65 | 0.68 | 0.04 | 0.04 | 0.01 | 0.95 | 1.01 | 0.92 | -0.03 | 0.05 | 0.00 | 0.948 | 0.505 | 117.81 | 6.4 |
| 23.5 | 0.59 | 0.51 | 0.58 | 0.05 | 0.00 | -0.01 | 0.96 | 0.99 | 0.96 | -0.06 | 0.04 | 0.02 | 0.916 | 0.530 | 126.28 | 7.3 |
| 24.0 | 0.52 | 0.45 | 0.53 | 0.02 | -0.02 | 0.01 | 0.89 | 0.89 | 0.90 | 0.02 | -0.01 | -0.01 | 0.873 | 0.513 | 124.71 | 7.4 |
| 24.5 | 0.50 | 0.56 | 0.53 | 0.04 | 0.02 | 0.02 | 0.81 | 0.78 | 0.86 | -0.01 | 0.02 | 0.04 | 0.867 | 0.470 | 116.62 | 6.5 |
| 25.0 | 0.47 | 0.47 | 0.54 | 0.00 | 0.01 | 0.02 | 0.78 | 0.77 | 0.79 | 0.02 | -0.02 | 0.05 | 0.842 | 0.464 | 117.58 | 6.7 |

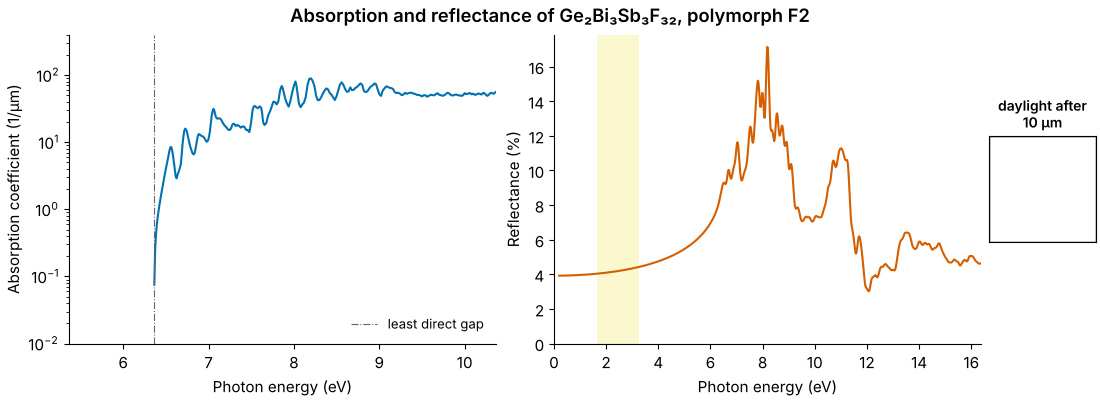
The absorption coefficient of the mean permittivity (left), and the reflectance face on as a mean over polarisations, smoothed by 0.05 eV (middle), moved up by 1.04 eV to HSE06's gap. Yellow marks the visible range. The square is the colour of daylight after 10 µm of the crystal, with no loss to reflection.

Daylight that has passed 10 µm of the crystal has the CIELAB coordinates L* 100, a* 0, b* 0, which is colourless. With no shift it has L* 100, a* 0, b* 0, which is colourless. Daylight and the eye are the CIE's standards, D65 and the observer of 1931.

These are the most prominent peaks of the mean ε₂ between bands below 16 eV, after smoothing by 0.1 eV. The shares are those of the transitions within 0.25 eV of each, by the shells on which they start and end.

| Energy (eV) | ε₂ | Largest shares |
| --- | --- | --- |
| 8.16 | 2.55 | F p → Bi p 34%, F p → F p 27% and F p → Sb s 13% |
| 10.84 | 1.96 | F p → Bi p 33%, F p → F p 28% and F p → Sb s 13% |
| 13.52 | 1.32 | F p → Sb p 33%, F p → F p 30% and F p → Bi p 10% |

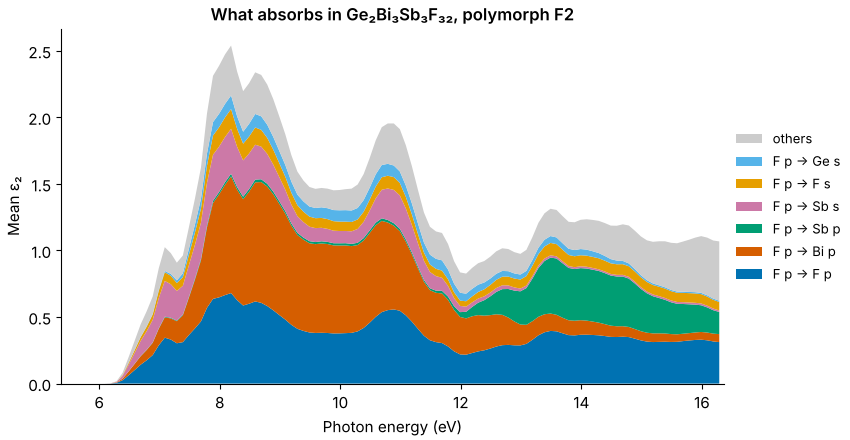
The mean ε₂, moved up by 1.04 eV to HSE06's gap, smoothed by 0.1 eV and split by the shells on which its transitions start and end. The shares are those at the coarser mesh's points, by the states' weights in the atoms' spheres.

#### Energy loss and films

A fast electron loses energy in proportion to −Im(1/ε), which peaks at a plasmon, where ε₁ passes through zero. A peak at which ε₁ stays far from zero comes from transitions between bands, and the main plasmon can lie above the range shown. Local fields, which are left out, move such peaks, and transitions above 30 eV count here only by their static part. The curve is highest near the end of its range, and isn't reliable there, since local fields can damp such a rise strongly and the calculated bands are running out.

A free-standing film of thickness d passes the share |(1 − r²) e^(iδ) / (1 − r² e^(2iδ))|² of the light, with r = (√ε − 1)/(√ε + 1) and δ = 2π √ε d/λ. The table gives it in %, for the mean permittivity.

| Wavelength (nm) | 50 nm | 200 nm | 1000 nm |
| --- | --- | --- | --- |
| 193 | 92.9 | 70.7 | 27.2 |
| 248 | 83.7 | 81.8 | 99.9 |
| 355 | 84.1 | 90.2 | 87.4 |
| 405 | 85.9 | 84.0 | 84.3 |
| 486 | 88.8 | 91.7 | 92.0 |
| 589 | 91.5 | 99.9 | 97.5 |
| 656 | 92.8 | 98.9 | 86.0 |
| 1064 | 96.9 | 85.8 | 95.1 |
| 1550 | 98.5 | 86.9 | 99.2 |
| 2500 | 99.4 | 92.6 | 94.6 |

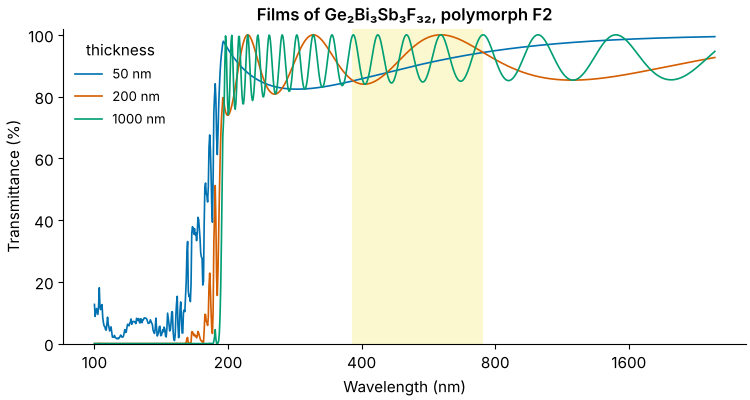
The transmittance of free-standing films of fine grains, with their interference fringes, moved up by 1.04 eV to HSE06's gap. Yellow marks the visible range.

#### Refractive index

Under the gap the principal indices are the roots of the tensor's eigenvalues, and the birefringence is the greatest less the least. The lattice's part, which lowers the index in the infrared, is left out.

| Wavelength (nm) | Least | Middle | Greatest | Mean | Birefringence |
| --- | --- | --- | --- | --- | --- |
| 248 | 1.603 | 1.607 | 1.620 | 1.610 | 0.017 |
| 355 | 1.534 | 1.536 | 1.549 | 1.540 | 0.014 |
| 405 | 1.523 | 1.524 | 1.536 | 1.528 | 0.014 |
| 486 | 1.512 | 1.513 | 1.525 | 1.517 | 0.014 |
| 589 | 1.504 | 1.505 | 1.517 | 1.509 | 0.013 |
| 656 | 1.501 | 1.502 | 1.514 | 1.506 | 0.013 |
| 1064 | 1.494 | 1.495 | 1.506 | 1.498 | 0.013 |
| 1550 | 1.491 | 1.492 | 1.504 | 1.496 | 0.013 |
| 2500 | 1.490 | 1.491 | 1.503 | 1.495 | 0.013 |
| 5000 | 1.489 | 1.490 | 1.502 | 1.494 | 0.013 |

The Abbe number is (n₅₈₉ − 1)/(n₄₈₆ − n₆₅₆) = 0.5089/0.01069 = 48. Infrared phonons and excitons, which are missing, would both lower it.

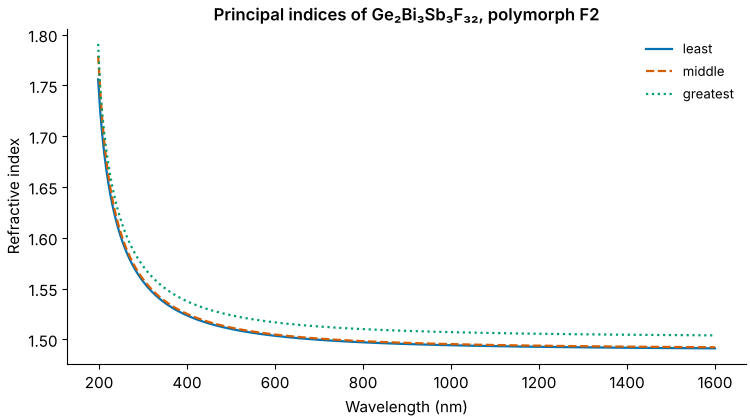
The three principal refractive indices where the crystal doesn't absorb by direct transitions, moved up by 1.04 eV to HSE06's gap. The lattice's part is left out.

Up to 4.77 eV the mean permittivity fits Sellmeier's form n² = 1.5156 + 0.7160 λ²/(λ² − 0.02049), with λ in µm, and misses by 1.8e-04 as a root mean square. From it come the group index, n − λ dn/dλ, and the dispersion of the group velocity, λ³/(2πc²) d²n/dλ². The lattice's part, which turns the dispersion negative in the infrared, is left out.

| Wavelength (nm) | Index | Group index | Dispersion (fs²/mm) |
| --- | --- | --- | --- |
| 355 | 1.540 | 1.648 | 251 |
| 405 | 1.528 | 1.604 | 193 |
| 486 | 1.516 | 1.566 | 142 |
| 589 | 1.509 | 1.540 | 107 |
| 656 | 1.506 | 1.531 | 92 |
| 1064 | 1.498 | 1.507 | 52 |
| 1550 | 1.496 | 1.500 | 35 |
| 2500 | 1.495 | 1.496 | 21 |

#### Excitons

The gap is indirect, so this is the exciton between the two band edges, and not the one that light makes directly. The band structure's run gave the edges' curvatures along x, y and z, as inverse masses in units of the free electron's: 0.268, 0.042, 0.126 for holes and 0.346, 0.892, 0.346 for electrons. Their means are 0.145 and 0.528, so the reduced mass is μ = 1/(0.145 + 0.528) = 1.485. With the electronic permittivity ε = 2.23, the hydrogen model binds an exciton by 13.606 eV × μ/ε² = 4058 meV, at a radius of 0.529 Å × ε/μ = 0.8 Å. That radius is under 8 Å, the least at which the model is trusted here, so the number only says that the exciton is tightly bound.

#### Error bars

Each value was found again from the coarser mesh's spectrum, and with the gap raised by its own error bar. Its error bar is the root of the sum of the two changes' squares. That covers the sampling of the Brillouin zone alone. The last column has each value with r²SCAN+rVV10's own gap, and so shows how much it hangs on the functional. Neither covers excitons, local fields or the lattice's motion.

|  | Finer mesh | Coarser mesh | Gap raised by its error bar | ± | With no shift |
| --- | --- | --- | --- | --- | --- |
| Mean electronic permittivity after the shift | 2.231 | 2.230 | 2.229 | 0.003 | 2.347 |
| Least principal permittivity | 2.218 | 2.216 | 2.215 | 0.003 | 2.331 |
| Greatest principal permittivity | 2.256 | 2.254 | 2.253 | 0.003 | 2.374 |
| Mean index at 589 nm | 1.5089 | 1.5083 | 1.5078 | 0.0012 | 1.5534 |
| Birefringence at 589 nm without local fields | 0.0133 | 0.0133 | 0.0132 | 0.0001 | 0.0147 |
| Abbe number | 47.6 | 47.7 | 48.0 | 0.4 | 35.5 |
| Energy at which absorption first reaches 1 per µm (eV) | 6.417 | 6.430 | 6.445 | 0.030 | 5.389 |
| Absorption 0.5 eV above the least direct gap (1/µm) | 10.61 | 9.56 | 10.88 | 1.08 | 9.04 |
| Absorption 1 eV above the least direct gap (1/µm) | 17.16 | 16.47 | 17.12 | 0.69 | 14.61 |
| Reflectance at 589 nm (%) | 4.11 | 4.11 | 4.10 | 0.02 | 4.70 |

The error bar of HSE06's gaps is the 0.0284 eV between its two meshes, and covers the mesh alone.

#### Limits

The shift rests on HSE06. Another hybrid can give another gap, which the error bars don't cover.

The exciton's radius is too small for the hydrogen model, so its binding is only a rough size.

Local fields differ between the axes, so they can change the birefringence by far more than its error bar here. A self-consistent response to a field includes them, and this spectrum doesn't.



Further known sources of error: the limited number of empty bands.

## The gap against temperature of Ge2Bi3Sb3F32 in polymorph F2

Structure: F2-1 (P1), 40 atoms; these results are for that ordering alone

Atoms move even at 0 K, and that moves the band edges. The shift is found here by freezing the motion. In a supercell every phonon is given its root mean square amplitude at a temperature, with a random sign, and DFT gives the levels of that one arrangement. Each pattern of signs is calculated forward and reversed, which cancels every term that is odd in the displacements, and several patterns show how much is left of the cross terms between modes. The same signs serve at every temperature. Freezing the atoms is sound between levels that lie far more than a phonon's energy apart, and is rough for closer ones.

The levels are from VASP with r²SCAN+rVV10 at a cutoff of 500 eV. The density is summed at the one wave vector (¼, ¼, ¼) of the supercell, which can split degenerate levels a little, and the wave vectors of the band edges are added with no weight. The weighted point alone sets the Fermi level, so the occupations that VASP prints at the others mean nothing, and the edges are found by counting bands. Only differences from the same supercell at rest are used. A single edge's shift is measured from the cell's mean electrostatic potential, and only the gap's is free of that reference.

### The supercells and their phonons

A displaced supercell samples only the phonons whose waves fit it, so it should be wide in every direction. Among the multiples of the cell of its size, the roundest was taken, and a smaller one to show how much the size matters.

| Supercell | Atoms | Rows, in the cell's vectors | Lengths (Å) | Volume (Å³) |
| --- | --- | --- | --- | --- |
| Main | 120 | 0 −1 1; 1 −1 −1; 1 1 0 | 11.91, 12.22, 14.48 | 1768 |
| Small | 40 | 1 0 0; 0 1 0; 0 0 1 | 8.11, 9.28, 9.40 | 589 |

The phonons come from PET-MAD, a potential learned from r²SCAN, which is the one meant here unless another is named, by displacements of 0.02 Å at DFT's lattice. Its atoms were first relaxed, and moved by at most 0.072 Å. The modes are then laid on DFT's own positions. All of that took 108 s of wall time on 16 virtual x86-64 CPUs (AMD EPYC), loading included. The main supercell has 357 modes besides the translations, all real. Their frequencies in THz are:

```
0.74 0.74 0.88 0.88 0.94 1.10 1.10 1.18 1.18 1.20 1.35 1.35 1.41 1.42 1.42 1.52
1.52 1.52 1.56 1.65 1.65 1.65 1.69 1.69 1.80 1.81 1.81 1.84 1.95 1.95 2.01 2.01
2.01 2.07 2.08 2.08 2.17 2.19 2.19 2.20 2.26 2.26 2.35 2.37 2.37 2.41 2.47 2.47
2.54 2.55 2.55 2.60 2.62 2.63 2.63 2.69 2.69 2.73 2.78 2.78 2.82 2.86 2.86 2.88
2.99 3.01 3.01 3.05 3.06 3.06 3.12 3.17 3.17 3.21 3.21 3.24 3.33 3.33 3.42 3.46
3.46 3.51 3.51 3.55 3.59 3.59 3.59 3.66 3.72 3.72 3.75 3.79 3.79 3.89 3.89 3.95
4.03 4.04 4.04 4.10 4.18 4.18 4.32 4.37 4.37 4.38 4.53 4.54 4.54 4.63 4.63 4.75
4.75 4.75 4.88 4.88 4.90 5.07 5.07 5.10 5.17 5.22 5.22 5.31 5.38 5.38 5.52 5.53
5.53 5.53 5.59 5.59 5.70 5.71 5.71 5.73 5.82 5.82 5.84 5.86 5.86 6.03 6.03 6.07
6.11 6.13 6.13 6.19 6.23 6.23 6.41 6.41 6.41 6.49 6.52 6.52 6.54 6.66 6.66 6.87
6.87 6.88 7.06 7.14 7.14 7.22 7.22 7.22 7.32 7.33 7.33 7.46 7.50 7.50 7.58 7.60
7.60 7.66 7.71 7.71 7.71 7.74 7.74 7.81 7.85 7.85 7.99 8.00 8.00 8.08 8.12 8.12
8.18 8.18 8.19 8.24 8.24 8.26 8.31 8.31 8.31 8.44 8.44 8.47 8.56 8.56 8.57 8.68
8.68 8.68 8.73 8.75 8.75 8.87 8.94 8.94 8.96 9.01 9.01 9.07 9.07 9.07 9.11 9.11
9.13 9.25 9.28 9.28 9.33 9.39 9.39 9.42 9.50 9.50 9.61 9.61 9.61 9.68 9.89 9.89
10.07 10.13 10.13 10.30 10.30 10.37 10.52 10.52 10.55 10.68 10.70 10.70 10.98 10.98 11.02 11.07
11.21 11.21 11.47 11.96 11.96 12.30 12.35 12.35 13.03 13.03 13.14 13.25 13.25 13.38 13.61 13.61
13.74 13.90 13.90 14.16 14.25 14.25 14.29 15.05 15.08 15.08 15.44 15.44 15.50 15.69 15.71 15.71
15.79 15.81 15.81 15.99 15.99 16.03 16.04 16.13 16.13 16.14 16.27 16.27 16.53 16.59 16.93 16.93
17.04 17.11 17.11 17.26 17.26 17.59 17.59 17.63 17.76 17.87 17.87 17.92 18.06 18.06 18.06 18.16
18.16 18.16 18.26 18.32 18.32 18.37 18.49 18.49 18.68 18.68 18.73 19.04 19.04 19.45 19.67 19.67
20.63 20.63 20.64 20.67 20.68 20.73 20.73 20.83 20.83 20.94 20.99 20.99 21.02 21.10 21.10 21.23
21.34 21.34 22.44 22.48 22.48
```

A mode of angular frequency ω has the mean square amplitude σ² = (ħ/2ω) coth(ħω/2kT), in coordinates weighted by the square root of the mass. Summed over the modes, that gives each element's root mean square displacement along one axis, in pm:

| T (K) | F | Ge | Sb | Bi |
| --- | --- | --- | --- | --- |
| 0 | 7.0 | 3.7 | 3.6 | 3.1 |
| 75 | 8.7 | 4.7 | 5.3 | 4.4 |
| 150 | 11.1 | 6.0 | 7.1 | 5.9 |
| 300 | 15.1 | 8.2 | 9.9 | 8.3 |
| 600 | 21.1 | 11.5 | 14.0 | 11.7 |

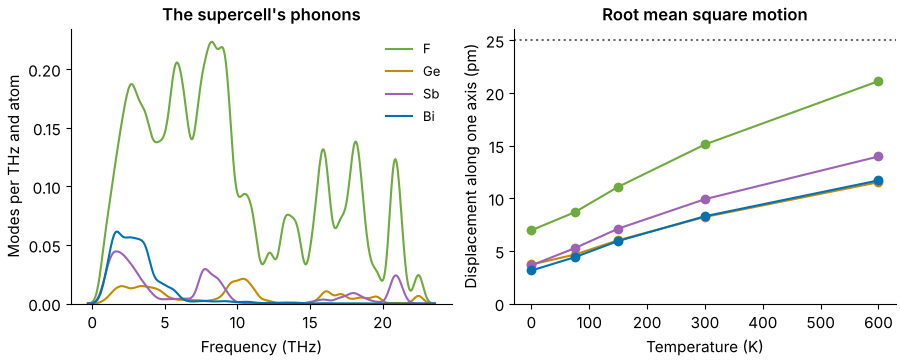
The phonons from which the supercell of 120 atoms is displaced, divided among the elements by their shares of each mode's kinetic energy (left), and each element's harmonic motion (right). Temperatures at which any element passes the dotted line aren't used.

Harmonic motion is taken as a guide only up to 25 pm, and the supercells are displaced as at 0, 300 and 600 K.

### The main supercell, of 120 atoms

At rest its 1044 electrons fill 522 bands. VASP's settings, its cycles and its levels round the gap were:

```
ENCUT = 500
EDIFF = 3.6e-05
NBANDS = 630
ISMEAR = 0
SIGMA = 0.02
METAGGA = R2SCAN
LUSE_VDW = True
BPARAM = 11.95
CPARAM = 0.0093
ISYM = -1
```

```
       N       E                     dE             d eps       ncg     rms          rms(c)
DAV:   1    -0.140633189254E+04   -0.14063E+04   -0.17610E+01  6360   0.385E+01    0.795E+00
DAV:   2    -0.140594252777E+04    0.38936E+00   -0.36723E+00  6960   0.232E+01    0.241E+00
DAV:   3    -0.140601647330E+04   -0.73946E-01   -0.14760E+00  7530   0.712E+00    0.242E+00
DAV:   4    -0.140606493899E+04   -0.48466E-01   -0.49234E-01  6885   0.385E+00    0.207E+00
DAV:   5    -0.140606944438E+04   -0.45054E-02   -0.98730E-02  6570   0.255E+00    0.185E+00
DAV:   6    -0.140607640514E+04   -0.69608E-02   -0.62822E-02  6585   0.176E+00    0.112E+00
DAV:   7    -0.140607616004E+04    0.24510E-03   -0.29402E-02  6960   0.167E+00    0.339E-01
DAV:   8    -0.140607848378E+04   -0.23237E-02   -0.24838E-02  7335   0.539E-01    0.190E-01
DAV:   9    -0.140607923637E+04   -0.75259E-03   -0.60197E-03  7035   0.353E-01    0.177E-01
DAV:  10    -0.140607928885E+04   -0.52474E-04   -0.44410E-04  3960   0.283E-01    0.320E-01
DAV:  11    -0.140607978822E+04   -0.49937E-03   -0.44324E-03  5475   0.105E+00    0.562E-01
DAV:  12    -0.140608022361E+04   -0.43539E-03   -0.12345E-03  6735   0.338E-01    0.805E-01
DAV:  13    -0.140607957454E+04    0.64907E-03   -0.83614E-04  5340   0.395E-01    0.510E-01
DAV:  14    -0.140607923476E+04    0.33977E-03   -0.52685E-04  5025   0.324E-01    0.159E-01
DAV:  15    -0.140607923134E+04    0.34252E-05   -0.38632E-04  4185   0.195E-01    0.139E-02
DAV:  16    -0.140607932624E+04   -0.94907E-04   -0.39800E-04  3435   0.917E-02    0.337E-02
DAV:  17    -0.140607933808E+04   -0.11840E-04   -0.76351E-05  2925   0.712E-02
   1 F= -.14060793E+04 E0= -.14060793E+04  d E =-.100551E-98
```

```
 k-point     2 :      -0.3333   -0.3333    0.3333
  band No.  band energies     occupation
    517      -2.3402      2.00000
    518      -2.3225      2.00000
    519      -2.3192      2.00000
    520      -2.2933      2.00000
    521      -2.2740      2.00000
    522      -2.1999      2.00000
    523       3.1244      0.00000
    524       3.2771      0.00000
    525       3.2959      0.00000
    526       3.3876      0.00000
    527       3.4124      0.00000
    528       3.5802      0.00000
 k-point     3 :      -0.3333    0.4167    0.0833
  band No.  band energies     occupation
    517      -2.3331      2.00000
    518      -2.3305      2.00000
    519      -2.3234      2.00000
    520      -2.2581      2.00000
    521      -2.2496      2.00000
    522      -2.2290      2.00000
    523       3.1007      0.00000
    524       3.1323      0.00000
    525       3.2902      0.00000
    526       3.4264      0.00000
    527       3.4898      0.00000
    528       3.5971      0.00000
```
The first 9 valence levels, from the gap outwards: −2.1999 −2.2740 −2.2933 −2.3192 −2.3225 −2.3402 −2.4097 −2.4392 −2.4593

In the supercell's zone the valence edge lies at (−0.333, −0.333, 0.333), and the conduction edge at (−0.333, 0.417, 0.083). The gap at rest is 3.1007 − (−2.1999) = 5.3006 eV, the energy is −1406.0793 eV, and the root mean square force 0.012 eV/Å.

Vibrations mix levels that are closer than a phonon's energy, which here reaches 93 meV. So each edge is followed as the mean of a group of levels, cut off at the widest spacing that starts within 93 meV of the edge and ends beyond 35 meV. That is one level for the valence edge, at −2.1999 eV, and the mean of 2 levels within 0.032 eV for the conduction edge, at 3.1165 eV. Their separation at rest is 5.3164 eV, and its change is taken as the gap's shift.

#### Main supercell at 0 K

Pattern 1, forward: 21 cycles, energy −1402.7353 eV, root mean square force 0.679 eV/Å.

```
 k-point     2 :      -0.3333   -0.3333    0.3333
  band No.  band energies     occupation
    517      -2.3357      2.00000
    518      -2.3063      2.00000
    519      -2.2709      2.00000
    520      -2.1737      2.00000
    521      -2.0958      2.00000
    522      -2.0335      2.00000
    523       2.7864      0.00000
    524       2.8882      0.00000
    525       3.0149      0.00000
    526       3.1937      0.00000
    527       3.2193      0.00000
    528       3.4397      0.00000
 k-point     3 :      -0.3333    0.4167    0.0833
  band No.  band energies     occupation
    517      -2.3402      2.00000
    518      -2.3145      2.00000
    519      -2.2693      2.00000
    520      -2.1622      2.00000
    521      -2.1070      2.00000
    522      -2.0214      2.00000
    523       2.7699      0.00000
    524       2.8850      0.00000
    525       2.9525      0.00000
    526       3.1977      0.00000
    527       3.2580      0.00000
    528       3.4786      0.00000
```
The first 9 valence levels, from the gap outwards: −2.0335 −2.0958 −2.1737 −2.2709 −2.3063 −2.3357 −2.3505 −2.3905 −2.4441

Pattern 1, reversed: 13 cycles, energy −1402.7581 eV, root mean square force 0.692 eV/Å.

```
 k-point     2 :      -0.3333   -0.3333    0.3333
  band No.  band energies     occupation
    517      -2.2320      2.00000
    518      -2.1794      2.00000
    519      -2.1649      2.00000
    520      -2.1265      2.00000
    521      -2.0100      2.00000
    522      -1.9796      2.00000
    523       2.9469      0.00000
    524       2.9900      0.00000
    525       3.1213      0.00000
    526       3.2987      0.00000
    527       3.4514      0.00000
    528       3.5505      0.00000
 k-point     3 :      -0.3333    0.4167    0.0833
  band No.  band energies     occupation
    517      -2.2297      2.00000
    518      -2.1928      2.00000
    519      -2.1578      2.00000
    520      -2.1078      2.00000
    521      -2.0083      2.00000
    522      -1.9812      2.00000
    523       2.8921      0.00000
    524       3.0094      0.00000
    525       3.0629      0.00000
    526       3.3657      0.00000
    527       3.4491      0.00000
    528       3.5720      0.00000
```
The first 9 valence levels, from the gap outwards: −1.9796 −2.0100 −2.1265 −2.1649 −2.1794 −2.2320 −2.3225 −2.3336 −2.3793

Pattern 2, forward: 16 cycles, energy −1402.7938 eV, root mean square force 0.682 eV/Å.

```
 k-point     2 :      -0.3333   -0.3333    0.3333
  band No.  band energies     occupation
    517      -2.2000      2.00000
    518      -2.1459      2.00000
    519      -2.0710      2.00000
    520      -1.9857      2.00000
    521      -1.9724      2.00000
    522      -1.9213      2.00000
    523       2.9699      0.00000
    524       3.1493      0.00000
    525       3.2548      0.00000
    526       3.3678      0.00000
    527       3.4523      0.00000
    528       3.5239      0.00000
 k-point     3 :      -0.3333    0.4167    0.0833
  band No.  band energies     occupation
    517      -2.1977      2.00000
    518      -2.1274      2.00000
    519      -2.0737      2.00000
    520      -1.9854      2.00000
    521      -1.9725      2.00000
    522      -1.9216      2.00000
    523       2.9405      0.00000
    524       3.0955      0.00000
    525       3.2171      0.00000
    526       3.4003      0.00000
    527       3.4841      0.00000
    528       3.5830      0.00000
```
The first 9 valence levels, from the gap outwards: −1.9213 −1.9724 −1.9857 −2.0710 −2.1459 −2.2000 −2.2646 −2.2914 −2.3140

Pattern 2, reversed: 15 cycles, energy −1402.7103 eV, root mean square force 0.735 eV/Å.

```
 k-point     2 :      -0.3333   -0.3333    0.3333
  band No.  band energies     occupation
    517      -2.4076      2.00000
    518      -2.3533      2.00000
    519      -2.3226      2.00000
    520      -2.1889      2.00000
    521      -2.0908      2.00000
    522      -1.9975      2.00000
    523       2.9550      0.00000
    524       3.0391      0.00000
    525       3.1205      0.00000
    526       3.1988      0.00000
    527       3.2898      0.00000
    528       3.3963      0.00000
 k-point     3 :      -0.3333    0.4167    0.0833
  band No.  band energies     occupation
    517      -2.4036      2.00000
    518      -2.3539      2.00000
    519      -2.3112      2.00000
    520      -2.2045      2.00000
    521      -2.0820      2.00000
    522      -1.9927      2.00000
    523       2.9034      0.00000
    524       3.0052      0.00000
    525       3.0895      0.00000
    526       3.2532      0.00000
    527       3.3192      0.00000
    528       3.3978      0.00000
```
The first 9 valence levels, from the gap outwards: −1.9975 −2.0908 −2.1889 −2.3226 −2.3533 −2.4076 −2.4236 −2.4596 −2.5010

Pattern 3, forward: 13 cycles, energy −1402.7211 eV, root mean square force 0.697 eV/Å.

```
 k-point     2 :      -0.3333   -0.3333    0.3333
  band No.  band energies     occupation
    517      -2.3017      2.00000
    518      -2.2896      2.00000
    519      -2.2592      2.00000
    520      -2.1111      2.00000
    521      -1.8547      2.00000
    522      -1.8362      2.00000
    523       2.8376      0.00000
    524       2.9834      0.00000
    525       3.1931      0.00000
    526       3.2649      0.00000
    527       3.3469      0.00000
    528       3.5039      0.00000
 k-point     3 :      -0.3333    0.4167    0.0833
  band No.  band energies     occupation
    517      -2.3094      2.00000
    518      -2.2681      2.00000
    519      -2.2468      2.00000
    520      -2.1064      2.00000
    521      -1.8568      2.00000
    522      -1.8365      2.00000
    523       2.8320      0.00000
    524       2.9495      0.00000
    525       3.1398      0.00000
    526       3.2351      0.00000
    527       3.4428      0.00000
    528       3.5103      0.00000
```
The first 9 valence levels, from the gap outwards: −1.8362 −1.8547 −2.1111 −2.2592 −2.2896 −2.3017 −2.3292 −2.3485 −2.3615

Pattern 3, reversed: 15 cycles, energy −1402.8093 eV, root mean square force 0.670 eV/Å.

```
 k-point     2 :      -0.3333   -0.3333    0.3333
  band No.  band energies     occupation
    517      -2.3221      2.00000
    518      -2.3038      2.00000
    519      -2.2283      2.00000
    520      -2.1197      2.00000
    521      -2.0258      2.00000
    522      -1.9915      2.00000
    523       2.6926      0.00000
    524       2.9456      0.00000
    525       3.1544      0.00000
    526       3.1955      0.00000
    527       3.3278      0.00000
    528       3.4324      0.00000
 k-point     3 :      -0.3333    0.4167    0.0833
  band No.  band energies     occupation
    517      -2.3365      2.00000
    518      -2.2796      2.00000
    519      -2.2283      2.00000
    520      -2.1184      2.00000
    521      -2.0246      2.00000
    522      -1.9913      2.00000
    523       2.6876      0.00000
    524       2.9114      0.00000
    525       3.0757      0.00000
    526       3.2104      0.00000
    527       3.4290      0.00000
    528       3.4735      0.00000
```
The first 9 valence levels, from the gap outwards: −1.9915 −2.0258 −2.1197 −2.2283 −2.3038 −2.3221 −2.3937 −2.4349 −2.5206

| Pattern | Separation, forward (eV) | Reversed (eV) | Their mean (eV) | Less that at rest (meV) | Valence edge's shift (meV) | Conduction edge's shift (meV) |
| --- | --- | --- | --- | --- | --- | --- |
| 1 | 4.8609 | 4.9304 | 4.8956 | −420.7 | +193.4 | −227.4 |
| 2 | 4.9393 | 4.9518 | 4.9455 | −370.8 | +240.5 | −130.3 |
| 3 | 4.7269 | 4.7910 | 4.7590 | −557.4 | +286.0 | −271.4 |

The mean shift of the gap is −449.7 meV, with a standard error of 55.8 meV over the 3 patterns.

#### Main supercell at 300 K

Pattern 1, forward: 22 cycles, energy −1399.5212 eV, root mean square force 0.812 eV/Å.

```
 k-point     2 :      -0.3333   -0.3333    0.3333
  band No.  band energies     occupation
    517      -2.1946      2.00000
    518      -2.1754      2.00000
    519      -2.1337      2.00000
    520      -2.0920      2.00000
    521      -2.0422      2.00000
    522      -1.8207      2.00000
    523       2.2475      0.00000
    524       2.6739      0.00000
    525       2.8087      0.00000
    526       2.9001      0.00000
    527       3.0761      0.00000
    528       3.1637      0.00000
 k-point     3 :      -0.3333    0.4167    0.0833
  band No.  band energies     occupation
    517      -2.1944      2.00000
    518      -2.1729      2.00000
    519      -2.1093      2.00000
    520      -2.1005      2.00000
    521      -2.0447      2.00000
    522      -1.8195      2.00000
    523       2.2462      0.00000
    524       2.6647      0.00000
    525       2.7574      0.00000
    526       2.9034      0.00000
    527       3.0995      0.00000
    528       3.1945      0.00000
```
The first 9 valence levels, from the gap outwards: −1.8207 −2.0422 −2.0920 −2.1337 −2.1754 −2.1946 −2.2467 −2.3305 −2.3773

Pattern 1, reversed: 15 cycles, energy −1399.8997 eV, root mean square force 0.779 eV/Å.

```
 k-point     2 :      -0.3333   -0.3333    0.3333
  band No.  band energies     occupation
    517      -2.1006      2.00000
    518      -2.0554      2.00000
    519      -2.0496      2.00000
    520      -1.9354      2.00000
    521      -1.8885      2.00000
    522      -1.8364      2.00000
    523       2.3856      0.00000
    524       2.5430      0.00000
    525       2.9756      0.00000
    526       3.1294      0.00000
    527       3.2511      0.00000
    528       3.3388      0.00000
 k-point     3 :      -0.3333    0.4167    0.0833
  band No.  band energies     occupation
    517      -2.1071      2.00000
    518      -2.0625      2.00000
    519      -2.0243      2.00000
    520      -1.9333      2.00000
    521      -1.8873      2.00000
    522      -1.8391      2.00000
    523       2.3813      0.00000
    524       2.5310      0.00000
    525       2.9125      0.00000
    526       3.1478      0.00000
    527       3.3003      0.00000
    528       3.3916      0.00000
```
The first 9 valence levels, from the gap outwards: −1.8364 −1.8885 −1.9354 −2.0496 −2.0554 −2.1006 −2.1820 −2.2250 −2.2964

Pattern 2, forward: 12 cycles, energy −1399.9873 eV, root mean square force 0.788 eV/Å.

```
 k-point     2 :      -0.3333   -0.3333    0.3333
  band No.  band energies     occupation
    517      -2.1318      2.00000
    518      -2.0877      2.00000
    519      -2.0236      2.00000
    520      -1.9977      2.00000
    521      -1.9374      2.00000
    522      -1.8961      2.00000
    523       2.7861      0.00000
    524       2.9388      0.00000
    525       3.0696      0.00000
    526       3.1601      0.00000
    527       3.3381      0.00000
    528       3.4351      0.00000
 k-point     3 :      -0.3333    0.4167    0.0833
  band No.  band energies     occupation
    517      -2.1183      2.00000
    518      -2.0928      2.00000
    519      -2.0249      2.00000
    520      -1.9965      2.00000
    521      -1.9376      2.00000
    522      -1.8930      2.00000
    523       2.7554      0.00000
    524       2.9194      0.00000
    525       3.0709      0.00000
    526       3.1450      0.00000
    527       3.3906      0.00000
    528       3.4508      0.00000
```
The first 9 valence levels, from the gap outwards: −1.8961 −1.9374 −1.9977 −2.0236 −2.0877 −2.1318 −2.1652 −2.2426 −2.2736

Pattern 2, reversed: 12 cycles, energy −1400.1119 eV, root mean square force 0.826 eV/Å.

```
 k-point     2 :      -0.3333   -0.3333    0.3333
  band No.  band energies     occupation
    517      -2.3231      2.00000
    518      -2.2581      2.00000
    519      -2.1718      2.00000
    520      -2.1202      2.00000
    521      -2.1027      2.00000
    522      -1.9245      2.00000
    523       2.6356      0.00000
    524       2.8384      0.00000
    525       2.9577      0.00000
    526       3.0673      0.00000
    527       3.1954      0.00000
    528       3.2436      0.00000
 k-point     3 :      -0.3333    0.4167    0.0833
  band No.  band energies     occupation
    517      -2.3176      2.00000
    518      -2.2583      2.00000
    519      -2.1454      2.00000
    520      -2.1378      2.00000
    521      -2.1104      2.00000
    522      -1.9198      2.00000
    523       2.6117      0.00000
    524       2.7895      0.00000
    525       2.9780      0.00000
    526       3.0726      0.00000
    527       3.2050      0.00000
    528       3.2565      0.00000
```
The first 9 valence levels, from the gap outwards: −1.9245 −2.1027 −2.1202 −2.1718 −2.2581 −2.3231 −2.3571 −2.3675 −2.3785

Pattern 3, forward: 22 cycles, energy −1399.9305 eV, root mean square force 0.789 eV/Å.

```
 k-point     2 :      -0.3333   -0.3333    0.3333
  band No.  band energies     occupation
    517      -2.1835      2.00000
    518      -2.1580      2.00000
    519      -2.1259      2.00000
    520      -1.9779      2.00000
    521      -1.7248      2.00000
    522      -1.6431      2.00000
    523       2.5084      0.00000
    524       2.5826      0.00000
    525       2.8328      0.00000
    526       3.0978      0.00000
    527       3.2300      0.00000
    528       3.4370      0.00000
 k-point     3 :      -0.3333    0.4167    0.0833
  band No.  band energies     occupation
    517      -2.1826      2.00000
    518      -2.1559      2.00000
    519      -2.1201      2.00000
    520      -1.9753      2.00000
    521      -1.7258      2.00000
    522      -1.6435      2.00000
    523       2.5022      0.00000
    524       2.5725      0.00000
    525       2.8131      0.00000
    526       3.0848      0.00000
    527       3.2323      0.00000
    528       3.4608      0.00000
```
The first 9 valence levels, from the gap outwards: −1.6431 −1.7248 −1.9779 −2.1259 −2.1580 −2.1835 −2.2529 −2.3350 −2.3378

Pattern 3, reversed: 19 cycles, energy −1400.1641 eV, root mean square force 0.741 eV/Å.

```
 k-point     2 :      -0.3333   -0.3333    0.3333
  band No.  band energies     occupation
    517      -2.2860      2.00000
    518      -2.2646      2.00000
    519      -2.0532      2.00000
    520      -2.0317      2.00000
    521      -1.9555      2.00000
    522      -1.8454      2.00000
    523       2.4367      0.00000
    524       2.7631      0.00000
    525       3.0004      0.00000
    526       3.0511      0.00000
    527       3.1304      0.00000
    528       3.2508      0.00000
 k-point     3 :      -0.3333    0.4167    0.0833
  band No.  band energies     occupation
    517      -2.2910      2.00000
    518      -2.2599      2.00000
    519      -2.0506      2.00000
    520      -2.0337      2.00000
    521      -1.9490      2.00000
    522      -1.8473      2.00000
    523       2.4332      0.00000
    524       2.7404      0.00000
    525       2.9175      0.00000
    526       3.0532      0.00000
    527       3.2065      0.00000
    528       3.2585      0.00000
```
The first 9 valence levels, from the gap outwards: −1.8454 −1.9555 −2.0317 −2.0532 −2.2646 −2.2860 −2.3087 −2.3537 −2.3983

| Pattern | Separation, forward (eV) | Reversed (eV) | Their mean (eV) | Less that at rest (meV) | Valence edge's shift (meV) | Conduction edge's shift (meV) |
| --- | --- | --- | --- | --- | --- | --- |
| 1 | 4.2761 | 4.2926 | 4.2843 | −1032.0 | +371.4 | −660.7 |
| 2 | 4.7335 | 4.6251 | 4.6793 | −637.1 | +289.6 | −347.5 |
| 3 | 4.1805 | 4.4322 | 4.3063 | −1010.1 | +455.6 | −554.4 |

The mean shift of the gap is −893.1 meV, with a standard error of 128.1 meV over the 3 patterns.

#### Main supercell at 600 K

Pattern 1, forward: 17 cycles, energy −1393.2952 eV, root mean square force 1.079 eV/Å.

```
 k-point     2 :      -0.3333   -0.3333    0.3333
  band No.  band energies     occupation
    517      -2.0309      2.00000
    518      -1.9671      2.00000
    519      -1.9581      2.00000
    520      -1.8947      2.00000
    521      -1.7804      2.00000
    522      -1.2475      2.00000
    523       1.5682      0.00000
    524       2.2774      0.00000
    525       2.3833      0.00000
    526       2.4891      0.00000
    527       2.9033      0.00000
    528       2.9836      0.00000
 k-point     3 :      -0.3333    0.4167    0.0833
  band No.  band energies     occupation
    517      -2.0315      2.00000
    518      -1.9679      2.00000
    519      -1.9474      2.00000
    520      -1.8943      2.00000
    521      -1.7852      2.00000
    522      -1.2472      2.00000
    523       1.5678      0.00000
    524       2.2833      0.00000
    525       2.3545      0.00000
    526       2.4859      0.00000
    527       2.9072      0.00000
    528       3.0015      0.00000
```
The first 9 valence levels, from the gap outwards: −1.2475 −1.7804 −1.8947 −1.9581 −1.9671 −2.0309 −2.1293 −2.1881 −2.2065

Pattern 1, reversed: 16 cycles, energy −1393.9675 eV, root mean square force 1.044 eV/Å.

```
 k-point     2 :      -0.3333   -0.3333    0.3333
  band No.  band energies     occupation
    517      -1.9147      2.00000
    518      -1.8619      2.00000
    519      -1.8203      2.00000
    520      -1.7608      2.00000
    521      -1.6482      2.00000
    522      -1.6219      2.00000
    523       1.6629      0.00000
    524       2.0641      0.00000
    525       2.5225      0.00000
    526       2.9286      0.00000
    527       3.0066      0.00000
    528       3.2004      0.00000
 k-point     3 :      -0.3333    0.4167    0.0833
  band No.  band energies     occupation
    517      -1.9087      2.00000
    518      -1.8513      2.00000
    519      -1.8214      2.00000
    520      -1.7598      2.00000
    521      -1.6476      2.00000
    522      -1.6231      2.00000
    523       1.6621      0.00000
    524       2.0559      0.00000
    525       2.5074      0.00000
    526       2.8980      0.00000
    527       3.0436      0.00000
    528       3.2374      0.00000
```
The first 9 valence levels, from the gap outwards: −1.6219 −1.6482 −1.7608 −1.8203 −1.8619 −1.9147 −1.9760 −1.9901 −2.0401

Pattern 2, forward: 16 cycles, energy −1394.6275 eV, root mean square force 1.032 eV/Å.

```
 k-point     2 :      -0.3333   -0.3333    0.3333
  band No.  band energies     occupation
    517      -2.0360      2.00000
    518      -2.0261      2.00000
    519      -1.9694      2.00000
    520      -1.8256      2.00000
    521      -1.7507      2.00000
    522      -1.6928      2.00000
    523       2.3156      0.00000
    524       2.6818      0.00000
    525       2.7929      0.00000
    526       2.9356      0.00000
    527       3.1728      0.00000
    528       3.2925      0.00000
 k-point     3 :      -0.3333    0.4167    0.0833
  band No.  band energies     occupation
    517      -2.0353      2.00000
    518      -2.0171      2.00000
    519      -1.9707      2.00000
    520      -1.8250      2.00000
    521      -1.7551      2.00000
    522      -1.6878      2.00000
    523       2.3046      0.00000
    524       2.6714      0.00000
    525       2.7940      0.00000
    526       2.9150      0.00000
    527       3.2119      0.00000
    528       3.3021      0.00000
```
The first 9 valence levels, from the gap outwards: −1.6928 −1.7507 −1.8256 −1.9694 −2.0261 −2.0360 −2.0456 −2.1076 −2.1323

Pattern 2, reversed: 12 cycles, energy −1395.0697 eV, root mean square force 1.072 eV/Å.

```
 k-point     2 :      -0.3333   -0.3333    0.3333
  band No.  band energies     occupation
    517      -2.0724      2.00000
    518      -2.0262      2.00000
    519      -2.0224      2.00000
    520      -1.9191      2.00000
    521      -1.8599      2.00000
    522      -1.7302      2.00000
    523       1.9924      0.00000
    524       2.6418      0.00000
    525       2.7997      0.00000
    526       2.8848      0.00000
    527       2.9696      0.00000
    528       3.0412      0.00000
 k-point     3 :      -0.3333    0.4167    0.0833
  band No.  band energies     occupation
    517      -2.0691      2.00000
    518      -2.0269      2.00000
    519      -2.0233      2.00000
    520      -1.9198      2.00000
    521      -1.8618      2.00000
    522      -1.7280      2.00000
    523       1.9849      0.00000
    524       2.6095      0.00000
    525       2.7878      0.00000
    526       2.9073      0.00000
    527       2.9688      0.00000
    528       3.0777      0.00000
```
The first 9 valence levels, from the gap outwards: −1.7302 −1.8599 −1.9191 −2.0224 −2.0262 −2.0724 −2.1157 −2.1395 −2.1462

Pattern 3, forward: 14 cycles, energy −1394.6645 eV, root mean square force 1.015 eV/Å.

```
 k-point     2 :      -0.3333   -0.3333    0.3333
  band No.  band energies     occupation
    517      -2.0153      2.00000
    518      -1.9765      2.00000
    519      -1.9332      2.00000
    520      -1.7283      2.00000
    521      -1.5083      2.00000
    522      -1.3663      2.00000
    523       1.9624      0.00000
    524       2.2172      0.00000
    525       2.4077      0.00000
    526       2.8912      0.00000
    527       3.0710      0.00000
    528       3.3181      0.00000
 k-point     3 :      -0.3333    0.4167    0.0833
  band No.  band energies     occupation
    517      -2.0160      2.00000
    518      -1.9763      2.00000
    519      -1.9287      2.00000
    520      -1.7277      2.00000
    521      -1.5077      2.00000
    522      -1.3668      2.00000
    523       1.9597      0.00000
    524       2.2105      0.00000
    525       2.3994      0.00000
    526       2.8969      0.00000
    527       3.0379      0.00000
    528       3.3450      0.00000
```
The first 9 valence levels, from the gap outwards: −1.3663 −1.5083 −1.7283 −1.9332 −1.9765 −2.0153 −2.1385 −2.1618 −2.1807

Pattern 3, reversed: 12 cycles, energy −1395.0129 eV, root mean square force 0.961 eV/Å.

```
 k-point     2 :      -0.3333   -0.3333    0.3333
  band No.  band energies     occupation
    517      -2.0542      2.00000
    518      -1.8879      2.00000
    519      -1.8492      2.00000
    520      -1.8143      2.00000
    521      -1.7892      2.00000
    522      -1.5950      2.00000
    523       2.0375      0.00000
    524       2.4822      0.00000
    525       2.6698      0.00000
    526       2.8055      0.00000
    527       2.8566      0.00000
    528       2.9925      0.00000
 k-point     3 :      -0.3333    0.4167    0.0833
  band No.  band energies     occupation
    517      -2.0528      2.00000
    518      -1.8908      2.00000
    519      -1.8484      2.00000
    520      -1.8140      2.00000
    521      -1.7825      2.00000
    522      -1.5961      2.00000
    523       2.0361      0.00000
    524       2.4721      0.00000
    525       2.6320      0.00000
    526       2.7632      0.00000
    527       2.9106      0.00000
    528       2.9831      0.00000
```
The first 9 valence levels, from the gap outwards: −1.5950 −1.7892 −1.8143 −1.8492 −1.8879 −2.0542 −2.1879 −2.2200 −2.2531

| Pattern | Separation, forward (eV) | Reversed (eV) | Their mean (eV) | Less that at rest (meV) | Valence edge's shift (meV) | Conduction edge's shift (meV) |
| --- | --- | --- | --- | --- | --- | --- |
| 1 | 3.1730 | 3.4809 | 3.3270 | −1989.4 | +765.2 | −1224.2 |
| 2 | 4.1808 | 4.0274 | 4.1041 | −1212.3 | +488.4 | −723.9 |
| 3 | 3.4514 | 3.8491 | 3.6503 | −1666.1 | +719.2 | −946.9 |

The mean shift of the gap is −1622.6 meV, with a standard error of 225.4 meV over the 3 patterns.

### The small supercell, of 40 atoms

At rest its 348 electrons fill 174 bands. VASP's settings, its cycles and its levels round the gap were:

```
ENCUT = 500
EDIFF = 1.2e-05
NBANDS = 210
ISMEAR = 0
SIGMA = 0.02
METAGGA = R2SCAN
LUSE_VDW = True
BPARAM = 11.95
CPARAM = 0.0093
ISYM = -1
```

```
       N       E                     dE             d eps       ncg     rms          rms(c)
DAV:   1    -0.468668970369E+03   -0.46867E+03   -0.62092E+00  2205   0.302E+01    0.350E+00
DAV:   2    -0.468656084379E+03    0.12886E-01   -0.10344E+00  2520   0.107E+01    0.203E+00
DAV:   3    -0.468655556445E+03    0.52793E-03   -0.20514E-01  2385   0.634E+00    0.105E+00
DAV:   4    -0.468657982126E+03   -0.24257E-02   -0.59588E-02  2430   0.186E+00    0.953E-01
DAV:   5    -0.468659213545E+03   -0.12314E-02   -0.40599E-03  2415   0.904E-01    0.461E-01
DAV:   6    -0.468657388175E+03    0.18254E-02   -0.96625E-03  2460   0.153E+00    0.108E-01
DAV:   7    -0.468657200909E+03    0.18727E-03   -0.11325E-03  2235   0.172E-01    0.108E-01
DAV:   8    -0.468657168502E+03    0.32408E-04   -0.66625E-05  1425   0.765E-02    0.763E-02
DAV:   9    -0.468657172090E+03   -0.35888E-05   -0.10994E-04  1650   0.110E-01    0.157E-02
DAV:  10    -0.468657202588E+03   -0.30498E-04   -0.25165E-05  1200   0.579E-02    0.148E-02
DAV:  11    -0.468657204818E+03   -0.22298E-05   -0.60040E-06   810   0.505E-02    0.673E-03
DAV:  12    -0.468657199184E+03    0.56341E-05   -0.31012E-06   900   0.370E-02
   1 F= -.46865720E+03 E0= -.46865720E+03  d E =-.192187E-35
```

```
 k-point     2 :       0.0000    0.3333    0.0000
  band No.  band energies     occupation
    169      -2.8271      2.00000
    170      -2.7298      2.00000
    171      -2.5460      2.00000
    172      -2.4618      2.00000
    173      -2.3446      2.00000
    174      -2.2019      2.00000
    175       3.1229      0.00000
    176       3.5791      0.00000
    177       3.9057      0.00000
    178       4.2675      0.00000
    179       4.5963      0.00000
    180       4.7070      0.00000
 k-point     3 :      -0.2500    0.3333    0.0000
  band No.  band energies     occupation
    169      -2.8331      2.00000
    170      -2.7495      2.00000
    171      -2.5800      2.00000
    172      -2.4534      2.00000
    173      -2.3377      2.00000
    174      -2.2312      2.00000
    175       3.0992      0.00000
    176       3.4887      0.00000
    177       3.8264      0.00000
    178       4.2804      0.00000
    179       4.5987      0.00000
    180       4.6444      0.00000
```

In the supercell's zone the valence edge lies at (0, 0.333, 0), and the conduction edge at (−0.25, 0.333, 0). The gap at rest is 3.0992 − (−2.2019) = 5.3011 eV, the energy is −468.6572 eV, and the root mean square force 0.012 eV/Å.

Vibrations mix levels that are closer than a phonon's energy, which here reaches 93 meV. So each edge is followed as the mean of a group of levels, cut off at the widest spacing that starts within 93 meV of the edge and ends beyond 35 meV. That is one level for the valence edge, at −2.2019 eV, and one level for the conduction edge, at 3.0992 eV. Their separation at rest is 5.3011 eV, and its change is taken as the gap's shift.

#### Small supercell at 300 K

Pattern 1, forward: 13 cycles, energy −466.7805 eV, root mean square force 0.819 eV/Å.

```
 k-point     2 :       0.0000    0.3333    0.0000
  band No.  band energies     occupation
    169      -2.5846      2.00000
    170      -2.5345      2.00000
    171      -2.4491      2.00000
    172      -2.4094      2.00000
    173      -2.3523      2.00000
    174      -2.1745      2.00000
    175       3.0060      0.00000
    176       3.5521      0.00000
    177       3.7564      0.00000
    178       4.0531      0.00000
    179       4.3199      0.00000
    180       4.4121      0.00000
 k-point     3 :      -0.2500    0.3333    0.0000
  band No.  band energies     occupation
    169      -2.5994      2.00000
    170      -2.5429      2.00000
    171      -2.4584      2.00000
    172      -2.3928      2.00000
    173      -2.3565      2.00000
    174      -2.2193      2.00000
    175       2.9875      0.00000
    176       3.4727      0.00000
    177       3.6888      0.00000
    178       4.1073      0.00000
    179       4.3477      0.00000
    180       4.4419      0.00000
```

Pattern 1, reversed: 12 cycles, energy −466.7520 eV, root mean square force 0.671 eV/Å.

```
 k-point     2 :       0.0000    0.3333    0.0000
  band No.  band energies     occupation
    169      -2.6092      2.00000
    170      -2.5496      2.00000
    171      -2.3822      2.00000
    172      -2.2612      2.00000
    173      -2.1350      2.00000
    174      -2.0478      2.00000
    175       2.7483      0.00000
    176       3.2117      0.00000
    177       3.5817      0.00000
    178       4.0334      0.00000
    179       4.4052      0.00000
    180       4.8389      0.00000
 k-point     3 :      -0.2500    0.3333    0.0000
  band No.  band energies     occupation
    169      -2.6268      2.00000
    170      -2.5705      2.00000
    171      -2.4005      2.00000
    172      -2.2405      2.00000
    173      -2.1373      2.00000
    174      -2.0678      2.00000
    175       2.7548      0.00000
    176       3.1343      0.00000
    177       3.4769      0.00000
    178       3.8302      0.00000
    179       4.5789      0.00000
    180       4.7293      0.00000
```

Pattern 2, forward: 13 cycles, energy −466.7665 eV, root mean square force 0.752 eV/Å.

```
 k-point     2 :       0.0000    0.3333    0.0000
  band No.  band energies     occupation
    169      -2.5655      2.00000
    170      -2.4969      2.00000
    171      -2.4207      2.00000
    172      -2.3745      2.00000
    173      -2.2530      2.00000
    174      -2.1049      2.00000
    175       2.8172      0.00000
    176       3.3727      0.00000
    177       3.6028      0.00000
    178       4.0381      0.00000
    179       4.2185      0.00000
    180       4.6766      0.00000
 k-point     3 :      -0.2500    0.3333    0.0000
  band No.  band energies     occupation
    169      -2.5802      2.00000
    170      -2.4985      2.00000
    171      -2.4387      2.00000
    172      -2.4031      2.00000
    173      -2.2580      2.00000
    174      -2.1058      2.00000
    175       2.8130      0.00000
    176       3.3331      0.00000
    177       3.5400      0.00000
    178       4.0390      0.00000
    179       4.1902      0.00000
    180       4.6465      0.00000
```

Pattern 2, reversed: 12 cycles, energy −466.6376 eV, root mean square force 0.720 eV/Å.

```
 k-point     2 :       0.0000    0.3333    0.0000
  band No.  band energies     occupation
    169      -2.6014      2.00000
    170      -2.5117      2.00000
    171      -2.2408      2.00000
    172      -2.1794      2.00000
    173      -2.0657      2.00000
    174      -2.0427      2.00000
    175       2.8631      0.00000
    176       3.2551      0.00000
    177       3.8498      0.00000
    178       4.1393      0.00000
    179       4.4869      0.00000
    180       4.7844      0.00000
 k-point     3 :      -0.2500    0.3333    0.0000
  band No.  band energies     occupation
    169      -2.5834      2.00000
    170      -2.4951      2.00000
    171      -2.3288      2.00000
    172      -2.1568      2.00000
    173      -2.0784      2.00000
    174      -2.0383      2.00000
    175       2.8018      0.00000
    176       3.1902      0.00000
    177       3.8090      0.00000
    178       3.9820      0.00000
    179       4.4766      0.00000
    180       4.7638      0.00000
```

| Pattern | Separation, forward (eV) | Reversed (eV) | Their mean (eV) | Less that at rest (meV) | Valence edge's shift (meV) | Conduction edge's shift (meV) |
| --- | --- | --- | --- | --- | --- | --- |
| 1 | 5.1620 | 4.8026 | 4.9823 | −318.8 | +90.7 | −228.1 |
| 2 | 4.9179 | 4.8445 | 4.8812 | −419.9 | +128.1 | −291.8 |

The mean shift of the gap is −369.3 meV, with a standard error of 50.6 meV over the 2 patterns.

### Wider groups of levels

Displacements also make the edge's levels repel those a little further out. That narrows the gap in the real crystal too, but a supercell holds only a few of those levels, and one that happens to lie close can push far too hard. In a flat band the outermost level is also just that of the site which the displacements favour most. The mean of a wider group, cut off at the widest spacing between 0.15 and 0.35 eV from the edge, has none of these effects among its own levels, real or not, though it keeps those with deeper ones, and may take in other bands that move differently. Its difference from the edge's own shift is counted as an error. In the main supercell the wide groups have 9 and 2 of the valence and conduction levels, whose means lie 5.4562 eV apart at rest. In the small supercell the wide groups have 4 and 1 of the valence and conduction levels, whose means lie 5.4878 eV apart at rest.

| Supercell | T (K) | Pattern | Separation, forward (eV) | Reversed (eV) | Their mean less that at rest (meV) |
| --- | --- | --- | --- | --- | --- |
| Main | 0 | 1 | 5.0942 | 5.1427 | −337.7 |
| Main | 0 | 2 | 5.1476 | 5.2593 | −252.8 |
| Main | 0 | 3 | 5.0787 | 5.0595 | −387.1 |
| Main | 300 | 1 | 4.6125 | 4.5194 | −890.3 |
| Main | 300 | 2 | 4.9214 | 4.9232 | −533.9 |
| Main | 300 | 3 | 4.6195 | 4.7531 | −769.9 |
| Main | 600 | 1 | 3.8592 | 3.7072 | −1673.0 |
| Main | 600 | 2 | 4.4420 | 4.3007 | −1084.8 |
| Main | 600 | 3 | 3.9750 | 4.2153 | −1361.1 |
| Small | 300 | 1 | 5.3338 | 4.9613 | −340.2 |
| Small | 300 | 2 | 5.1013 | 4.9339 | −470.2 |

### The amplitudes against DFT's forces

The displaced supercells also test the amplitudes. DFT's forces F do the work W = −F·u against the displacements u, which for harmonic motion is twice the energy E above rest. So 2E − W/2 is the quadratic part of DFT's energy, which should equal the potential's harmonic energy, and W/2 − E is the quartic part.

| T (K) | Pattern | Potential's harmonic energy (eV) | E, mean of the pair (eV) | W, mean of the pair (eV) | Quadratic part (eV) | Quartic part (eV) |
| --- | --- | --- | --- | --- | --- | --- |
| 0 | 1 | 3.252 | 3.333 | 6.710 | 3.311 | 0.022 |
| 0 | 2 | 3.252 | 3.327 | 6.690 | 3.310 | 0.018 |
| 0 | 3 | 3.252 | 3.314 | 6.676 | 3.291 | 0.024 |
| 300 | 1 | 5.620 | 6.369 | 14.000 | 5.738 | 0.631 |
| 300 | 2 | 5.620 | 6.030 | 12.752 | 5.683 | 0.346 |
| 300 | 3 | 5.620 | 6.032 | 12.738 | 5.695 | 0.337 |
| 600 | 1 | 9.769 | 12.448 | 29.468 | 10.162 | 2.286 |
| 600 | 2 | 9.769 | 11.231 | 25.087 | 9.918 | 1.313 |
| 600 | 3 | 9.769 | 11.241 | 25.022 | 9.970 | 1.270 |

The mean work over twice the potential's mean harmonic energy is r = 1.029 at 0 K, r = 1.171 at 300 K and r = 1.358 at 600 K. A ratio above 1, from either part, means that DFT's own amplitudes would be smaller. Their squares, and with them the shift, go as 1/√r at 0 K and nearer to 1/r when warm.

### Polar waves longer than the supercell

A periodic supercell holds no wave longer than itself, and so misses the long-range field of those longitudinal optical phonons, which binds a free electron and a free hole. That part is added by Fröhlich's model, to lowest order, over a sphere of wave vectors with the volume of the supercell's zone. Its radius is q = (6π²/1768)^(1/3) = 0.3223 Å⁻¹. A phonon of energy ħω and strength s moves an edge of mass m into the gap by s (e²k/π) [(n + 1) arctan(q/k) + (n/2) ln|(q − k)/(q + k)|], where k = √(2mω/ħ), n is its Bose occupation and e² = 14.400 eV Å. The second term, for absorption, works against the first, so this part need not grow on warming. Its singularity at q = k is rounded off over a tenth of k.

The phonons and strengths are the poles of the inverse of the direction-averaged permittivity, from this structure's Born charges, modes at Γ and electronic permittivity, ε∞ = 2.361. Those three are taken from the calculation of the permittivity and Born charges, by perturbation theory and finite displacements. The strengths add up to 0.3228, which is 1/ε∞ less the inverse of the static permittivity. The bands' curvatures are second differences of VASP's r²SCAN levels in the relaxed structure, at each edge and 0.05 Å⁻¹ to either side of it:

| Inverse mass (1/mₑ) | Along x | Along y | Along z |
| --- | --- | --- | --- |
| Holes | 0.268 | 0.042 | 0.126 |
| Electrons | 0.346 | 0.892 | 0.346 |

The masses are the inverses of these, and are capped at 50 electron masses. An inverse mass under 0.1 means that the level moves by under 1 meV over that step, or the wrong way, so it shows little more than that the band is flat there. The formula is averaged over 400 directions d, along each of which the inverse mass is the sum of d²/m over x, y and z.

| Phonon (meV) | Strength s | Hole at 0 K (meV) | Electron at 0 K (meV) | Hole at 300 K (meV) | Electron at 300 K (meV) | Hole at 600 K (meV) | Electron at 600 K (meV) |
| --- | --- | --- | --- | --- | --- | --- | --- |
| 3.86 | 0.0016 | 0.8 | 0.5 | 4.8 | 3.1 | 9.0 | 5.9 |
| 5.30 | 0.0011 | 0.7 | 0.4 | 2.7 | 1.8 | 4.9 | 3.4 |
| 6.21 | 0.0008 | 0.5 | 0.3 | 1.8 | 1.3 | 3.3 | 2.4 |
| 6.70 | 0.0001 | 0.1 | 0.0 | 0.2 | 0.2 | 0.4 | 0.3 |
| 6.82 | 0.0004 | 0.2 | 0.1 | 0.7 | 0.5 | 1.3 | 1.0 |
| 7.35 | 0.0007 | 0.5 | 0.3 | 1.5 | 1.0 | 2.6 | 1.9 |
| 8.04 | 0.0002 | 0.1 | 0.1 | 0.3 | 0.2 | 0.6 | 0.4 |
| 8.45 | 0.0025 | 1.8 | 1.0 | 4.4 | 3.3 | 7.6 | 5.9 |
| 8.74 | 0.0026 | 1.8 | 1.1 | 4.5 | 3.4 | 7.6 | 6.0 |
| 9.18 | 0.0001 | 0.1 | 0.0 | 0.2 | 0.1 | 0.3 | 0.2 |
| 9.34 | 0.0019 | 1.4 | 0.8 | 3.1 | 2.4 | 5.3 | 4.2 |
| 10.07 | 0.0003 | 0.2 | 0.1 | 0.4 | 0.3 | 0.7 | 0.6 |
| 10.23 | 0.0005 | 0.4 | 0.2 | 0.9 | 0.7 | 1.4 | 1.2 |
| 10.64 | 0.0044 | 3.4 | 2.0 | 6.8 | 5.3 | 10.9 | 9.3 |
| 11.21 | 0.0012 | 1.0 | 0.6 | 1.8 | 1.4 | 2.9 | 2.5 |
| 11.39 | 0.0008 | 0.6 | 0.4 | 1.1 | 0.9 | 1.7 | 1.5 |
| 11.61 | 0.0001 | 0.1 | 0.1 | 0.2 | 0.2 | 0.3 | 0.3 |
| 12.01 | 0.0034 | 2.7 | 1.7 | 4.9 | 3.9 | 7.6 | 6.8 |
| 12.42 | 0.0022 | 1.7 | 1.1 | 3.0 | 2.4 | 4.6 | 4.2 |
| 12.90 | 0.0005 | 0.4 | 0.2 | 0.6 | 0.5 | 0.9 | 0.9 |
| 13.24 | 0.0005 | 0.4 | 0.3 | 0.7 | 0.6 | 1.0 | 1.0 |
| 13.47 | 0.0042 | 3.4 | 2.1 | 5.5 | 4.6 | 8.2 | 7.7 |
| 14.04 | 0.0023 | 1.9 | 1.2 | 2.9 | 2.5 | 4.3 | 4.2 |
| 14.50 | 0.0002 | 0.2 | 0.1 | 0.3 | 0.2 | 0.4 | 0.4 |
| 14.57 | 0.0005 | 0.5 | 0.3 | 0.7 | 0.6 | 1.0 | 1.0 |
| 15.09 | 0.0045 | 3.9 | 2.4 | 5.6 | 4.8 | 7.8 | 7.9 |
| 15.63 | 0.0042 | 3.6 | 2.3 | 5.0 | 4.3 | 6.9 | 7.2 |
| 16.06 | 0.0005 | 0.4 | 0.3 | 0.6 | 0.5 | 0.8 | 0.8 |
| 16.70 | 0.0002 | 0.2 | 0.1 | 0.2 | 0.2 | 0.3 | 0.3 |
| 17.06 | 0.0009 | 0.8 | 0.5 | 1.0 | 0.9 | 1.3 | 1.4 |
| 17.67 | 0.0126 | 11.2 | 7.1 | 14.0 | 12.6 | 17.9 | 20.2 |
| 18.00 | 0.0022 | 2.0 | 1.3 | 2.4 | 2.2 | 3.1 | 3.5 |
| 18.94 | 0.0015 | 1.3 | 0.9 | 1.6 | 1.4 | 1.9 | 2.3 |
| 19.67 | 0.0086 | 8.0 | 5.1 | 9.2 | 8.4 | 10.9 | 13.2 |
| 20.35 | 0.0037 | 3.4 | 2.2 | 3.9 | 3.6 | 4.5 | 5.5 |
| 20.93 | 0.0029 | 2.7 | 1.7 | 3.0 | 2.8 | 3.4 | 4.3 |
| 21.34 | 0.0010 | 1.0 | 0.6 | 1.1 | 1.0 | 1.2 | 1.5 |
| 21.87 | 0.0121 | 11.5 | 7.5 | 12.4 | 11.5 | 13.6 | 17.6 |
| 22.24 | 0.0061 | 5.8 | 3.8 | 6.2 | 5.7 | 6.7 | 8.8 |
| 23.01 | 0.0044 | 4.3 | 2.8 | 4.4 | 4.1 | 4.7 | 6.2 |
| 23.59 | 0.0007 | 0.7 | 0.4 | 0.7 | 0.7 | 0.7 | 1.0 |
| 23.83 | 0.0002 | 0.2 | 0.1 | 0.2 | 0.2 | 0.2 | 0.3 |
| 24.28 | 0.0007 | 0.6 | 0.4 | 0.6 | 0.6 | 0.7 | 0.9 |
| 24.63 | 0.0048 | 4.7 | 3.1 | 4.8 | 4.5 | 4.8 | 6.6 |
| 25.20 | 0.0006 | 0.6 | 0.4 | 0.6 | 0.5 | 0.6 | 0.8 |
| 25.91 | 0.0009 | 0.9 | 0.6 | 0.9 | 0.8 | 0.9 | 1.2 |
| 26.24 | 0.0013 | 1.3 | 0.8 | 1.2 | 1.1 | 1.2 | 1.7 |
| 26.43 | 0.0003 | 0.3 | 0.2 | 0.3 | 0.3 | 0.3 | 0.5 |
| 27.18 | 0.0019 | 1.9 | 1.2 | 1.8 | 1.7 | 1.7 | 2.4 |
| 27.60 | 0.0023 | 2.3 | 1.5 | 2.2 | 2.1 | 2.1 | 3.0 |
| 29.11 | 0.0022 | 2.2 | 1.5 | 2.1 | 1.9 | 1.9 | 2.7 |
| 30.10 | 0.0004 | 0.4 | 0.3 | 0.4 | 0.4 | 0.3 | 0.5 |
| 31.40 | 0.0003 | 0.3 | 0.2 | 0.3 | 0.3 | 0.3 | 0.4 |
| 31.80 | 0.0002 | 0.2 | 0.1 | 0.2 | 0.2 | 0.1 | 0.2 |
| 32.22 | 0.0006 | 0.6 | 0.4 | 0.6 | 0.5 | 0.5 | 0.7 |
| 32.60 | 0.0010 | 1.0 | 0.7 | 1.0 | 0.9 | 0.8 | 1.2 |
| 32.87 | 0.0020 | 2.1 | 1.4 | 1.9 | 1.8 | 1.6 | 2.4 |
| 33.16 | 0.0009 | 0.9 | 0.6 | 0.8 | 0.8 | 0.7 | 1.1 |
| 33.40 | 0.0013 | 1.4 | 0.9 | 1.3 | 1.2 | 1.1 | 1.6 |
| 34.07 | 0.0003 | 0.3 | 0.2 | 0.3 | 0.2 | 0.2 | 0.3 |
| 34.74 | 0.0011 | 1.2 | 0.8 | 1.1 | 1.0 | 0.9 | 1.3 |
| 34.88 | 0.0064 | 6.8 | 4.6 | 6.2 | 5.6 | 5.0 | 7.5 |
| 35.87 | 0.0007 | 0.7 | 0.5 | 0.7 | 0.6 | 0.5 | 0.8 |
| 36.05 | 0.0019 | 2.0 | 1.4 | 1.9 | 1.7 | 1.5 | 2.2 |
| 36.26 | 0.0015 | 1.6 | 1.1 | 1.5 | 1.3 | 1.2 | 1.7 |
| 37.00 | 0.0010 | 1.0 | 0.7 | 0.9 | 0.9 | 0.8 | 1.1 |
| 37.30 | 0.0005 | 0.6 | 0.4 | 0.5 | 0.5 | 0.4 | 0.6 |
| 38.05 | 0.0002 | 0.2 | 0.2 | 0.2 | 0.2 | 0.2 | 0.3 |
| 38.19 | 0.0002 | 0.2 | 0.1 | 0.2 | 0.2 | 0.1 | 0.2 |
| 38.67 | 0.0003 | 0.3 | 0.2 | 0.3 | 0.3 | 0.2 | 0.3 |
| 39.32 | 0.0025 | 2.7 | 1.9 | 2.5 | 2.2 | 1.9 | 2.8 |
| 39.63 | 0.0029 | 3.2 | 2.2 | 2.9 | 2.6 | 2.2 | 3.3 |
| 40.40 | 0.0020 | 2.2 | 1.5 | 2.0 | 1.7 | 1.5 | 2.2 |
| 40.86 | 0.0008 | 0.8 | 0.6 | 0.7 | 0.7 | 0.6 | 0.8 |
| 41.38 | 0.0025 | 2.8 | 1.9 | 2.5 | 2.2 | 1.9 | 2.8 |
| 42.86 | 0.0102 | 11.3 | 7.9 | 10.2 | 8.9 | 7.8 | 11.2 |
| 43.64 | 0.0034 | 3.8 | 2.7 | 3.5 | 3.0 | 2.6 | 3.8 |
| 44.36 | 0.0035 | 3.9 | 2.8 | 3.6 | 3.1 | 2.7 | 3.9 |
| 46.43 | 0.0095 | 10.8 | 7.6 | 9.8 | 8.4 | 7.4 | 10.3 |
| 48.45 | 0.0159 | 18.0 | 12.9 | 16.5 | 14.0 | 12.5 | 16.9 |
| 51.05 | 0.0188 | 21.5 | 15.5 | 19.8 | 16.7 | 15.1 | 19.8 |
| 54.33 | 0.0038 | 4.4 | 3.2 | 4.1 | 3.4 | 3.2 | 4.0 |
| 55.96 | 0.0001 | 0.2 | 0.1 | 0.2 | 0.1 | 0.1 | 0.1 |
| 57.57 | 0.0029 | 3.4 | 2.5 | 3.1 | 2.6 | 2.5 | 2.9 |
| 60.13 | 0.0010 | 1.2 | 0.9 | 1.1 | 0.9 | 0.9 | 1.1 |
| 60.70 | 0.0024 | 2.9 | 2.1 | 2.7 | 2.2 | 2.1 | 2.5 |
| 62.45 | 0.0005 | 0.6 | 0.5 | 0.6 | 0.5 | 0.5 | 0.5 |
| 63.47 | 0.0004 | 0.5 | 0.4 | 0.5 | 0.4 | 0.4 | 0.4 |
| 64.94 | 0.0002 | 0.3 | 0.2 | 0.3 | 0.2 | 0.2 | 0.2 |
| 65.77 | 0.0015 | 1.8 | 1.4 | 1.7 | 1.4 | 1.4 | 1.5 |
| 66.89 | 0.0036 | 4.3 | 3.2 | 4.1 | 3.3 | 3.4 | 3.6 |
| 68.08 | 0.0004 | 0.5 | 0.3 | 0.4 | 0.4 | 0.4 | 0.4 |
| 68.78 | 0.0079 | 9.5 | 7.1 | 9.1 | 7.3 | 7.6 | 7.9 |
| 69.50 | 0.0031 | 3.7 | 2.8 | 3.6 | 2.9 | 3.0 | 3.1 |
| 71.31 | 0.0067 | 8.1 | 6.1 | 7.8 | 6.2 | 6.6 | 6.7 |
| 72.93 | 0.0003 | 0.3 | 0.2 | 0.3 | 0.3 | 0.3 | 0.3 |
| 74.03 | 0.0069 | 8.4 | 6.3 | 8.1 | 6.4 | 6.9 | 6.8 |
| 74.62 | 0.0008 | 1.0 | 0.7 | 1.0 | 0.8 | 0.8 | 0.8 |
| 74.96 | 0.0014 | 1.8 | 1.3 | 1.7 | 1.3 | 1.5 | 1.4 |
| 76.33 | 0.0013 | 1.6 | 1.2 | 1.6 | 1.2 | 1.4 | 1.3 |
| 76.91 | 0.0019 | 2.4 | 1.8 | 2.3 | 1.8 | 2.0 | 1.9 |
| 77.62 | 0.0262 | 32.2 | 24.4 | 31.2 | 24.7 | 27.1 | 26.1 |
| 78.35 | 0.0012 | 1.4 | 1.1 | 1.4 | 1.1 | 1.2 | 1.1 |
| 82.19 | 0.0092 | 11.4 | 8.7 | 11.1 | 8.8 | 9.8 | 9.1 |
| 85.65 | 0.0002 | 0.2 | 0.2 | 0.2 | 0.2 | 0.2 | 0.2 |
| 86.21 | 0.0020 | 2.4 | 1.9 | 2.4 | 1.9 | 2.1 | 1.9 |
| 86.68 | 0.0004 | 0.5 | 0.4 | 0.5 | 0.4 | 0.5 | 0.4 |
| 87.29 | 0.0055 | 6.8 | 5.3 | 6.7 | 5.3 | 6.0 | 5.4 |
| 87.72 | 0.0073 | 9.1 | 7.1 | 9.0 | 7.1 | 8.1 | 7.3 |
| 88.66 | 0.0108 | 13.5 | 10.5 | 13.3 | 10.5 | 12.0 | 10.7 |
| 91.53 | 0.0058 | 7.2 | 5.6 | 7.1 | 5.6 | 6.5 | 5.7 |
| Sum | 0.3228 | 345.4 | 243.8 | 371.1 | 310.5 | 380.0 | 413.2 |

Both edges move into the gap, so its shift is minus their sum. A band isn't parabolic over the whole sphere, so the sum is repeated with every mass halved and doubled, and the larger change is its error bar.

| T (K) | Shift of the gap (meV) | With the masses halved | Doubled | Error bar |
| --- | --- | --- | --- | --- |
| 0 | −589.2 | −485.8 | −687.6 | 103.4 |
| 300 | −681.6 | −602.3 | −718.7 | 79.3 |
| 600 | −793.2 | −771.3 | −725.1 | 68.1 |

Fröhlich's coupling constant, the sum of s e²k/2ħω averaged over directions, is 18.39 for holes and 9.28 for electrons with these masses. Thermally averaged masses and one effective phonon would give other constants.

### Thermal expansion

The gap's change with volume hasn't been calculated, so the shifts are at a fixed lattice.

### Error bars and the sum

The sampling error is the standard error over the patterns. The error from the choice of levels is the difference from the wide groups' mean shifts, of −325.9 meV at 0 K, −731.4 meV at 300 K and −1373.0 meV at 600 K. The error from the size is the difference between the two supercells' wide groups at 300 K, |−731.4 − (−405.2)| = 326.2 meV, or that difference's standard error of 123.2 meV if it is more. It includes the smaller supercell's sampling noise and its coarser sum over the electrons' wave vectors, and tests no direction in which the two are equally long. At another temperature it is multiplied by the ratio of the wide groups' shifts, capped at 2. The error from the amplitudes is the shift times |1/√r − 1| at 0 K, and times |1/r − 1| above.

| T (K) | Sampling (meV) | Choice of levels (meV) | Supercell's size, by the wider groups (meV) | Amplitudes (meV) | In quadrature (meV) | DFT's restoring work over the harmonic one |
| --- | --- | --- | --- | --- | --- | --- |
| 0 | 55.8 | 123.8 | 145.3 | 6.4 | 199.0 | 1.03 |
| 300 | 128.1 | 161.7 | 326.2 | 130.5 | 407.4 | 1.17 |
| 600 | 225.4 | 249.7 | 612.3 | 427.4 | 819.0 | 1.36 |

The parts add up as follows, and their bars in quadrature.

| T (K) | In the supercell (meV) | By longer polar waves (meV) | In all (meV) |
| --- | --- | --- | --- |
| 0 | −450 ± 199 | −589 ± 103 | −1039 ± 224 |
| 300 | −893 ± 407 | −682 ± 79 | −1575 ± 415 |
| 600 | −1623 ± 819 | −793 ± 68 | −2416 ± 822 |

Between 300 and 600 K the slope is (−2416 − (−1575))/300 = −2.803 meV/K. The patterns' own slopes in the supercell are −3.191, −1.917 and −2.187 meV/K, with a standard error of 0.388. The errors from the levels, the size and the amplitudes change between those temperatures by 0.293, 0.954 and 0.990 meV/K, and all four in quadrature give ±1.458 meV/K.

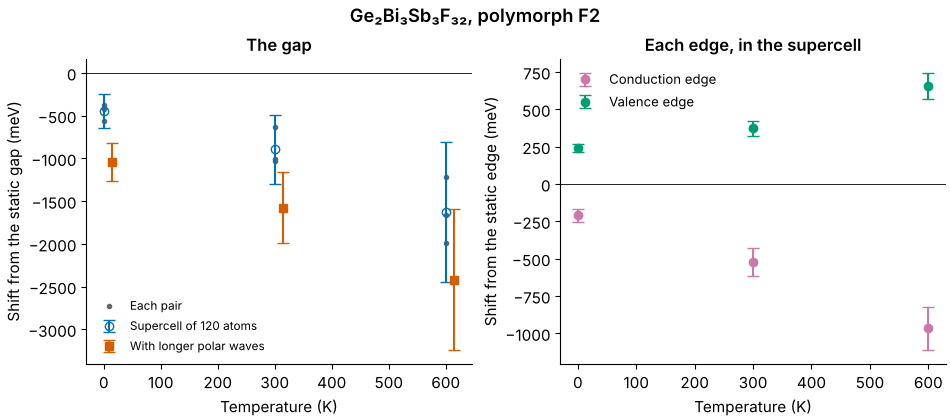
The gap's shift from its value with the atoms at rest, with its error bars (left), and each edge's shift in the main supercell, with its standard error (right). Points of one temperature are set a little apart.

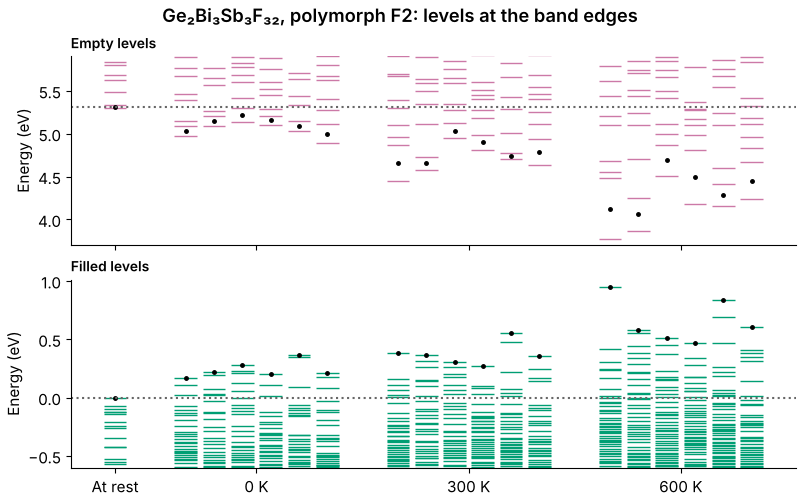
The levels at each band edge's wave vector in the main supercell, at rest and in each displaced arrangement that is used, measured from the highest filled level at rest. Black dots are the means that stand for the edges, and the dotted lines are those at rest.

### Limits

The Born charges, modes and permittivity behind the longer polar waves are of a cell that was relaxed again for the vibrations, whose output says that the structure changed. So they need not be of the supercell's structure, which no bar covers.

No bar covers the functional's error in the coupling. Self-trapping and spin–orbit coupling are left out. Each edge is followed at one wave vector, and another may pass it.

With spin–orbit coupling this polymorph's edges, and their masses, may not be those followed here, which no bar covers.

The valence edge lies among many close levels, so its outermost ones pick out whichever sites the displacements favour. Reversal doesn't cancel that, and it grows with the supercell. Its wider group moves by +116, +210 and +408 meV, which that edge's standard errors don't cover, and the error from the choice of levels is one-sided, towards a smaller shift.

At 600 K DFT's restoring work is over 1.25 times the harmonic one. The amplitudes' error is then one-sided, towards a smaller shift.

Fröhlich's coupling constant is 18.4 for holes and 9.3 for electrons, from the masses at the very edges and summed over all polar phonons (thermally averaged masses and one effective phonon, as used for mobility, give other values). The longer polar waves are taken only to lowest order, which no bar covers.

The longer polar waves' part is for a free electron and a free hole, and would be smaller for a bound pair. Its bar is from halving and doubling the masses.

Thermal expansion is left out.

### Wall time and hardware

Phonons by finite displacements in PET-MAD, supercells of 120 and 40 atoms: 108 s of wall time on 16 virtual x86-64 CPUs (AMD EPYC), loading included
VASP, r²SCAN+rVV10, self-consistent supercell of 120 atoms: a median of 38 min of wall time each (18 to 53 over 19 runs, to the nearest minute), on 60 virtual x86-64 CPUs of shared hosts
VASP, r²SCAN+rVV10, self-consistent supercell of 40 atoms: a median of 2 min of wall time each (1 to 2 over 5 runs, to the nearest minute), on 60 virtual x86-64 CPUs of shared hosts

## Core-level photoemission of Ge2Bi3Sb3F32, polymorph F2

A core electron's binding energy is the cost of taking it out, and has two parts. The first is the depth of its level in the ground state, which follows the electrostatic potential at the atom. The second is the energy that the other electrons gain as they screen the hole. The second's change between crystals can outweigh the first's, so both are calculated. What the hole adds to the depth is E(hole) − E(ground) + the level in that supercell + the images' correction, or in a metal less the Fermi level in place of that correction. Softer PAW files move the zero of all levels, so a supercell's level differs from that in the crystal's own cell.

The depths come from the crystal's own cell, in r²SCAN at a cutoff of 500 eV, on the structure that r²SCAN+rVV10 relaxed. They are repeated in LAK, a meta-GGA of another design, for an error bar. A level includes exchange and correlation, and feels the potential over its own shell, so its shifts differ from shell to shell, and from those of the electrostatic potential at the core. The holes are made one at a time in supercells, in the same functional at 450 eV with the atoms held, and with softer PAW files for the atoms that only screen. They are made on sites that are picked to differ in depth and in neighbours, and each other site takes the screening of the one that is most like it in both.

Every energy with a hole holds a constant of that atom's PAW file, so the sums below aren't binding energies, and only their differences between crystals or sites have meaning. Each crystal's energies are counted from its own valence top, or from its Fermi level if it has no gap. A spectrometer counts from the Fermi level, whose place in a gap depends on the sample, so a measurement would shift all of one insulator's lines together, and their spacings are the safer test. Spin–orbit partners, multiplets and satellites aren't calculated.

Ordering of polymorph F2: F2-1, P1, 40 atoms, standing for orderings with 100% of the polymorph's weight at 300 K.

For reference, GeBiF7, SbF5 and BiSbF8 are relaxed in the same way and put through the same calculation. They made up the lowest mixture of competing phases at 0 K in the learned potential of the structure search. DFT may favour another mixture, so a sample that split could hold other phases, with other spectra.

### Ge2Bi3Sb3F32, polymorph F2, ordering F2-1

Within 0.02 Å its space group is P1, and its cell of 40 atoms has these vectors in Å, which fix x, y and z: a₁ = (8.1139, 0.0090, 0.0050); a₂ = (3.5588, 8.5663, 0.0114); a₃ = (4.0386, 0.2134, 8.4852). Each atom's number in VASP's tables for this cell (a supercell has its own), its site and its fractional coordinates are:

(This output is printed above, under “Field gradients at the nuclei of Ge2Bi3Sb3F32, polymorph F2”.)

(This table is printed above, under “Field gradients at the nuclei of Ge2Bi3Sb3F32, polymorph F2”.)

The ground state in r²SCAN, on a 4×3×3 mesh, where the highest filled level is at -2.1328 and the lowest empty one at 3.1870 eV. Its core levels, by atom, are:

```
       N       E                     dE             d eps       ncg     rms          rms(c)
DAV:  12    -0.480609032435E+03    0.75951E-05   -0.53682E-06  5624   0.356E-02
   1 F= -.48060903E+03 E0= -.48060903E+03  d E =-.226394E-23

the core state eigenenergies are
   1-  1s   -668.8397
   2-  1s   -669.2284
   3-  1s   -668.9945
   4-  1s   -669.2156
   5-  1s   -669.5388
   6-  1s   -668.9121
   7-  1s   -669.4720
   8-  1s   -669.2505
   9-  1s   -668.9394
  10-  1s   -669.2229
  11-  1s   -669.4321
  12-  1s   -669.5287
  13-  1s   -668.6402
  14-  1s   -669.4883
  15-  1s   -669.0488
  16-  1s   -669.0014
  17-  1s   -668.9883
  18-  1s   -669.4708
  19-  1s   -669.4539
  20-  1s   -669.6198
  21-  1s   -669.7712
  22-  1s   -668.9569
  23-  1s   -668.0025
  24-  1s   -669.4772
  25-  1s   -669.4524
  26-  1s   -669.4760
  27-  1s   -668.7775
  28-  1s   -669.0182
  29-  1s   -669.0013
  30-  1s   -668.7607
  31-  1s   -669.4583
  32-  1s   -669.2042
  33-  1s -11023.7870  2s  -1388.9482  2p  -1217.2173  3s   -173.0177  3p   -119.3659
       3d    -30.9113
  34-  1s -11024.2880  2s  -1389.4348  2p  -1217.7065  3s   -173.4504  3p   -119.7962
       3d    -31.3325
  35-  1s -30415.5681  2s  -4650.8261  2p  -4181.1484  3s   -919.8327  3p   -765.5210
       3d   -530.1537  4s   -153.0513  4p   -105.3062
  36-  1s -30415.5054  2s  -4650.7666  2p  -4181.0887  3s   -919.7754  3p   -765.4637
       3d   -530.0962  4s   -152.9980  4p   -105.2536
  37-  1s -30415.6780  2s  -4650.9376  2p  -4181.2599  3s   -919.9429  3p   -765.6312
       3d   -530.2641  4s   -153.1592  4p   -105.4139
  38-  1s -90864.8891  2s -16368.4086  2p -14008.5911  3s  -3970.0210  3p  -3294.1535
       3d  -2617.8196  4s   -921.4931  4p   -698.9385  4d   -444.5067  4f   -164.4068
       5p    -98.8068
  39-  1s -90864.9411  2s -16368.4608  2p -14008.6435  3s  -3970.0725  3p  -3294.2050
       3d  -2617.8711  4s   -921.5443  4p   -698.9898  4d   -444.5580  4f   -164.4581
       5p    -98.8603
  40-  1s -90864.8789  2s -16368.3997  2p -14008.5823  3s  -3970.0115  3p  -3294.1440
       3d  -2617.8102  4s   -921.4838  4p   -698.9293  4d   -444.4977  4f   -164.3978
       5p    -98.8012
```

The ground state in LAK, on a 4×3×3 mesh, where the highest filled level is at -2.0870 and the lowest empty one at 3.4733 eV. Its core levels, by atom, are:

```
       N       E                     dE             d eps       ncg     rms          rms(c)
DAV:  12     0.123917265658E+03   -0.77058E-05   -0.11180E-05  5640   0.618E-02
   1 F= 0.12391727E+03 E0= 0.12391727E+03  d E =-.115383E-37

the core state eigenenergies are
   1-  1s   -669.7307
   2-  1s   -670.0958
   3-  1s   -669.8815
   4-  1s   -670.1031
   5-  1s   -670.4380
   6-  1s   -669.7981
   7-  1s   -670.3693
   8-  1s   -670.1197
   9-  1s   -669.7823
  10-  1s   -670.1051
  11-  1s   -670.3348
  12-  1s   -670.4396
  13-  1s   -669.5201
  14-  1s   -670.3722
  15-  1s   -669.9095
  16-  1s   -669.9033
  17-  1s   -669.8798
  18-  1s   -670.3382
  19-  1s   -670.3275
  20-  1s   -670.5093
  21-  1s   -670.6781
  22-  1s   -669.8386
  23-  1s   -668.9123
  24-  1s   -670.3801
  25-  1s   -670.3267
  26-  1s   -670.3489
  27-  1s   -669.6601
  28-  1s   -669.8787
  29-  1s   -669.8701
  30-  1s   -669.6417
  31-  1s   -670.3143
  32-  1s   -670.1165
  33-  1s -11036.9887  2s  -1395.6179  2p  -1224.6391  3s   -176.3162  3p   -122.3200
       3d    -32.9392
  34-  1s -11037.5013  2s  -1396.1162  2p  -1225.1402  3s   -176.7624  3p   -122.7639
       3d    -33.3739
  35-  1s -30438.4397  2s  -4663.4752  2p  -4194.9255  3s   -924.7662  3p   -770.5771
       3d   -535.7548  4s   -155.3434  4p   -107.4759
  36-  1s -30438.3747  2s  -4663.4139  2p  -4194.8639  3s   -924.7081  3p   -770.5189
       3d   -535.6963  4s   -155.2909  4p   -107.4243
  37-  1s -30438.5506  2s  -4663.5880  2p  -4195.0383  3s   -924.8784  3p   -770.6893
       3d   -535.8670  4s   -155.4541  4p   -107.5867
  38-  1s -90900.0179  2s -16391.3036  2p -14033.8581  3s  -3980.4809  3p  -3305.2490
       3d  -2630.2963  4s   -926.4659  4p   -703.8458  4d   -449.5417  4f   -168.9839
       5p   -100.5102
  39-  1s -90900.0973  2s -16391.3840  2p -14033.9387  3s  -3980.5596  3p  -3305.3276
       3d  -2630.3752  4s   -926.5427  4p   -703.9227  4d   -449.6187  4f   -169.0606
       5p   -100.5855
  40-  1s -90900.0415  2s -16391.3294  2p -14033.8841  3s  -3980.5051  3p  -3305.2731
       3d  -2630.3207  4s   -926.4885  4p   -703.8686  4d   -449.5647  4f   -169.0065
       5p   -100.5320
```

A level's depth is the highest filled level less its own energy:

| Site | Shell | Depth in r²SCAN (eV) | Depth in LAK (eV) |
| --- | --- | --- | --- |
| F1 | 1s | 666.707 | 667.644 |
| F2 | 1s | 667.096 | 668.009 |
| F3 | 1s | 666.862 | 667.794 |
| F4 | 1s | 667.083 | 668.016 |
| F5 | 1s | 667.406 | 668.351 |
| F6 | 1s | 666.779 | 667.711 |
| F7 | 1s | 667.339 | 668.282 |
| F8 | 1s | 667.118 | 668.033 |
| F9 | 1s | 666.807 | 667.695 |
| F10 | 1s | 667.090 | 668.018 |
| F11 | 1s | 667.299 | 668.248 |
| F12 | 1s | 667.396 | 668.353 |
| F13 | 1s | 666.507 | 667.433 |
| F14 | 1s | 667.356 | 668.285 |
| F15 | 1s | 666.916 | 667.822 |
| F16 | 1s | 666.869 | 667.816 |
| F17 | 1s | 666.856 | 667.793 |
| F18 | 1s | 667.338 | 668.251 |
| F19 | 1s | 667.321 | 668.240 |
| F20 | 1s | 667.487 | 668.422 |
| F21 | 1s | 667.638 | 668.591 |
| F22 | 1s | 666.824 | 667.752 |
| F23 | 1s | 665.870 | 666.825 |
| F24 | 1s | 667.344 | 668.293 |
| F25 | 1s | 667.320 | 668.240 |
| F26 | 1s | 667.343 | 668.262 |
| F27 | 1s | 666.645 | 667.573 |
| F28 | 1s | 666.885 | 667.792 |
| F29 | 1s | 666.869 | 667.783 |
| F30 | 1s | 666.628 | 667.555 |
| F31 | 1s | 667.326 | 668.227 |
| F32 | 1s | 667.071 | 668.029 |
| Ge1 | 3d | 28.779 | 30.852 |
| Ge2 | 3d | 29.200 | 31.287 |
| Sb1 | 3d | 528.021 | 533.668 |
| Sb2 | 3d | 527.963 | 533.609 |
| Sb3 | 3d | 528.131 | 533.780 |
| Bi1 | 4f | 162.274 | 166.897 |
| Bi2 | 4f | 162.325 | 166.974 |
| Bi3 | 4f | 162.265 | 166.919 |

Its holes are made in a supercell of 80 atoms, in which a hole's images lie at least 9.4 Å away. The electron leaves the cell, whose charge a uniform background cancels.

The charge's images are screened by the electrons' permittivity, which r²SCAN gives, for independent particles and at zero frequency, as:

```
  frequency dependent      REAL DIELECTRIC FUNCTION (independent particle, no local field effects) density-density
     E(ev)        X           Y           Z
  ------------------------------------------------
    0.000000    2.376824    2.375291    2.414111
```

Only the diagonal is shown and used.

With it, Ewald's sum for a point charge in this supercell gives 0.778 eV, which the images have taken off the hole's energy and is added back.

A hole in F6's 1s shell, on a 2×2×2 mesh. The settings with the hole are below, and then the last cycles without it and with it.

```
ENCUT = 450
LREAL = Auto
NBANDS = 274
ISMEAR = 0
SIGMA = 0.03
METAGGA = R2SCAN
ICORELEVEL = 2
CLNT = 1
CLN = 1
CLL = 0
CLZ = 1
NELECT = 524.0

       N       E                     dE             d eps       ncg     rms          rms(c)
DAV:   7    -0.962205131494E+03   -0.97756E-04   -0.27529E-04  3465   0.521E-02    0.357E-02
DAV:   8    -0.962205092282E+03    0.39212E-04   -0.51634E-05  2640   0.429E-02
   1 F= -.96220509E+03 E0= -.96220509E+03  d E =-.359826E-20
the core state eigenenergies are
   1-  1s   -668.9885

       N       E                     dE             d eps       ncg     rms          rms(c)
DAV:  13    -0.113879586715E+04    0.52732E-04   -0.25805E-03  5040   0.178E-01    0.116E-01
DAV:  14    -0.113879579845E+04    0.68698E-04   -0.33630E-04  4785   0.889E-02
   1 F= -.11387958E+04 E0= -.11387958E+04  d E =-.654365E-24
```

VASP's list of core levels for the supercell without the hole has it at -668.9885 eV. So the hole adds (-1138.796) − (-962.205) + (-668.989) + 0.778 = -844.801 eV to the level's depth.

A hole in F13's 1s shell, on a 2×2×2 mesh. The settings with the hole are below, and then the last cycles without it and with it.

```
ENCUT = 450
LREAL = Auto
NBANDS = 274
ISMEAR = 0
SIGMA = 0.03
METAGGA = R2SCAN
ICORELEVEL = 2
CLNT = 1
CLN = 1
CLL = 0
CLZ = 1
NELECT = 524.0

       N       E                     dE             d eps       ncg     rms          rms(c)
DAV:   7    -0.962239971930E+03   -0.12930E-03   -0.28187E-04  3510   0.480E-02    0.379E-02
DAV:   8    -0.962239933179E+03    0.38751E-04   -0.52405E-05  2640   0.403E-02
   1 F= -.96223993E+03 E0= -.96223993E+03  d E =-.264128E-19
the core state eigenenergies are
   1-  1s   -668.7133

       N       E                     dE             d eps       ncg     rms          rms(c)
DAV:  17    -0.113908541534E+04   -0.15360E-03   -0.86868E-05  3240   0.785E-02    0.248E-02
DAV:  18    -0.113908546080E+04   -0.45465E-04   -0.11044E-04  2655   0.397E-02
   1 F= -.11390855E+04 E0= -.11390855E+04  d E =-.942102E-22
```

VASP's list of core levels for the supercell without the hole has it at -668.7133 eV. So the hole adds (-1139.085) − (-962.240) + (-668.713) + 0.778 = -844.781 eV to the level's depth.

A hole in F17's 1s shell, on a 2×2×2 mesh. The settings with the hole are below, and then the last cycles without it and with it.

```
ENCUT = 450
LREAL = Auto
NBANDS = 274
ISMEAR = 0
SIGMA = 0.03
METAGGA = R2SCAN
ICORELEVEL = 2
CLNT = 1
CLN = 1
CLL = 0
CLZ = 1
NELECT = 524.0

       N       E                     dE             d eps       ncg     rms          rms(c)
DAV:   7    -0.962223225329E+03   -0.10143E-03   -0.27529E-04  3465   0.479E-02    0.362E-02
DAV:   8    -0.962223188624E+03    0.36705E-04   -0.53144E-05  2655   0.406E-02
   1 F= -.96222319E+03 E0= -.96222319E+03  d E =-.180038E-19
the core state eigenenergies are
   1-  1s   -669.0739

       N       E                     dE             d eps       ncg     rms          rms(c)
DAV:  14    -0.113876201983E+04   -0.10362E-03   -0.50755E-04  4965   0.108E-01    0.662E-02
DAV:  15    -0.113876203996E+04   -0.20129E-04   -0.34901E-04  4620   0.114E-01
   1 F= -.11387620E+04 E0= -.11387620E+04  d E =-.755683E-26
```

VASP's list of core levels for the supercell without the hole has it at -669.0739 eV. So the hole adds (-1138.762) − (-962.223) + (-669.074) + 0.778 = -844.835 eV to the level's depth.

A hole in F21's 1s shell, on a 2×2×2 mesh. The settings with the hole are below, and then the last cycles without it and with it.

```
ENCUT = 450
LREAL = Auto
NBANDS = 274
ISMEAR = 0
SIGMA = 0.03
METAGGA = R2SCAN
ICORELEVEL = 2
CLNT = 1
CLN = 1
CLL = 0
CLZ = 1
NELECT = 524.0

       N       E                     dE             d eps       ncg     rms          rms(c)
DAV:   7    -0.962201224748E+03   -0.10212E-03   -0.27998E-04  3405   0.467E-02    0.373E-02
DAV:   8    -0.962201183053E+03    0.41695E-04   -0.54231E-05  2670   0.398E-02
   1 F= -.96220118E+03 E0= -.96220118E+03  d E =-.173755E-19
the core state eigenenergies are
   1-  1s   -669.8519

       N       E                     dE             d eps       ncg     rms          rms(c)
DAV:  16    -0.113806097596E+04    0.91619E-04   -0.62400E-04  4860   0.114E-01    0.342E-02
DAV:  17    -0.113806098090E+04   -0.49386E-05   -0.18288E-04  3030   0.441E-02
   1 F= -.11380610E+04 E0= -.11380610E+04  d E =-.199469E-11
```

VASP's list of core levels for the supercell without the hole has it at -669.8519 eV. So the hole adds (-1138.061) − (-962.201) + (-669.852) + 0.778 = -844.934 eV to the level's depth.

A hole in F23's 1s shell, on a 2×2×2 mesh. The settings with the hole are below, and then the last cycles without it and with it.

```
ENCUT = 450
LREAL = Auto
NBANDS = 274
ISMEAR = 0
SIGMA = 0.03
METAGGA = R2SCAN
ICORELEVEL = 2
CLNT = 1
CLN = 1
CLL = 0
CLZ = 1
NELECT = 524.0

       N       E                     dE             d eps       ncg     rms          rms(c)
DAV:   7    -0.962234043935E+03   -0.10458E-03   -0.26266E-04  3375   0.455E-02    0.359E-02
DAV:   8    -0.962233988854E+03    0.55082E-04   -0.49081E-05  2640   0.387E-02
   1 F= -.96223399E+03 E0= -.96223399E+03  d E =-.552629E-19
the core state eigenenergies are
   1-  1s   -668.0774

       N       E                     dE             d eps       ncg     rms          rms(c)
DAV:  13    -0.113947954443E+04    0.35307E-03   -0.28217E-03  5130   0.191E-01    0.137E-01
DAV:  14    -0.113947951604E+04    0.28387E-04   -0.56725E-04  4950   0.774E-02
   1 F= -.11394795E+04 E0= -.11394795E+04  d E =-.155896E-21
```

VASP's list of core levels for the supercell without the hole has it at -668.0774 eV. So the hole adds (-1139.480) − (-962.234) + (-668.077) + 0.778 = -844.545 eV to the level's depth.

A hole in F28's 1s shell, on a 2×2×2 mesh. The settings with the hole are below, and then the last cycles without it and with it.

```
ENCUT = 450
LREAL = Auto
NBANDS = 274
ISMEAR = 0
SIGMA = 0.03
METAGGA = R2SCAN
ICORELEVEL = 2
CLNT = 1
CLN = 1
CLL = 0
CLZ = 1
NELECT = 524.0

       N       E                     dE             d eps       ncg     rms          rms(c)
DAV:   6    -0.962193795675E+03    0.13497E-03   -0.17377E-03  5040   0.110E-01    0.914E-02
DAV:   7    -0.962193872151E+03   -0.76476E-04   -0.28013E-04  3510   0.463E-02
   1 F= -.96219387E+03 E0= -.96219387E+03  d E =-.572142E-19
the core state eigenenergies are
   1-  1s   -669.0917

       N       E                     dE             d eps       ncg     rms          rms(c)
DAV:  16    -0.113916386527E+04   -0.25446E-04   -0.83050E-04  4875   0.804E-02    0.737E-02
DAV:  17    -0.113916383551E+04    0.29753E-04   -0.17210E-04  3075   0.595E-02
   1 F= -.11391638E+04 E0= -.11391638E+04  d E =-.139173E-25
```

VASP's list of core levels for the supercell without the hole has it at -669.0917 eV. So the hole adds (-1139.164) − (-962.194) + (-669.092) + 0.778 = -845.284 eV to the level's depth.

A hole in F31's 1s shell, on a 2×2×2 mesh. The settings with the hole are below, and then the last cycles without it and with it.

```
ENCUT = 450
LREAL = Auto
NBANDS = 274
ISMEAR = 0
SIGMA = 0.03
METAGGA = R2SCAN
ICORELEVEL = 2
CLNT = 1
CLN = 1
CLL = 0
CLZ = 1
NELECT = 524.0

       N       E                     dE             d eps       ncg     rms          rms(c)
DAV:   7    -0.962213095511E+03   -0.89571E-04   -0.28919E-04  3465   0.479E-02    0.365E-02
DAV:   8    -0.962213038807E+03    0.56704E-04   -0.56311E-05  2670   0.405E-02
   1 F= -.96221304E+03 E0= -.96221304E+03  d E =-.519227E-19
the core state eigenenergies are
   1-  1s   -669.5463

       N       E                     dE             d eps       ncg     rms          rms(c)
DAV:  16    -0.113842017104E+04   -0.89886E-04   -0.75694E-04  4620   0.856E-02    0.447E-02
DAV:  17    -0.113842016133E+04    0.97132E-05   -0.12259E-04  3345   0.406E-02
   1 F= -.11384202E+04 E0= -.11384202E+04  d E =-.631761E-26
```

VASP's list of core levels for the supercell without the hole has it at -669.5463 eV. So the hole adds (-1138.420) − (-962.213) + (-669.546) + 0.778 = -844.975 eV to the level's depth.

A hole in F32's 1s shell, on a 2×2×2 mesh. The settings with the hole are below, and then the last cycles without it and with it.

```
ENCUT = 450
LREAL = Auto
NBANDS = 274
ISMEAR = 0
SIGMA = 0.03
METAGGA = R2SCAN
ICORELEVEL = 2
CLNT = 1
CLN = 1
CLL = 0
CLZ = 1
NELECT = 524.0

       N       E                     dE             d eps       ncg     rms          rms(c)
DAV:   6    -0.962213185565E+03    0.57982E-04   -0.16881E-03  5040   0.110E-01    0.928E-02
DAV:   7    -0.962213252567E+03   -0.67002E-04   -0.27675E-04  3420   0.464E-02
   1 F= -.96221325E+03 E0= -.96221325E+03  d E =-.804864E-19
the core state eigenenergies are
   1-  1s   -669.2947

       N       E                     dE             d eps       ncg     rms          rms(c)
DAV:  15    -0.113854532476E+04    0.85123E-04   -0.84650E-04  4770   0.136E-01    0.411E-02
DAV:  16    -0.113854528556E+04    0.39195E-04   -0.37891E-04  4350   0.869E-02
   1 F= -.11385453E+04 E0= -.11385453E+04  d E =-.205753E-28
```

VASP's list of core levels for the supercell without the hole has it at -669.2947 eV. So the hole adds (-1138.545) − (-962.213) + (-669.295) + 0.778 = -844.849 eV to the level's depth.

A hole in Ge1's 3d shell, on a 2×2×2 mesh. The settings with the hole are below, and then the last cycles without it and with it.

```
ENCUT = 450
LREAL = Auto
NBANDS = 274
ISMEAR = 0
SIGMA = 0.03
METAGGA = R2SCAN
ICORELEVEL = 2
CLNT = 2
CLN = 3
CLL = 2
CLZ = 1
NELECT = 524.0

       N       E                     dE             d eps       ncg     rms          rms(c)
DAV:   8    -0.962238082866E+03    0.85218E-04   -0.12432E-04  2710   0.511E-02    0.219E-02
DAV:   9    -0.962238113530E+03   -0.30664E-04   -0.26870E-04  3456   0.506E-02
   1 F= -.96223811E+03 E0= -.96223811E+03  d E =-.508293E-17
the core state eigenenergies are
  65-  1s -11023.6218  2s  -1388.7866  2p  -1217.0551  3s   -172.8636  3p   -119.2122
       3d    -30.7594

       N       E                     dE             d eps       ncg     rms          rms(c)
DAV:  15    -0.974132528981E+03    0.10843E-03   -0.15516E-03  4288   0.124E-01    0.374E-02
DAV:  16    -0.974132451687E+03    0.77294E-04   -0.20717E-04  2984   0.115E-01
   1 F= -.97413245E+03 E0= -.97413245E+03  d E =-.416244E-24
```

VASP's list of core levels for the supercell without the hole has it at -30.7594 eV. So the hole adds (-974.132) − (-962.238) + (-30.759) + 0.778 = -41.876 eV to the level's depth.

A hole in Ge2's 3d shell, on a 2×2×2 mesh. The settings with the hole are below, and then the last cycles without it and with it.

```
ENCUT = 450
LREAL = Auto
NBANDS = 274
ISMEAR = 0
SIGMA = 0.03
METAGGA = R2SCAN
ICORELEVEL = 2
CLNT = 2
CLN = 3
CLL = 2
CLZ = 1
NELECT = 524.0

       N       E                     dE             d eps       ncg     rms          rms(c)
DAV:   8    -0.962237440748E+03    0.89310E-04   -0.13577E-04  2816   0.528E-02    0.228E-02
DAV:   9    -0.962237472702E+03   -0.31954E-04   -0.28910E-04  3616   0.521E-02
   1 F= -.96223747E+03 E0= -.96223747E+03  d E =-.383076E-26
the core state eigenenergies are
  65-  1s -11024.1294  2s  -1389.2798  2p  -1217.5510  3s   -173.3027  3p   -119.6489
       3d    -31.1871

       N       E                     dE             d eps       ncg     rms          rms(c)
DAV:  16    -0.973730073919E+03   -0.91535E-04   -0.10935E-03  4640   0.946E-02    0.544E-02
DAV:  17    -0.973730114892E+03   -0.40974E-04   -0.63262E-04  4288   0.966E-02
   1 F= -.97373011E+03 E0= -.97373011E+03  d E =-.151324E-19
```

VASP's list of core levels for the supercell without the hole has it at -31.1871 eV. So the hole adds (-973.730) − (-962.237) + (-31.187) + 0.778 = -41.902 eV to the level's depth.

A hole in Sb2's 3d shell, on a 2×2×2 mesh. The settings with the hole are below, and then the last cycles without it and with it.

```
ENCUT = 450
LREAL = Auto
NBANDS = 279
ISMEAR = 0
SIGMA = 0.03
NELECT = 534.0
METAGGA = R2SCAN
ICORELEVEL = 2
CLNT = 3
CLN = 3
CLL = 2
CLZ = 1

       N       E                     dE             d eps       ncg     rms          rms(c)
DAV:   6    -0.961994605857E+03    0.50001E-03   -0.30931E-03  6824   0.217E-01    0.124E-01
DAV:   7    -0.961994548492E+03    0.57365E-04   -0.37437E-04  3829   0.812E-02
   1 F= -.96199455E+03 E0= -.96199455E+03  d E =-.355805E-28
the core state eigenenergies are
  69-  1s -30415.3985  2s  -4650.6626  2p  -4180.9844  3s   -919.6752  3p   -765.3635
       3d   -529.9957  4s   -152.9043  4p   -105.1607

       N       E                     dE             d eps       ncg     rms          rms(c)
DAV:  17    -0.123811375085E+04    0.16095E-03   -0.14156E-03  6721   0.250E-01    0.591E-02
DAV:  18    -0.123811382176E+04   -0.70911E-04   -0.57251E-04  4306   0.689E-02
   1 F= -.12381138E+04 E0= -.12381138E+04  d E =-.146955E-33
```

VASP's list of core levels for the supercell without the hole has it at -529.9957 eV. So the hole adds (-1238.114) − (-961.995) + (-529.996) + 0.778 = -805.337 eV to the level's depth.

A hole in Sb3's 3d shell, on a 2×2×2 mesh. The settings with the hole are below, and then the last cycles without it and with it.

```
ENCUT = 450
LREAL = Auto
NBANDS = 279
ISMEAR = 0
SIGMA = 0.03
NELECT = 534.0
METAGGA = R2SCAN
ICORELEVEL = 2
CLNT = 3
CLN = 3
CLL = 2
CLZ = 1

       N       E                     dE             d eps       ncg     rms          rms(c)
DAV:   6    -0.961999545698E+03    0.60830E-03   -0.36462E-03  6824   0.244E-01    0.117E-01
DAV:   7    -0.961999518950E+03    0.26747E-04   -0.43994E-04  4175   0.825E-02
   1 F= -.96199952E+03 E0= -.96199952E+03  d E =-.578449E-20
the core state eigenenergies are
  69-  1s -30415.5679  2s  -4650.8304  2p  -4181.1524  3s   -919.8397  3p   -765.5280
       3d   -530.1605  4s   -153.0629  4p   -105.3185

       N       E                     dE             d eps       ncg     rms          rms(c)
DAV:  16    -0.123795644888E+04    0.44788E-04   -0.31978E-03  6332   0.190E-01    0.941E-02
DAV:  17    -0.123795639974E+04    0.49138E-04   -0.29762E-04  3340   0.629E-02
   1 F= -.12379564E+04 E0= -.12379564E+04  d E =-.447971E-20
```

VASP's list of core levels for the supercell without the hole has it at -530.1605 eV. So the hole adds (-1237.956) − (-962.000) + (-530.160) + 0.778 = -805.339 eV to the level's depth.

A hole in Bi1's 4f shell, on a 2×2×2 mesh. The settings with the hole are below, and then the last cycles without it and with it.

```
ENCUT = 450
LREAL = Auto
NBANDS = 280
ISMEAR = 0
SIGMA = 0.03
NELECT = 536.0
METAGGA = R2SCAN
ICORELEVEL = 2
CLNT = 4
CLN = 4
CLL = 3
CLZ = 1

       N       E                     dE             d eps       ncg     rms          rms(c)
DAV:   7    -0.962045290101E+03    0.14600E-03   -0.35508E-04  3464   0.505E-02    0.459E-02
DAV:   8    -0.962045271038E+03    0.19063E-04   -0.18353E-04  3184   0.623E-02
   1 F= -.96204527E+03 E0= -.96204527E+03  d E =-.767579-104
the core state eigenenergies are
  75-  1s -90864.7378  2s -16368.2605  2p -14008.4428  3s  -3969.8769  3p  -3294.0095
       3d  -2617.6752  4s   -921.3552  4p   -698.8013  4d   -444.3701  4f   -164.2705
       5p    -98.6784

       N       E                     dE             d eps       ncg     rms          rms(c)
DAV:  17    -0.125550798399E+04    0.33734E-03   -0.16019E-03  5160   0.188E-01    0.366E-02
DAV:  18    -0.125550798491E+04   -0.92574E-06   -0.54089E-04  4600   0.590E-02
   1 F= -.12555080E+04 E0= -.12555080E+04  d E =-.954311E-15
```

VASP's list of core levels for the supercell without the hole has it at -164.2705 eV. So the hole adds (-1255.508) − (-962.045) + (-164.270) + 0.778 = -456.955 eV to the level's depth.

A hole in Bi2's 4f shell, on a 2×2×2 mesh. The settings with the hole are below, and then the last cycles without it and with it.

```
ENCUT = 450
LREAL = Auto
NBANDS = 280
ISMEAR = 0
SIGMA = 0.03
NELECT = 536.0
METAGGA = R2SCAN
ICORELEVEL = 2
CLNT = 4
CLN = 4
CLL = 3
CLZ = 1

       N       E                     dE             d eps       ncg     rms          rms(c)
DAV:   7    -0.962019696421E+03    0.12752E-03   -0.56882E-04  4168   0.703E-02    0.372E-02
DAV:   8    -0.962019670312E+03    0.26108E-04   -0.95570E-05  2624   0.506E-02
   1 F= -.96201967E+03 E0= -.96201967E+03  d E =-.777444E-88
the core state eigenenergies are
  75-  1s -90864.7927  2s -16368.3157  2p -14008.4981  3s  -3969.9315  3p  -3294.0641
       3d  -2617.7297  4s   -921.4095  4p   -698.8557  4d   -444.4245  4f   -164.3249
       5p    -98.7350

       N       E                     dE             d eps       ncg     rms          rms(c)
DAV:  16    -0.125542971908E+04    0.18749E-04   -0.12308E-03  5080   0.111E-01    0.408E-02
DAV:  17    -0.125542976800E+04   -0.48916E-04   -0.68985E-04  5352   0.990E-02
   1 F= -.12554298E+04 E0= -.12554298E+04  d E =-.165931E-24
```

VASP's list of core levels for the supercell without the hole has it at -164.3249 eV. So the hole adds (-1255.430) − (-962.020) + (-164.325) + 0.778 = -456.957 eV to the level's depth.

| Site | Depth (eV) | Hole taken from | What it adds (eV) | Sum (eV) |
| --- | --- | --- | --- | --- |
| F1 | 666.707 | F13 | -844.781 | -178.074 |
| F2 | 667.096 | F31 | -844.975 | -177.880 |
| F3 | 666.862 | F32 | -844.849 | -177.987 |
| F4 | 667.083 | F31 | -844.975 | -177.893 |
| F5 | 667.406 | F21 | -844.934 | -177.528 |
| F6 | 666.779 | F6 | -844.801 | -178.022 |
| F7 | 667.339 | F21 | -844.934 | -177.595 |
| F8 | 667.118 | F31 | -844.975 | -177.858 |
| F9 | 666.807 | F28 | -845.284 | -178.477 |
| F10 | 667.090 | F31 | -844.975 | -177.885 |
| F11 | 667.299 | F21 | -844.934 | -177.634 |
| F12 | 667.396 | F21 | -844.934 | -177.538 |
| F13 | 666.507 | F13 | -844.781 | -178.274 |
| F14 | 667.356 | F21 | -844.934 | -177.578 |
| F15 | 666.916 | F6 | -844.801 | -177.885 |
| F16 | 666.869 | F6 | -844.801 | -177.933 |
| F17 | 666.856 | F17 | -844.835 | -177.979 |
| F18 | 667.338 | F21 | -844.934 | -177.596 |
| F19 | 667.321 | F21 | -844.934 | -177.613 |
| F20 | 667.487 | F21 | -844.934 | -177.447 |
| F21 | 667.638 | F21 | -844.934 | -177.295 |
| F22 | 666.824 | F32 | -844.849 | -178.025 |
| F23 | 665.870 | F23 | -844.545 | -178.675 |
| F24 | 667.344 | F32 | -844.849 | -177.504 |
| F25 | 667.320 | F31 | -844.975 | -177.656 |
| F26 | 667.343 | F21 | -844.934 | -177.591 |
| F27 | 666.645 | F13 | -844.781 | -178.136 |
| F28 | 666.885 | F28 | -845.284 | -178.398 |
| F29 | 666.869 | F6 | -844.801 | -177.933 |
| F30 | 666.628 | F13 | -844.781 | -178.153 |
| F31 | 667.326 | F31 | -844.975 | -177.650 |
| F32 | 667.071 | F32 | -844.849 | -177.777 |
| Ge1 | 28.779 | Ge1 | -41.876 | -13.097 |
| Ge2 | 29.200 | Ge2 | -41.902 | -12.702 |
| Sb1 | 528.021 | Sb2 | -805.337 | -277.316 |
| Sb2 | 527.963 | Sb2 | -805.337 | -277.374 |
| Sb3 | 528.131 | Sb3 | -805.339 | -277.208 |
| Bi1 | 162.274 | Bi1 | -456.955 | -294.681 |
| Bi2 | 162.325 | Bi2 | -456.957 | -294.632 |
| Bi3 | 162.265 | Bi2 | -456.957 | -294.692 |

### GeBiF7, a competing phase

Within 0.02 Å its space group is P21, and its cell of 18 atoms has these vectors in Å, which fix x, y and z: a₁ = (0.0000, -5.2909, 0.0000); a₂ = (-5.9002, 0.0000, -0.0004); a₃ = (1.3911, 0.0000, -7.8953). Each atom's number in VASP's tables for this cell (a supercell has its own), its site and its fractional coordinates are:

(This output is printed above, under “Field gradients at the nuclei of Ge2Bi3Sb3F32, polymorph F2”.)

(This table is printed above, under “Field gradients at the nuclei of Ge2Bi3Sb3F32, polymorph F2”.)

The ground state in r²SCAN, on a 5×4×3 mesh, where the highest filled level is at -1.0911 and the lowest empty one at 4.2852 eV. Its core levels, by atom, are:

```
       N       E                     dE             d eps       ncg     rms          rms(c)
DAV:   8    -0.235403858440E+03    0.15291E-05   -0.42732E-06  2700   0.292E-02
   1 F= -.23540386E+03 E0= -.23540386E+03  d E =-.397477E-16

the core state eigenenergies are
   1-  1s   -668.1856
   2-  1s   -668.1856
   3-  1s   -668.6438
   4-  1s   -668.6438
   5-  1s   -668.3075
   6-  1s   -668.3075
   7-  1s   -668.4074
   8-  1s   -668.4074
   9-  1s   -668.7084
  10-  1s   -668.7084
  11-  1s   -668.5431
  12-  1s   -668.5431
  13-  1s   -668.6428
  14-  1s   -668.6428
  15-  1s -11023.5713  2s  -1388.7149  2p  -1216.9861  3s   -172.7592  3p   -119.1057
       3d    -30.6433
  16-  1s -11023.5713  2s  -1388.7149  2p  -1216.9861  3s   -172.7592  3p   -119.1057
       3d    -30.6433
  17-  1s -90863.9749  2s -16367.4969  2p -14007.6794  3s  -3969.1117  3p  -3293.2443
       3d  -2616.9100  4s   -920.5883  4p   -698.0343  4d   -443.6030  4f   -163.5035
       5p    -97.9165
  18-  1s -90863.9749  2s -16367.4969  2p -14007.6794  3s  -3969.1117  3p  -3293.2443
       3d  -2616.9100  4s   -920.5883  4p   -698.0343  4d   -443.6030  4f   -163.5035
       5p    -97.9165
```

The ground state in LAK, on a 5×4×3 mesh, where the highest filled level is at -1.0366 and the lowest empty one at 4.5925 eV. Its core levels, by atom, are:

```
       N       E                     dE             d eps       ncg     rms          rms(c)
DAV:  34     0.640709946335E+02   -0.46841E-05   -0.65583E-07  2268   0.102E-02
   1 F= 0.64070995E+02 E0= 0.64070995E+02  d E =-.811211E-28

the core state eigenenergies are
   1-  1s   -669.0251
   2-  1s   -669.0251
   3-  1s   -669.5171
   4-  1s   -669.5171
   5-  1s   -669.1935
   6-  1s   -669.1935
   7-  1s   -669.2926
   8-  1s   -669.2926
   9-  1s   -669.5813
  10-  1s   -669.5813
  11-  1s   -669.4224
  12-  1s   -669.4224
  13-  1s   -669.5214
  14-  1s   -669.5214
  15-  1s -11036.7657  2s  -1395.3779  2p  -1224.4010  3s   -176.0508  3p   -122.0529
       3d    -32.6634
  16-  1s -11036.7657  2s  -1395.3779  2p  -1224.4010  3s   -176.0508  3p   -122.0529
       3d    -32.6634
  17-  1s -90899.1024  2s -16390.3911  2p -14032.9457  3s  -3979.5699  3p  -3304.3379
       3d  -2629.3851  4s   -925.5576  4p   -702.9382  4d   -448.6346  4f   -168.0769
       5p    -99.6131
  18-  1s -90899.1024  2s -16390.3911  2p -14032.9457  3s  -3979.5699  3p  -3304.3379
       3d  -2629.3851  4s   -925.5576  4p   -702.9382  4d   -448.6346  4f   -168.0769
       5p    -99.6131
```

A level's depth is the highest filled level less its own energy:

| Site | Shell | Depth in r²SCAN (eV) | Depth in LAK (eV) |
| --- | --- | --- | --- |
| F1 | 1s | 667.095 | 667.988 |
| F2 | 1s | 667.553 | 668.481 |
| F3 | 1s | 667.216 | 668.157 |
| F4 | 1s | 667.316 | 668.256 |
| F5 | 1s | 667.617 | 668.545 |
| F6 | 1s | 667.452 | 668.386 |
| F7 | 1s | 667.552 | 668.485 |
| Ge1 | 3d | 29.552 | 31.627 |
| Bi1 | 4f | 162.412 | 167.040 |

Its holes are made in a supercell of 72 atoms, in which a hole's images lie at least 10.5 Å away. The electron leaves the cell, whose charge a uniform background cancels.

The charge's images are screened by the electrons' permittivity, which r²SCAN gives, for independent particles and at zero frequency, as:

```
  frequency dependent      REAL DIELECTRIC FUNCTION (independent particle, no local field effects) density-density
     E(ev)        X           Y           Z
  ------------------------------------------------
    0.000000    2.565210    2.537316    2.593163
```

Only the diagonal is shown and used.

With it, Ewald's sum for a point charge in this supercell gives 0.809 eV, which the images have taken off the hole's energy and is added back.

A hole in F1's 1s shell, on a 2×2×2 mesh. The settings with the hole are below, and then the last cycles without it and with it.

```
ENCUT = 450
LREAL = Auto
NBANDS = 243
ISMEAR = 0
SIGMA = 0.03
METAGGA = R2SCAN
ICORELEVEL = 2
CLNT = 1
CLN = 1
CLL = 0
CLZ = 1
NELECT = 464.0

       N       E                     dE             d eps       ncg     rms          rms(c)
DAV:   7    -0.942231214634E+03    0.96364E-04   -0.29694E-04  3600   0.597E-02    0.206E-02
DAV:   8    -0.942231169074E+03    0.45559E-04   -0.36867E-05  2400   0.274E-02
   1 F= -.94223117E+03 E0= -.94223117E+03  d E =-.207677E-25
the core state eigenenergies are
   1-  1s   -668.3556

       N       E                     dE             d eps       ncg     rms          rms(c)
DAV:  12    -0.112005086808E+04    0.43541E-03   -0.40791E-03  4635   0.266E-01    0.994E-02
DAV:  13    -0.112005090102E+04   -0.32937E-04   -0.64045E-04  4125   0.854E-02
   1 F= -.11200509E+04 E0= -.11200509E+04  d E =-.391942E-24
```

VASP's list of core levels for the supercell without the hole has it at -668.3556 eV. So the hole adds (-1120.051) − (-942.231) + (-668.356) + 0.809 = -845.367 eV to the level's depth.

A hole in F5's 1s shell, on a 2×2×2 mesh. The settings with the hole are below, and then the last cycles without it and with it.

```
ENCUT = 450
LREAL = Auto
NBANDS = 243
ISMEAR = 0
SIGMA = 0.03
METAGGA = R2SCAN
ICORELEVEL = 2
CLNT = 1
CLN = 1
CLL = 0
CLZ = 1
NELECT = 464.0

       N       E                     dE             d eps       ncg     rms          rms(c)
DAV:   7    -0.942243877446E+03    0.77118E-04   -0.29515E-04  3435   0.607E-02    0.206E-02
DAV:   8    -0.942243839439E+03    0.38007E-04   -0.40567E-05  2400   0.281E-02
   1 F= -.94224384E+03 E0= -.94224384E+03  d E =-.406899E-24
the core state eigenenergies are
   1-  1s   -668.8766

       N       E                     dE             d eps       ncg     rms          rms(c)
DAV:  12    -0.111914266863E+04   -0.12500E-05   -0.19243E-03  4680   0.196E-01    0.400E-02
DAV:  13    -0.111914270964E+04   -0.41012E-04   -0.44803E-04  4455   0.751E-02
   1 F= -.11191427E+04 E0= -.11191427E+04  d E =-.187893E-27
```

VASP's list of core levels for the supercell without the hole has it at -668.8766 eV. So the hole adds (-1119.143) − (-942.244) + (-668.877) + 0.809 = -844.967 eV to the level's depth.

A hole in F6's 1s shell, on a 2×2×2 mesh. The settings with the hole are below, and then the last cycles without it and with it.

```
ENCUT = 450
LREAL = Auto
NBANDS = 243
ISMEAR = 0
SIGMA = 0.03
METAGGA = R2SCAN
ICORELEVEL = 2
CLNT = 1
CLN = 1
CLL = 0
CLZ = 1
NELECT = 464.0

       N       E                     dE             d eps       ncg     rms          rms(c)
DAV:   6    -0.942243788587E+03    0.12897E-03   -0.12513E-03  4560   0.872E-02    0.511E-02
DAV:   7    -0.942243722251E+03    0.66336E-04   -0.36700E-04  4125   0.720E-02
   1 F= -.94224372E+03 E0= -.94224372E+03  d E =-.334419E-27
the core state eigenenergies are
   1-  1s   -668.7221

       N       E                     dE             d eps       ncg     rms          rms(c)
DAV:  13    -0.111920757111E+04   -0.12698E-03   -0.86037E-04  4695   0.113E-01    0.502E-02
DAV:  14    -0.111920758642E+04   -0.15308E-04   -0.13968E-04  2970   0.510E-02
   1 F= -.11192076E+04 E0= -.11192076E+04  d E =-.332443E-17
```

VASP's list of core levels for the supercell without the hole has it at -668.7221 eV. So the hole adds (-1119.208) − (-942.244) + (-668.722) + 0.809 = -844.877 eV to the level's depth.

A hole in Ge1's 3d shell, on a 2×2×2 mesh. The settings with the hole are below, and then the last cycles without it and with it.

```
ENCUT = 450
LREAL = Auto
NBANDS = 243
ISMEAR = 0
SIGMA = 0.03
METAGGA = R2SCAN
ICORELEVEL = 2
CLNT = 2
CLN = 3
CLL = 2
CLZ = 1
NELECT = 464.0

       N       E                     dE             d eps       ncg     rms          rms(c)
DAV:   8    -0.942276606912E+03    0.93365E-04   -0.15197E-04  2440   0.474E-02    0.357E-02
DAV:   9    -0.942276625626E+03   -0.18714E-04   -0.15664E-04  2600   0.387E-02
   1 F= -.94227663E+03 E0= -.94227663E+03  d E =-.373742E-12
the core state eigenenergies are
  57-  1s -11023.4933  2s  -1388.6397  2p  -1216.9105  3s   -172.6898  3p   -119.0367
       3d    -30.5758

       N       E                     dE             d eps       ncg     rms          rms(c)
DAV:  15    -0.954514563361E+03    0.22675E-03   -0.11187E-03  4125   0.113E-01    0.550E-02
DAV:  16    -0.954514585346E+03   -0.21985E-04   -0.64834E-05  2224   0.274E-02
   1 F= -.95451459E+03 E0= -.95451459E+03  d E =-.331761E-23
```

VASP's list of core levels for the supercell without the hole has it at -30.5758 eV. So the hole adds (-954.515) − (-942.277) + (-30.576) + 0.809 = -42.005 eV to the level's depth.

A hole in Bi1's 4f shell, on a 2×2×2 mesh. The settings with the hole are below, and then the last cycles without it and with it.

```
ENCUT = 450
LREAL = Auto
NBANDS = 249
ISMEAR = 0
SIGMA = 0.03
NELECT = 476.0
METAGGA = R2SCAN
ICORELEVEL = 2
CLNT = 3
CLN = 4
CLL = 3
CLZ = 1

       N       E                     dE             d eps       ncg     rms          rms(c)
DAV:   7    -0.942056079996E+03    0.59321E-03   -0.18584E-03  5432   0.163E-01    0.731E-02
DAV:   8    -0.942056017186E+03    0.62809E-04   -0.29177E-04  3336   0.546E-02
   1 F= -.94205602E+03 E0= -.94205602E+03  d E =-.751494E-94
the core state eigenenergies are
  65-  1s -90863.9076  2s -16367.4330  2p -14007.6152  3s  -3969.0519  3p  -3293.1846
       3d  -2616.8499  4s   -920.5349  4p   -697.9816  4d   -443.5509  4f   -163.4518
       5p    -97.8731

       N       E                     dE             d eps       ncg     rms          rms(c)
DAV:  13    -0.123638437943E+04    0.30769E-03   -0.11421E-03  4024   0.147E-01    0.719E-02
DAV:  14    -0.123638433006E+04    0.49371E-04   -0.27240E-04  3198   0.625E-02
   1 F= -.12363843E+04 E0= -.12363843E+04  d E =-.817599E-26
```

VASP's list of core levels for the supercell without the hole has it at -163.4518 eV. So the hole adds (-1236.384) − (-942.056) + (-163.452) + 0.809 = -456.971 eV to the level's depth.

| Site | Depth (eV) | Hole taken from | What it adds (eV) | Sum (eV) |
| --- | --- | --- | --- | --- |
| F1 | 667.095 | F1 | -845.367 | -178.272 |
| F2 | 667.553 | F5 | -844.967 | -177.414 |
| F3 | 667.216 | F6 | -844.877 | -177.661 |
| F4 | 667.316 | F6 | -844.877 | -177.561 |
| F5 | 667.617 | F5 | -844.967 | -177.349 |
| F6 | 667.452 | F6 | -844.877 | -177.425 |
| F7 | 667.552 | F5 | -844.967 | -177.415 |
| Ge1 | 29.552 | Ge1 | -42.005 | -12.453 |
| Bi1 | 162.412 | Bi1 | -456.971 | -294.559 |

### SbF5, a competing phase

Within 0.02 Å its space group is I4/m, and its cell of 6 atoms has these vectors in Å, which fix x, y and z: a₁ = (0.0000, 0.0000, -4.0555); a₂ = (3.1304, -3.1304, -2.0278); a₃ = (-3.1304, -3.1304, 2.0278). Each atom's number in VASP's tables for this cell (a supercell has its own), its site and its fractional coordinates are:

```
  1 F1    0.09196 0.19046 0.37438
  2 F2    0.50000 0.00000 0.00000
  3 F1    0.90804 0.80954 0.62562
  4 F1    0.71758 0.37438 0.80954
  5 F1    0.28242 0.62562 0.19046
  6 Sb1   0.00000 0.00000 0.00000
```

(This table is printed above, under “Field gradients at the nuclei of Ge2Bi3Sb3F32, polymorph F2”.)

The ground state in r²SCAN, on a 7×5×5 mesh, where the highest filled level is at -2.0086 and the lowest empty one at 2.6880 eV. Its core levels, by atom, are:

```
       N       E                     dE             d eps       ncg     rms          rms(c)
DAV:  15    -0.555599471924E+02    0.78892E-06   -0.49517E-07  4280   0.197E-02
   1 F= -.55559947E+02 E0= -.55559947E+02  d E =-.788399E-19

the core state eigenenergies are
   1-  1s   -668.4160
   2-  1s   -670.0491
   3-  1s   -668.4160
   4-  1s   -668.4160
   5-  1s   -668.4160
   6-  1s -30415.2980  2s  -4650.5569  2p  -4180.8800  3s   -919.5510  3p   -765.2393
       3d   -529.8734  4s   -152.7476  4p   -105.0004
```

The ground state in LAK, on a 7×5×5 mesh, where the highest filled level is at -1.9664 and the lowest empty one at 2.9195 eV. Its core levels, by atom, are:

```
       N       E                     dE             d eps       ncg     rms          rms(c)
DAV:  15     0.709591417711E+01    0.48561E-06   -0.22937E-07  4528   0.122E-02
   1 F= 0.70959142E+01 E0= 0.70959142E+01  d E =-.174229E-27

the core state eigenenergies are
   1-  1s   -669.3091
   2-  1s   -670.9921
   3-  1s   -669.3091
   4-  1s   -669.3092
   5-  1s   -669.3092
   6-  1s -30438.1870  2s  -4663.2217  2p  -4194.6731  3s   -924.4983  3p   -770.3093
       3d   -535.4883  4s   -155.0479  4p   -107.1782
```

A level's depth is the highest filled level less its own energy:

| Site | Shell | Depth in r²SCAN (eV) | Depth in LAK (eV) |
| --- | --- | --- | --- |
| F1 | 1s | 666.407 | 667.343 |
| F2 | 1s | 668.040 | 669.026 |
| Sb1 | 3d | 527.865 | 533.522 |

Its holes are made in a supercell of 48 atoms, in which a hole's images lie at least 8.9 Å away. The electron leaves the cell, whose charge a uniform background cancels.

The charge's images are screened by the electrons' permittivity, which r²SCAN gives, for independent particles and at zero frequency, as:

```
  frequency dependent      REAL DIELECTRIC FUNCTION (independent particle, no local field effects) density-density
     E(ev)        X           Y           Z          XY          YZ          ZX
  --------------------------------------------------------------------------------------------------------------
    0.000000    2.365818    2.365818    2.199141   -0.005551    0.000000    0.000000
```

With it, Ewald's sum for a point charge in this supercell gives 1.043 eV, which the images have taken off the hole's energy and is added back.

A hole in F1's 1s shell, on a 2×2×2 mesh. The settings with the hole are below, and then the last cycles without it and with it.

```
ENCUT = 450
LREAL = Auto
NBANDS = 168
ISMEAR = 0
SIGMA = 0.03
METAGGA = R2SCAN
ICORELEVEL = 2
CLNT = 1
CLN = 1
CLL = 0
CLZ = 1
NELECT = 320.0

       N       E                     dE             d eps       ncg     rms          rms(c)
DAV:   6    -0.444814834986E+03   -0.37966E-04   -0.98621E-04  2184   0.105E-01    0.490E-02
DAV:   7    -0.444814817146E+03    0.17839E-04   -0.90555E-05  1112   0.367E-02
   1 F= -.44481482E+03 E0= -.44481482E+03  d E =-.465783E-18
the core state eigenenergies are
   1-  1s   -668.5479

       N       E                     dE             d eps       ncg     rms          rms(c)
DAV:  12    -0.622158140621E+03    0.71087E-04   -0.16698E-03  2144   0.193E-01    0.473E-02
DAV:  13    -0.622158139505E+03    0.11157E-05   -0.31954E-04  1784   0.602E-02
   1 F= -.62215814E+03 E0= -.62215814E+03  d E =-.480576E-20
```

VASP's list of core levels for the supercell without the hole has it at -668.5479 eV. So the hole adds (-622.158) − (-444.815) + (-668.548) + 1.043 = -844.849 eV to the level's depth.

A hole in F2's 1s shell, on a 2×2×2 mesh. The settings with the hole are below, and then the last cycles without it and with it.

```
ENCUT = 450
LREAL = Auto
NBANDS = 168
ISMEAR = 0
SIGMA = 0.03
METAGGA = R2SCAN
ICORELEVEL = 2
CLNT = 1
CLN = 1
CLL = 0
CLZ = 1
NELECT = 320.0

       N       E                     dE             d eps       ncg     rms          rms(c)
DAV:   6    -0.444777351775E+03   -0.91499E-05   -0.95410E-04  1560   0.115E-01    0.403E-02
DAV:   7    -0.444777351119E+03    0.65583E-06   -0.77758E-05   816   0.323E-02
   1 F= -.44477735E+03 E0= -.44477735E+03  d E =-.161043E-17
the core state eigenenergies are
   1-  1s   -670.1638

       N       E                     dE             d eps       ncg     rms          rms(c)
DAV:  12    -0.620399104480E+03    0.19222E-03   -0.23809E-03  1760   0.167E-01    0.518E-02
DAV:  13    -0.620399112812E+03   -0.83315E-05   -0.16589E-04   968   0.450E-02
   1 F= -.62039911E+03 E0= -.62039911E+03  d E =-.623048E-17
```

VASP's list of core levels for the supercell without the hole has it at -670.1638 eV. So the hole adds (-620.399) − (-444.777) + (-670.164) + 1.043 = -844.743 eV to the level's depth.

A hole in Sb1's 3d shell, on a 2×2×2 mesh. The settings with the hole are below, and then the last cycles without it and with it.

```
ENCUT = 450
LREAL = Auto
NBANDS = 173
ISMEAR = 0
SIGMA = 0.03
NELECT = 330.0
METAGGA = R2SCAN
ICORELEVEL = 2
CLNT = 2
CLN = 3
CLL = 2
CLZ = 1

       N       E                     dE             d eps       ncg     rms          rms(c)
DAV:   6    -0.444598381000E+03    0.87493E-04   -0.76955E-04  1992   0.143E-01    0.684E-02
DAV:   7    -0.444598407049E+03   -0.26049E-04   -0.38341E-05   832   0.408E-02
   1 F= -.44459841E+03 E0= -.44459841E+03  d E =-.522278E-30
the core state eigenenergies are
  41-  1s -30415.2629  2s  -4650.5245  2p  -4180.8473  3s   -919.5226  3p   -765.2109
       3d   -529.8447  4s   -152.7261  4p   -104.9799

       N       E                     dE             d eps       ncg     rms          rms(c)
DAV:  11    -0.721094616571E+03    0.20939E-04   -0.53061E-04  1960   0.156E-01    0.806E-02
DAV:  12    -0.721094616029E+03    0.54278E-06   -0.44551E-05   840   0.528E-02
   1 F= -.72109462E+03 E0= -.72109462E+03  d E =-.122614E-42
```

VASP's list of core levels for the supercell without the hole has it at -529.8447 eV. So the hole adds (-721.095) − (-444.598) + (-529.845) + 1.043 = -805.298 eV to the level's depth.

| Site | Depth (eV) | Hole taken from | What it adds (eV) | Sum (eV) |
| --- | --- | --- | --- | --- |
| F1 | 666.407 | F1 | -844.849 | -178.441 |
| F2 | 668.040 | F2 | -844.743 | -176.703 |
| Sb1 | 527.865 | Sb1 | -805.298 | -277.434 |

### BiSbF8, a competing phase

Within 0.02 Å its space group is P21/m, and its cell of 20 atoms has these vectors in Å, which fix x, y and z: a₁ = (6.2580, 0.0000, -0.0271); a₂ = (0.0000, 6.6311, 0.0000); a₃ = (-1.8266, 0.0000, 6.8977). Each atom's number in VASP's tables for this cell (a supercell has its own), its site and its fractional coordinates are:

(This output is printed above, under “Field gradients at the nuclei of Ge2Bi3Sb3F32, polymorph F2”.)

(This table is printed above, under “Field gradients at the nuclei of Ge2Bi3Sb3F32, polymorph F2”.)

The ground state in r²SCAN, on a 4×4×4 mesh, where the highest filled level is at -0.7995 and the lowest empty one at 3.4399 eV. Its core levels, by atom, are:

```
       N       E                     dE             d eps       ncg     rms          rms(c)
DAV:  14    -0.268185512888E+03   -0.33612E-05   -0.14341E-06  4080   0.269E-02
   1 F= -.26818551E+03 E0= -.26818551E+03  d E =-.219136-146

the core state eigenenergies are
   1-  1s   -668.7565
   2-  1s   -668.7565
   3-  1s   -668.7565
   4-  1s   -668.7565
   5-  1s   -668.4271
   6-  1s   -668.4271
   7-  1s   -667.7237
   8-  1s   -667.7237
   9-  1s   -667.7237
  10-  1s   -667.7237
  11-  1s   -668.9600
  12-  1s   -668.9600
  13-  1s   -668.9929
  14-  1s   -668.9929
  15-  1s   -668.7737
  16-  1s   -668.7737
  17-  1s -30415.1030  2s  -4650.3609  2p  -4180.6831  3s   -919.3690  3p   -765.0573
       3d   -529.6898  4s   -152.5905  4p   -104.8457
  18-  1s -30415.1030  2s  -4650.3609  2p  -4180.6831  3s   -919.3690  3p   -765.0573
       3d   -529.6898  4s   -152.5905  4p   -104.8457
  19-  1s -90863.7073  2s -16367.2311  2p -14007.4134  3s  -3968.8466  3p  -3292.9791
       3d  -2616.6450  4s   -920.3228  4p   -697.7687  4d   -443.3374  4f   -163.2379
       5p    -97.6460
  20-  1s -90863.7073  2s -16367.2311  2p -14007.4134  3s  -3968.8466  3p  -3292.9791
       3d  -2616.6450  4s   -920.3228  4p   -697.7687  4d   -443.3374  4f   -163.2379
       5p    -97.6460
```

The ground state in LAK, on a 4×4×4 mesh, where the highest filled level is at -0.7285 and the lowest empty one at 3.7358 eV. Its core levels, by atom, are:

```
       N       E                     dE             d eps       ncg     rms          rms(c)
DAV:  13     0.908356920930E+02    0.20977E-05   -0.15080E-06  4152   0.378E-02
   1 F= 0.90835692E+02 E0= 0.90835692E+02  d E =-.240136E-40

the core state eigenenergies are
   1-  1s   -669.6400
   2-  1s   -669.6400
   3-  1s   -669.6400
   4-  1s   -669.6400
   5-  1s   -669.3133
   6-  1s   -669.3133
   7-  1s   -668.5512
   8-  1s   -668.5512
   9-  1s   -668.5512
  10-  1s   -668.5512
  11-  1s   -669.8571
  12-  1s   -669.8571
  13-  1s   -669.8853
  14-  1s   -669.8853
  15-  1s   -669.6526
  16-  1s   -669.6526
  17-  1s -30437.9717  2s  -4663.0074  2p  -4194.4576  3s   -924.3006  3p   -770.1115
       3d   -535.2889  4s   -154.8819  4p   -107.0148
  18-  1s -30437.9717  2s  -4663.0074  2p  -4194.4576  3s   -924.3006  3p   -770.1115
       3d   -535.2889  4s   -154.8819  4p   -107.0148
  19-  1s -90898.8414  2s -16390.1319  2p -14032.6862  3s  -3979.3123  3p  -3304.0803
       3d  -2629.1275  4s   -925.3015  4p   -702.6820  4d   -448.3785  4f   -167.8211
       5p    -99.3588
  20-  1s -90898.8414  2s -16390.1319  2p -14032.6862  3s  -3979.3123  3p  -3304.0803
       3d  -2629.1275  4s   -925.3015  4p   -702.6820  4d   -448.3785  4f   -167.8211
       5p    -99.3588
```

A level's depth is the highest filled level less its own energy:

| Site | Shell | Depth in r²SCAN (eV) | Depth in LAK (eV) |
| --- | --- | --- | --- |
| F1 | 1s | 667.957 | 668.911 |
| F2 | 1s | 667.628 | 668.585 |
| F3 | 1s | 666.924 | 667.823 |
| F4 | 1s | 668.161 | 669.129 |
| F5 | 1s | 668.193 | 669.157 |
| F6 | 1s | 667.974 | 668.924 |
| Sb1 | 3d | 528.890 | 534.560 |
| Bi1 | 4f | 162.438 | 167.093 |

Its holes are made in a supercell of 60 atoms, in which a hole's images lie at least 9.1 Å away. The electron leaves the cell, whose charge a uniform background cancels.

The charge's images are screened by the electrons' permittivity, which r²SCAN gives, for independent particles and at zero frequency, as:

```
  frequency dependent      REAL DIELECTRIC FUNCTION (independent particle, no local field effects) density-density
     E(ev)        X           Y           Z          XY          YZ          ZX
  --------------------------------------------------------------------------------------------------------------
    0.000000    2.565189    2.648912    2.529621    0.000000    0.000000    0.018069
```

With it, Ewald's sum for a point charge in this supercell gives 0.833 eV, which the images have taken off the hole's energy and is added back.

A hole in F2's 1s shell, on a 2×2×2 mesh. The settings with the hole are below, and then the last cycles without it and with it.

```
ENCUT = 450
LREAL = Auto
NBANDS = 207
ISMEAR = 0
SIGMA = 0.03
METAGGA = R2SCAN
ICORELEVEL = 2
CLNT = 1
CLN = 1
CLL = 0
CLZ = 1
NELECT = 396.0

       N       E                     dE             d eps       ncg     rms          rms(c)
DAV:   6    -0.805863677358E+03    0.19883E-03   -0.13005E-03  3615   0.971E-02    0.828E-02
DAV:   7    -0.805863666953E+03    0.10405E-04   -0.22346E-04  2910   0.670E-02
   1 F= -.80586367E+03 E0= -.80586367E+03  d E =-.312907E-11
the core state eigenenergies are
   1-  1s   -668.2693

       N       E                     dE             d eps       ncg     rms          rms(c)
DAV:  13    -0.983330384471E+03   -0.96314E-04   -0.40394E-04  3495   0.828E-02    0.434E-02
DAV:  14    -0.983330400162E+03   -0.15691E-04   -0.64109E-05  2040   0.425E-02
   1 F= -.98333040E+03 E0= -.98333040E+03  d E =-.703218E-12
```

VASP's list of core levels for the supercell without the hole has it at -668.2693 eV. So the hole adds (-983.330) − (-805.864) + (-668.269) + 0.833 = -844.903 eV to the level's depth.

A hole in F3's 1s shell, on a 2×2×2 mesh. The settings with the hole are below, and then the last cycles without it and with it.

```
ENCUT = 450
LREAL = Auto
NBANDS = 207
ISMEAR = 0
SIGMA = 0.03
METAGGA = R2SCAN
ICORELEVEL = 2
CLNT = 1
CLN = 1
CLL = 0
CLZ = 1
NELECT = 396.0

       N       E                     dE             d eps       ncg     rms          rms(c)
DAV:   6    -0.805825048015E+03    0.22405E-03   -0.12709E-03  3600   0.944E-02    0.830E-02
DAV:   7    -0.805825072750E+03   -0.24735E-04   -0.31829E-04  3540   0.877E-02
   1 F= -.80582507E+03 E0= -.80582507E+03  d E =-.164641E-11
the core state eigenenergies are
   1-  1s   -667.5770

       N       E                     dE             d eps       ncg     rms          rms(c)
DAV:  13    -0.984576128483E+03    0.83453E-04   -0.59266E-04  3855   0.133E-01    0.457E-02
DAV:  14    -0.984576125635E+03    0.28477E-05   -0.18502E-04  2760   0.459E-02
   1 F= -.98457613E+03 E0= -.98457613E+03  d E =-.505465E-31
```

VASP's list of core levels for the supercell without the hole has it at -667.5770 eV. So the hole adds (-984.576) − (-805.825) + (-667.577) + 0.833 = -845.495 eV to the level's depth.

A hole in F5's 1s shell, on a 2×2×2 mesh. The settings with the hole are below, and then the last cycles without it and with it.

```
ENCUT = 450
LREAL = Auto
NBANDS = 207
ISMEAR = 0
SIGMA = 0.03
METAGGA = R2SCAN
ICORELEVEL = 2
CLNT = 1
CLN = 1
CLL = 0
CLZ = 1
NELECT = 396.0

       N       E                     dE             d eps       ncg     rms          rms(c)
DAV:   6    -0.805839564810E+03    0.22389E-03   -0.12116E-03  3600   0.952E-02    0.848E-02
DAV:   7    -0.805839589846E+03   -0.25036E-04   -0.26356E-04  3105   0.665E-02
   1 F= -.80583959E+03 E0= -.80583959E+03  d E =-.208497E-11
the core state eigenenergies are
   1-  1s   -668.8470

       N       E                     dE             d eps       ncg     rms          rms(c)
DAV:  12    -0.982834544571E+03    0.70744E-04   -0.98506E-04  4395   0.106E-01    0.801E-02
DAV:  13    -0.982834577243E+03   -0.32672E-04   -0.20945E-04  3030   0.656E-02
   1 F= -.98283458E+03 E0= -.98283458E+03  d E =-.267163E-20
```

VASP's list of core levels for the supercell without the hole has it at -668.8470 eV. So the hole adds (-982.835) − (-805.840) + (-668.847) + 0.833 = -845.009 eV to the level's depth.

A hole in F6's 1s shell, on a 2×2×2 mesh. The settings with the hole are below, and then the last cycles without it and with it.

```
ENCUT = 450
LREAL = Auto
NBANDS = 207
ISMEAR = 0
SIGMA = 0.03
METAGGA = R2SCAN
ICORELEVEL = 2
CLNT = 1
CLN = 1
CLL = 0
CLZ = 1
NELECT = 396.0

       N       E                     dE             d eps       ncg     rms          rms(c)
DAV:   6    -0.805845878005E+03    0.23293E-03   -0.13309E-03  3600   0.955E-02    0.865E-02
DAV:   7    -0.805845898643E+03   -0.20638E-04   -0.29415E-04  3285   0.774E-02
   1 F= -.80584590E+03 E0= -.80584590E+03  d E =-.243428E-11
the core state eigenenergies are
   1-  1s   -668.6217

       N       E                     dE             d eps       ncg     rms          rms(c)
DAV:  12    -0.983065728064E+03    0.46838E-04   -0.13394E-03  4335   0.113E-01    0.890E-02
DAV:  13    -0.983065719857E+03    0.82076E-05   -0.21818E-04  3000   0.645E-02
   1 F= -.98306572E+03 E0= -.98306572E+03  d E =-.244336E-35
```

VASP's list of core levels for the supercell without the hole has it at -668.6217 eV. So the hole adds (-983.066) − (-805.846) + (-668.622) + 0.833 = -845.009 eV to the level's depth.

A hole in Sb1's 3d shell, on a 2×2×2 mesh. The settings with the hole are below, and then the last cycles without it and with it.

```
ENCUT = 450
LREAL = Auto
NBANDS = 212
ISMEAR = 0
SIGMA = 0.03
NELECT = 406.0
METAGGA = R2SCAN
ICORELEVEL = 2
CLNT = 2
CLN = 3
CLL = 2
CLZ = 1

       N       E                     dE             d eps       ncg     rms          rms(c)
DAV:   6    -0.805624751714E+03    0.57440E-03   -0.24831E-03  5116   0.265E-01    0.110E-01
DAV:   7    -0.805624743780E+03    0.79341E-05   -0.58398E-04  4096   0.966E-02
   1 F= -.80562474E+03 E0= -.80562474E+03  d E =-.344105E-21
the core state eigenenergies are
  49-  1s -30414.7691  2s  -4650.0297  2p  -4180.3516  3s   -919.0413  3p   -764.7296
       3d   -529.3617  4s   -152.2688  4p   -104.5249

       N       E                     dE             d eps       ncg     rms          rms(c)
DAV:  12    -0.108256515702E+04    0.44120E-04   -0.11307E-03  4336   0.120E-01    0.672E-02
DAV:  13    -0.108256514443E+04    0.12596E-04   -0.84392E-05  2080   0.578E-02
   1 F= -.10825651E+04 E0= -.10825651E+04  d E =-.383841E-36
```

VASP's list of core levels for the supercell without the hole has it at -529.3617 eV. So the hole adds (-1082.565) − (-805.625) + (-529.362) + 0.833 = -805.469 eV to the level's depth.

A hole in Bi1's 4f shell, on a 2×2×2 mesh. The settings with the hole are below, and then the last cycles without it and with it.

```
ENCUT = 450
LREAL = Auto
NBANDS = 213
ISMEAR = 0
SIGMA = 0.03
NELECT = 408.0
METAGGA = R2SCAN
ICORELEVEL = 2
CLNT = 3
CLN = 4
CLL = 3
CLZ = 1

       N       E                     dE             d eps       ncg     rms          rms(c)
DAV:   7    -0.805659409902E+03    0.79579E-04   -0.48724E-04  3247   0.940E-02    0.329E-02
DAV:   8    -0.805659360553E+03    0.49349E-04   -0.66220E-05  2000   0.422E-02
   1 F= -.80565936E+03 E0= -.80565936E+03  d E =-.791301E-22
the core state eigenenergies are
  55-  1s -90863.3322  2s -16366.8596  2p -14007.0417  3s  -3968.4794  3p  -3292.6120
       3d  -2616.2774  4s   -919.9622  4p   -697.4088  4d   -442.9781  4f   -162.8790
       5p    -97.2957

       N       E                     dE             d eps       ncg     rms          rms(c)
DAV:  12    -0.110063902374E+04    0.99429E-04   -0.25576E-03  4356   0.163E-01    0.985E-02
DAV:  13    -0.110063900423E+04    0.19508E-04   -0.55140E-04  3795   0.851E-02
   1 F= -.11006390E+04 E0= -.11006390E+04  d E =-.459015E-25
```

VASP's list of core levels for the supercell without the hole has it at -162.8790 eV. So the hole adds (-1100.639) − (-805.659) + (-162.879) + 0.833 = -457.026 eV to the level's depth.

| Site | Depth (eV) | Hole taken from | What it adds (eV) | Sum (eV) |
| --- | --- | --- | --- | --- |
| F1 | 667.957 | F6 | -845.009 | -177.052 |
| F2 | 667.628 | F2 | -844.903 | -177.276 |
| F3 | 666.924 | F3 | -845.495 | -178.571 |
| F4 | 668.161 | F5 | -845.009 | -176.849 |
| F5 | 668.193 | F5 | -845.009 | -176.816 |
| F6 | 667.974 | F6 | -845.009 | -177.035 |
| Sb1 | 528.890 | Sb1 | -805.469 | -276.579 |
| Bi1 | 162.438 | Bi1 | -457.026 | -294.588 |

### Shifts

The mean of F's sums in GeBiF7, weighted by atoms, is -177.585 eV. So F1's line lies at -178.074 − (-177.585) = -0.49 eV from it. The column without the hole is the same difference of the depths alone, and the error bar is how much that changes in LAK.

| Element | Reference | Mean of its sums (eV) |
| --- | --- | --- |
| F | GeBiF7 | -177.585 |
| Ge | GeBiF7 | -12.453 |
| Sb | SbF5 | -277.434 |
| Bi | GeBiF7 | -294.559 |

| Line | Phase | Site | Atoms | Reference | Shift (eV) | That shell's level, without the hole (eV) | Own hole |
| --- | --- | --- | --- | --- | --- | --- | --- |
| F 1s | F2-1 | F1 | 1 | GeBiF7 | -0.49 ± 0.01 | -0.69 | no |
| F 1s | F2-1 | F2 | 1 | GeBiF7 | -0.29 ± 0.01 | -0.30 | no |
| F 1s | F2-1 | F3 | 1 | GeBiF7 | -0.40 ± <0.01 | -0.54 | no |
| F 1s | F2-1 | F4 | 1 | GeBiF7 | -0.31 ± 0.01 | -0.32 | no |
| F 1s | F2-1 | F5 | 1 | GeBiF7 | +0.06 ± 0.02 | +0.01 | no |
| F 1s | F2-1 | F6 | 1 | GeBiF7 | -0.44 ± <0.01 | -0.62 | yes |
| F 1s | F2-1 | F7 | 1 | GeBiF7 | -0.01 ± 0.02 | -0.06 | no |
| F 1s | F2-1 | F8 | 1 | GeBiF7 | -0.27 ± 0.01 | -0.28 | no |
| F 1s | F2-1 | F9 | 1 | GeBiF7 | -0.89 ± 0.04 | -0.59 | no |
| F 1s | F2-1 | F10 | 1 | GeBiF7 | -0.30 ± <0.01 | -0.31 | no |
| F 1s | F2-1 | F11 | 1 | GeBiF7 | -0.05 ± 0.02 | -0.10 | no |
| F 1s | F2-1 | F12 | 1 | GeBiF7 | +0.05 ± 0.03 | +0.00 | no |
| F 1s | F2-1 | F13 | 1 | GeBiF7 | -0.69 ± <0.01 | -0.89 | yes |
| F 1s | F2-1 | F14 | 1 | GeBiF7 | +0.01 ± <0.01 | -0.04 | no |
| F 1s | F2-1 | F15 | 1 | GeBiF7 | -0.30 ± 0.02 | -0.48 | no |
| F 1s | F2-1 | F16 | 1 | GeBiF7 | -0.35 ± 0.02 | -0.53 | no |
| F 1s | F2-1 | F17 | 1 | GeBiF7 | -0.39 ± 0.01 | -0.54 | yes |
| F 1s | F2-1 | F18 | 1 | GeBiF7 | -0.01 ± 0.01 | -0.06 | no |
| F 1s | F2-1 | F19 | 1 | GeBiF7 | -0.03 ± 0.01 | -0.08 | no |
| F 1s | F2-1 | F20 | 1 | GeBiF7 | +0.14 ± 0.01 | +0.09 | no |
| F 1s | F2-1 | F21 | 1 | GeBiF7 | +0.29 ± 0.02 | +0.24 | yes |
| F 1s | F2-1 | F22 | 1 | GeBiF7 | -0.44 ± <0.01 | -0.58 | no |
| F 1s | F2-1 | F23 | 1 | GeBiF7 | -1.09 ± 0.03 | -1.53 | yes |
| F 1s | F2-1 | F24 | 1 | GeBiF7 | +0.08 ± 0.02 | -0.06 | no |
| F 1s | F2-1 | F25 | 1 | GeBiF7 | -0.07 ± 0.01 | -0.08 | no |
| F 1s | F2-1 | F26 | 1 | GeBiF7 | -0.01 ± 0.01 | -0.06 | no |
| F 1s | F2-1 | F27 | 1 | GeBiF7 | -0.55 ± <0.01 | -0.76 | no |
| F 1s | F2-1 | F28 | 1 | GeBiF7 | -0.81 ± 0.02 | -0.51 | yes |
| F 1s | F2-1 | F29 | 1 | GeBiF7 | -0.35 ± 0.01 | -0.53 | no |
| F 1s | F2-1 | F30 | 1 | GeBiF7 | -0.57 ± <0.01 | -0.77 | no |
| F 1s | F2-1 | F31 | 1 | GeBiF7 | -0.06 ± 0.03 | -0.07 | yes |
| F 1s | F2-1 | F32 | 1 | GeBiF7 | -0.19 ± 0.03 | -0.33 | yes |
| F 1s | GeBiF7 | F1 | 2 | GeBiF7 | -0.69 ± 0.03 | -0.31 | yes |
| F 1s | GeBiF7 | F2 | 2 | GeBiF7 | +0.17 ± <0.01 | +0.15 | no |
| F 1s | GeBiF7 | F3 | 2 | GeBiF7 | -0.08 ± 0.01 | -0.18 | no |
| F 1s | GeBiF7 | F4 | 2 | GeBiF7 | +0.02 ± 0.01 | -0.08 | no |
| F 1s | GeBiF7 | F5 | 2 | GeBiF7 | +0.24 ± <0.01 | +0.22 | yes |
| F 1s | GeBiF7 | F6 | 2 | GeBiF7 | +0.16 ± 0.01 | +0.05 | yes |
| F 1s | GeBiF7 | F7 | 2 | GeBiF7 | +0.17 ± 0.01 | +0.15 | no |
| F 1s | SbF5 | F1 | 4 | GeBiF7 | -0.86 ± 0.01 | -0.99 | yes |
| F 1s | SbF5 | F2 | 1 | GeBiF7 | +0.88 ± 0.06 | +0.64 | yes |
| F 1s | BiSbF8 | F1 | 4 | GeBiF7 | +0.53 ± 0.03 | +0.56 | no |
| F 1s | BiSbF8 | F2 | 2 | GeBiF7 | +0.31 ± 0.03 | +0.23 | yes |
| F 1s | BiSbF8 | F3 | 4 | GeBiF7 | -0.99 ± 0.03 | -0.48 | yes |
| F 1s | BiSbF8 | F4 | 2 | GeBiF7 | +0.74 ± 0.04 | +0.76 | no |
| F 1s | BiSbF8 | F5 | 2 | GeBiF7 | +0.77 ± 0.04 | +0.79 | yes |
| F 1s | BiSbF8 | F6 | 2 | GeBiF7 | +0.55 ± 0.02 | +0.57 | yes |
| Ge 3d | F2-1 | Ge1 | 1 | GeBiF7 | -0.64 ± <0.01 | -0.77 | yes |
| Ge 3d | F2-1 | Ge2 | 1 | GeBiF7 | -0.25 ± 0.01 | -0.35 | yes |
| Sb 3d | F2-1 | Sb1 | 1 | SbF5 | +0.12 ± 0.01 | +0.16 | no |
| Sb 3d | F2-1 | Sb2 | 1 | SbF5 | +0.06 ± 0.01 | +0.10 | yes |
| Sb 3d | F2-1 | Sb3 | 1 | SbF5 | +0.23 ± 0.01 | +0.27 | yes |
| Sb 3d | BiSbF8 | Sb1 | 2 | SbF5 | +0.85 ± 0.01 | +1.03 | yes |
| Bi 4f | F2-1 | Bi1 | 1 | GeBiF7 | -0.12 ± <0.01 | -0.14 | yes |
| Bi 4f | F2-1 | Bi2 | 1 | GeBiF7 | -0.07 ± 0.02 | -0.09 | yes |
| Bi 4f | F2-1 | Bi3 | 1 | GeBiF7 | -0.13 ± 0.03 | -0.15 | no |
| Bi 4f | BiSbF8 | Bi1 | 2 | GeBiF7 | -0.03 ± 0.03 | +0.03 | yes |

The spacing of two elements' lines needs no valence top, and no correction for images while both holes stay compact, so its change from a competing phase is the surer mark. Its error bar is how much the same change, taken from the depths alone, differs in LAK.

| Lines | Phase | Competing phase | Difference of the mean sums (eV) | The same in the competing phase (eV) | Change (eV) |
| --- | --- | --- | --- | --- | --- |
| Ge 3d − F 1s | F2-1 | GeBiF7 | 164.959 | 165.133 | -0.17 ± <0.01 |
| Sb 3d − F 1s | F2-1 | SbF5 | -99.441 | -99.340 | -0.10 ± 0.01 |
| Sb 3d − F 1s | F2-1 | BiSbF8 | -99.441 | -99.176 | -0.26 ± 0.01 |
| Bi 4f − F 1s | F2-1 | GeBiF7 | -116.810 | -116.974 | +0.16 ± 0.01 |
| Bi 4f − F 1s | F2-1 | BiSbF8 | -116.810 | -117.185 | +0.37 ± <0.01 |
| Bi 4f − Ge 3d | F2-1 | GeBiF7 | -281.769 | -282.106 | +0.34 ± 0.01 |
| Bi 4f − Sb 3d | F2-1 | BiSbF8 | -17.369 | -18.008 | +0.64 ± 0.01 |

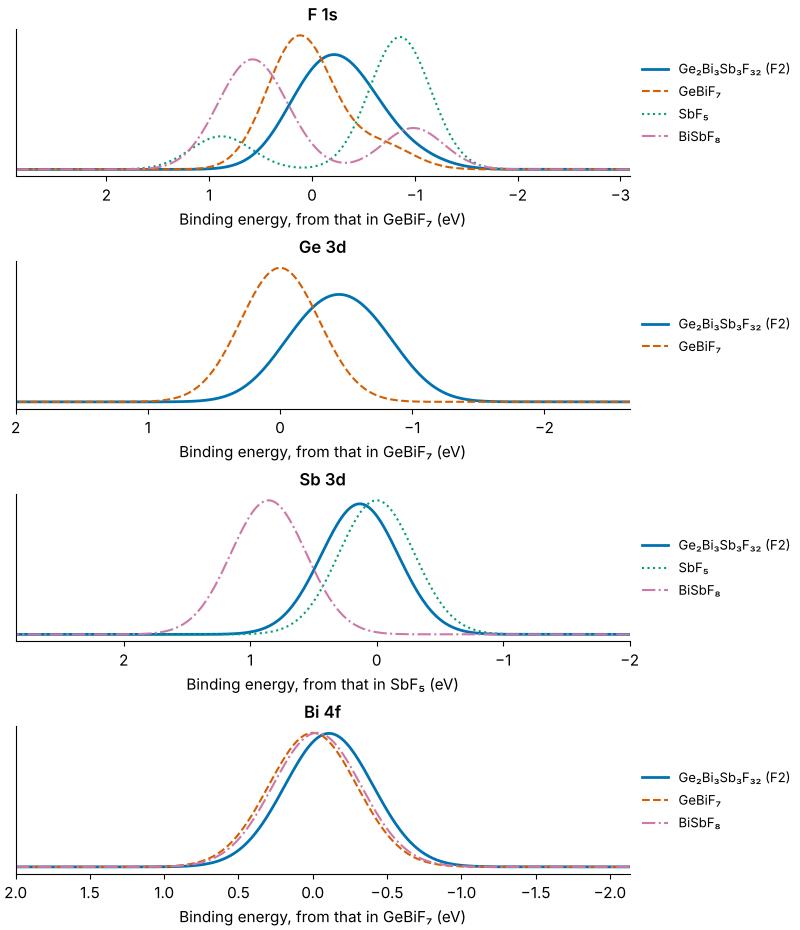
The core-level photoemission lines of Ge2Bi3Sb3F32 (F2) and of its competing phases, with a core hole, in r²SCAN. Each crystal's energies are counted from its own valence top, or Fermi level if it has no gap, so unless both are metals, an offset between two crystals' lines includes the difference between those zeros. Each panel's zero is the mean line of the phase that its axis names. Lines are drawn 0.7 eV wide, without spin–orbit partners or satellites.

### Wall times

Each is the whole time from the start to the converged result. Like runs can differ several times over from one machine to another.

```
VASP, r²SCAN, core levels, Ge2Bi3Sb3F32 (F2-1), 40 atoms, 500 eV, 4×3×3 k-points: 13.2 min on 16 virtual CPU cores (AMD EPYC)
VASP, LAK, core levels, Ge2Bi3Sb3F32 (F2-1), 40 atoms, 500 eV, 4×3×3 k-points: 15.5 min on 16 virtual CPU cores (Intel(R) Xeon(R) Processor)
VASP, r²SCAN, permittivity, Ge2Bi3Sb3F32 (F2-1), 40 atoms, 450 eV, 3×3×3 k-points: 10.4 min on 16 virtual CPU cores (AMD EPYC)
VASP, r²SCAN, ground state, a hole in F6's 1s and its K edge, Ge2Bi3Sb3F32 (F2-1), 80 atoms, 450 eV, 2×2×2 k-points, then 960 bands on 3×3×2: 17.2 min on 60 virtual CPU cores (Intel(R) Xeon(R) Processor)
VASP, r²SCAN, ground state, a hole in F13's 1s and its K edge, Ge2Bi3Sb3F32 (F2-1), 80 atoms, 450 eV, 2×2×2 k-points, then 960 bands on 3×3×2: 21.6 min on 60 virtual CPU cores (Intel(R) Xeon(R) Processor)
VASP, r²SCAN, ground state, a hole in F17's 1s and its K edge, Ge2Bi3Sb3F32 (F2-1), 80 atoms, 450 eV, 2×2×2 k-points, then 960 bands on 3×3×2: 11.6 min on 60 virtual CPU cores (Intel(R) Xeon(R) Processor)
VASP, r²SCAN, ground state, a hole in F21's 1s and its K edge, Ge2Bi3Sb3F32 (F2-1), 80 atoms, 450 eV, 2×2×2 k-points, then 960 bands on 3×3×2: 11.8 min on 60 virtual CPU cores (Intel(R) Xeon(R) Processor)
VASP, r²SCAN, ground state, a hole in F23's 1s and its K edge, Ge2Bi3Sb3F32 (F2-1), 80 atoms, 450 eV, 2×2×2 k-points, then 960 bands on 3×3×2: 14.0 min on 60 virtual CPU cores (Intel(R) Xeon(R) Processor)
VASP, r²SCAN, ground state, a hole in F28's 1s and its K edge, Ge2Bi3Sb3F32 (F2-1), 80 atoms, 450 eV, 2×2×2 k-points, then 960 bands on 3×3×2: 16.6 min on 60 virtual CPU cores (Intel(R) Xeon(R) Processor)
VASP, r²SCAN, ground state, a hole in F31's 1s and its K edge, Ge2Bi3Sb3F32 (F2-1), 80 atoms, 450 eV, 2×2×2 k-points, then 960 bands on 3×3×2: 16.7 min on 60 virtual CPU cores (Intel(R) Xeon(R) Processor)
VASP, r²SCAN, ground state, a hole in F32's 1s and its K edge, Ge2Bi3Sb3F32 (F2-1), 80 atoms, 450 eV, 2×2×2 k-points, then 960 bands on 3×3×2: 15.0 min on 60 virtual CPU cores (Intel(R) Xeon(R) Processor)
VASP, r²SCAN, ground state and a hole in Ge1's 3d, Ge2Bi3Sb3F32 (F2-1), 80 atoms, 450 eV, 2×2×2 k-points: 12.5 min on 16 virtual CPU cores (AMD EPYC)
VASP, r²SCAN, ground state and a hole in Ge2's 3d, Ge2Bi3Sb3F32 (F2-1), 80 atoms, 450 eV, 2×2×2 k-points: 9.6 min on 16 virtual CPU cores (AMD EPYC)
VASP, r²SCAN, ground state and a hole in Sb2's 3d, Ge2Bi3Sb3F32 (F2-1), 80 atoms, 450 eV, 2×2×2 k-points: 12.5 min on 16 virtual CPU cores (AMD EPYC)
VASP, r²SCAN, ground state and a hole in Sb3's 3d, Ge2Bi3Sb3F32 (F2-1), 80 atoms, 450 eV, 2×2×2 k-points: 13.7 min on 16 virtual CPU cores (AMD EPYC)
VASP, r²SCAN, ground state and a hole in Bi1's 4f, Ge2Bi3Sb3F32 (F2-1), 80 atoms, 450 eV, 2×2×2 k-points: 12.7 min on 16 virtual CPU cores (AMD EPYC)
VASP, r²SCAN, ground state and a hole in Bi2's 4f, Ge2Bi3Sb3F32 (F2-1), 80 atoms, 450 eV, 2×2×2 k-points: 20.3 min on 16 virtual CPU cores (Intel(R) Xeon(R) Processor)
VASP, r²SCAN, core levels, GeBiF7, 18 atoms, 500 eV, 5×4×3 k-points: 1.6 min on 16 virtual CPU cores (Intel(R) Xeon(R) Processor @ 2.80GHz)
VASP, LAK, core levels, GeBiF7, 18 atoms, 500 eV, 5×4×3 k-points: 10.8 min on 16 virtual CPU cores (AMD EPYC)
VASP, r²SCAN, permittivity, GeBiF7, 18 atoms, 450 eV, 4×4×3 k-points: 2.3 min on 16 virtual CPU cores (AMD EPYC)
VASP, r²SCAN, ground state, a hole in F1's 1s and its K edge, GeBiF7, 72 atoms, 450 eV, 2×2×2 k-points, then 840 bands on 3×3×3: 7.7 min on 60 virtual CPU cores (AMD EPYC)
VASP, r²SCAN, ground state, a hole in F5's 1s and its K edge, GeBiF7, 72 atoms, 450 eV, 2×2×2 k-points, then 840 bands on 3×3×3: 8.5 min on 60 virtual CPU cores (Intel(R) Xeon(R) Processor)
VASP, r²SCAN, ground state, a hole in F6's 1s and its K edge, GeBiF7, 72 atoms, 450 eV, 2×2×2 k-points, then 840 bands on 3×3×3: 8.8 min on 60 virtual CPU cores (Intel(R) Xeon(R) Processor)
VASP, r²SCAN, ground state and a hole in Ge1's 3d, GeBiF7, 72 atoms, 450 eV, 2×2×2 k-points: 11.4 min on 16 virtual CPU cores (Intel(R) Xeon(R) Processor)
VASP, r²SCAN, ground state and a hole in Bi1's 4f, GeBiF7, 72 atoms, 450 eV, 2×2×2 k-points: 10.2 min on 16 virtual CPU cores (AMD EPYC)
VASP, r²SCAN, core levels, SbF5, 6 atoms, 500 eV, 7×5×5 k-points: 1.0 min on 16 virtual CPU cores (Intel(R) Xeon(R) Processor @ 2.80GHz)
VASP, LAK, core levels, SbF5, 6 atoms, 500 eV, 7×5×5 k-points: 1.1 min on 16 virtual CPU cores (AMD EPYC)
VASP, r²SCAN, permittivity, SbF5, 6 atoms, 450 eV, 6×5×5 k-points: 0.47 min on 16 virtual CPU cores (AMD EPYC)
VASP, r²SCAN, ground state, a hole in F1's 1s and its K edge, SbF5, 48 atoms, 450 eV, 2×2×2 k-points, then 528 bands on 3×3×3: 7.5 min on 16 virtual CPU cores (Intel(R) Xeon(R) Processor)
VASP, r²SCAN, ground state, a hole in F2's 1s and its K edge, SbF5, 48 atoms, 450 eV, 2×2×2 k-points, then 528 bands on 3×3×3: 4.8 min on 16 virtual CPU cores (AMD EPYC)
VASP, r²SCAN, ground state and a hole in Sb1's 3d, SbF5, 48 atoms, 450 eV, 2×2×2 k-points: 3.1 min on 16 virtual CPU cores (AMD EPYC)
VASP, r²SCAN, core levels, BiSbF8, 20 atoms, 500 eV, 4×4×4 k-points: 4.6 min on 16 virtual CPU cores (AMD EPYC)
VASP, LAK, core levels, BiSbF8, 20 atoms, 500 eV, 4×4×4 k-points: 3.5 min on 16 virtual CPU cores (Intel(R) Xeon(R) Processor)
VASP, r²SCAN, permittivity, BiSbF8, 20 atoms, 450 eV, 4×3×3 k-points: 3.0 min on 16 virtual CPU cores (AMD EPYC)
VASP, r²SCAN, ground state, a hole in F2's 1s and its K edge, BiSbF8, 60 atoms, 450 eV, 2×2×2 k-points, then 720 bands on 3×3×3: 5.9 min on 60 virtual CPU cores (Intel(R) Xeon(R) Processor)
VASP, r²SCAN, ground state, a hole in F3's 1s and its K edge, BiSbF8, 60 atoms, 450 eV, 2×2×2 k-points, then 720 bands on 3×3×3: 3.4 min on 60 virtual CPU cores (AMD EPYC)
VASP, r²SCAN, ground state, a hole in F5's 1s and its K edge, BiSbF8, 60 atoms, 450 eV, 2×2×2 k-points, then 720 bands on 3×3×3: 8.7 min on 60 virtual CPU cores (AMD EPYC)
VASP, r²SCAN, ground state, a hole in F6's 1s and its K edge, BiSbF8, 60 atoms, 450 eV, 2×2×2 k-points, then 720 bands on 3×3×3: 11.7 min on 60 virtual CPU cores (Intel(R) Xeon(R) Processor)
VASP, r²SCAN, ground state and a hole in Sb1's 3d, BiSbF8, 60 atoms, 450 eV, 2×2×2 k-points: 7.8 min on 16 virtual CPU cores (AMD EPYC)
VASP, r²SCAN, ground state and a hole in Bi1's 4f, BiSbF8, 60 atoms, 450 eV, 2×2×2 k-points: 10.4 min on 16 virtual CPU cores (Intel(R) Xeon(R) Processor)
```

## Valence photoemission of Ge2Bi3Sb3F32, polymorph F2

An X-ray ejects a valence electron from close to a nucleus, where its orbital is much as in the free atom. So the spectrum is the density of filled states, with each element's s, p, d and f parts weighted by that atomic shell's cross-section: I(E) = Σ (σ/s) × D(E), with s the share that is explained below. The weights fall at different rates as the photons harden, so two photon energies tell the orbitals apart.

The states are from r²SCAN, at a cutoff of 500 eV, on the structure that r²SCAN+rVV10 relaxed, and are repeated in LAK, a meta-GGA of another design, for an error bar. Their energies are Kohn–Sham levels, which put localised bands at too small a binding energy. Spin–orbit splitting, satellites, lifetimes and the angle of emission are left out. Spectra are broadened to 0.6 eV at half height.

A cross-section is for a whole electron, while D(E) counts only the part of each state that lies inside the atoms' spheres. So each cross-section is divided by the share of the free atom's orbital that lies inside the same sphere. That is rough where the share is small, as for a cation's empty outer shells.

Nothing bound by more than 34 eV is shown.

Ordering of polymorph F2: F2-1, P1, 40 atoms, standing for orderings with 100% of the polymorph's weight at 300 K.

For reference, GeBiF7, SbF5 and BiSbF8 are relaxed in the same way and put through the same calculation. They made up the lowest mixture of competing phases at 0 K in the learned potential of the structure search. DFT may favour another mixture, so a sample that split could hold other phases, with other spectra.

The cross-sections are calculated for free atoms in their ground configurations, in the Hartree–Fock–Slater model, without relativity. For each electron of a shell l they are σ = (4π²αω/3)[l R(l − 1)² + (l + 1) R(l + 1)²]/(2l + 1), with R the radial dipole integral to the continuum. Each orbital is given the cross-section of the element's outermost shell of that kind. Where the filled s or p shell beneath is in the valence too, states within 6 eV of that deep band's peak are given the deep shell's cross-section instead. A d or f part with no such shell in the valence is mostly the neighbours' tails, and gets no weight.

| Shell | Level in the free atom (eV) | Barns per electron at 1.5 keV | Barns per electron at 6 keV | Radius set for the sphere (Å) | Share inside it |
| --- | --- | --- | --- | --- | --- |
| F 2s | -35.9 | 1400 | 29.8 | 0.85 | 0.908 |
| F 2p | -17.0 | 126 | 0.679 | 0.85 | 0.846 |
| Ge 4s | -14.4 | 744 | 42.5 | 1.2 | 0.66 |
| Ge 4p | -6.4 | 382 | 9.03 | 1.2 | 0.387 |
| Ge 3d | -39.4 | 1880 | 9.91 | 1.2 | 0.997 |
| Sb 5s | -14.9 | 737 | 50.7 | 1.39 | 0.737 |
| Sb 5p | -7.3 | 516 | 23.3 | 1.39 | 0.503 |
| Sb 4d | -43.0 | 4230 | 58.2 | 1.39 | 0.998 |
| Bi 6s | -14.2 | 660 | 51.4 | 1.45 | 0.723 |
| Bi 6p | -7.0 | 434 | 31.8 | 1.45 | 0.48 |
| Bi 5d | -37.7 | 4270 | 174 | 1.45 | 0.995 |

### Ge2Bi3Sb3F32, polymorph F2, ordering F2-1

In r²SCAN, on a 4×3×3 mesh, the highest filled level is at -2.2002 eV. The settings and the last cycles are below, and then, as a sample of VASP's projections, those of the highest filled band at the first k-point. The atoms are 32 F, 2 Ge, 3 Sb, 3 Bi, in that order.

```
ENCUT = 500
ISMEAR = 0
SIGMA = 0.03
METAGGA = R2SCAN
LORBIT = 1
RWIGS = 0.85 1.2 1.39 1.45

       N       E                     dE             d eps       ncg     rms          rms(c)
DAV:   8    -0.480645308110E+03   -0.13629E-03   -0.96076E-04  9912   0.249E-01    0.879E-02
DAV:   9    -0.480645286478E+03    0.21633E-04   -0.26902E-04  7232   0.299E-01
   1 F= -.48064529E+03 E0= -.48064529E+03  d E =-.176995E-76

band   174 # energy   -2.21261662 # occ.  2.00000000
ion      s     py     pz     px    dxy    dyz    dz2    dxz  x2-y2  fy3x2   fxyz   fyz2    fz3   fxz2   fzx2    fx3    tot
    1  0.000  0.000  0.005  0.000  0.000  0.000  0.000  0.000  0.000  0.000  0.000  0.000  0.000  0.000  0.000  0.000  0.006
    2  0.000  0.002  0.010  0.001  0.000  0.000  0.000  0.000  0.000  0.000  0.000  0.000  0.000  0.000  0.000  0.000  0.013
    3  0.000  0.001  0.000  0.000  0.000  0.000  0.000  0.000  0.000  0.000  0.000  0.000  0.000  0.000  0.000  0.000  0.001
    4  0.000  0.000  0.001  0.005  0.000  0.000  0.000  0.000  0.000  0.000  0.000  0.000  0.000  0.000  0.000  0.000  0.006
    5  0.000  0.002  0.000  0.000  0.000  0.000  0.000  0.000  0.000  0.000  0.000  0.000  0.000  0.000  0.000  0.000  0.002
    6  0.000  0.001  0.000  0.010  0.000  0.000  0.000  0.000  0.000  0.000  0.000  0.000  0.000  0.000  0.000  0.000  0.011
    7  0.001  0.005  0.000  0.018  0.000  0.000  0.000  0.000  0.000  0.000  0.000  0.000  0.000  0.000  0.000  0.000  0.024
    8  0.000  0.000  0.007  0.001  0.000  0.000  0.000  0.000  0.000  0.000  0.000  0.000  0.000  0.000  0.000  0.000  0.008
    9  0.000  0.004  0.028  0.036  0.000  0.000  0.000  0.000  0.000  0.000  0.000  0.000  0.000  0.000  0.000  0.000  0.068
   10  0.000  0.000  0.005  0.004  0.000  0.000  0.000  0.000  0.000  0.000  0.000  0.000  0.000  0.000  0.000  0.000  0.009
   11  0.000  0.000  0.004  0.000  0.000  0.000  0.000  0.000  0.000  0.000  0.000  0.000  0.000  0.000  0.000  0.000  0.004
   12  0.000  0.007  0.001  0.001  0.000  0.000  0.000  0.000  0.000  0.000  0.000  0.000  0.000  0.000  0.000  0.000  0.009
   13  0.000  0.000  0.000  0.001  0.000  0.000  0.000  0.000  0.000  0.000  0.000  0.000  0.000  0.000  0.000  0.000  0.001
   14  0.000  0.007  0.001  0.005  0.000  0.000  0.000  0.000  0.000  0.000  0.000  0.000  0.000  0.000  0.000  0.000  0.013
   15  0.000  0.040  0.003  0.001  0.000  0.000  0.000  0.000  0.000  0.000  0.000  0.000  0.000  0.000  0.000  0.000  0.044
   16  0.000  0.003  0.002  0.007  0.000  0.000  0.000  0.000  0.000  0.000  0.000  0.000  0.000  0.000  0.000  0.000  0.012
   17  0.000  0.000  0.015  0.000  0.000  0.000  0.000  0.000  0.000  0.000  0.000  0.000  0.000  0.000  0.000  0.000  0.015
   18  0.000  0.004  0.001  0.001  0.000  0.000  0.000  0.000  0.000  0.000  0.000  0.000  0.000  0.000  0.000  0.000  0.005
   19  0.000  0.001  0.003  0.002  0.000  0.000  0.000  0.000  0.000  0.000  0.000  0.000  0.000  0.000  0.000  0.000  0.006
   20  0.000  0.006  0.000  0.000  0.000  0.000  0.000  0.000  0.000  0.000  0.000  0.000  0.000  0.000  0.000  0.000  0.007
   21  0.000  0.001  0.003  0.001  0.000  0.000  0.000  0.000  0.000  0.000  0.000  0.000  0.000  0.000  0.000  0.000  0.005
   22  0.000  0.001  0.000  0.000  0.000  0.000  0.000  0.000  0.000  0.000  0.000  0.000  0.000  0.000  0.000  0.000  0.001
   23  0.000  0.014  0.206  0.024  0.000  0.000  0.000  0.000  0.000  0.000  0.000  0.000  0.000  0.000  0.000  0.000  0.244
   24  0.000  0.000  0.000  0.006  0.000  0.000  0.000  0.000  0.000  0.000  0.000  0.000  0.000  0.000  0.000  0.000  0.006
   25  0.000  0.003  0.002  0.001  0.000  0.000  0.000  0.000  0.000  0.000  0.000  0.000  0.000  0.000  0.000  0.000  0.006
   26  0.000  0.001  0.001  0.000  0.000  0.000  0.000  0.000  0.000  0.000  0.000  0.000  0.000  0.000  0.000  0.000  0.003
   27  0.000  0.002  0.004  0.001  0.000  0.000  0.000  0.000  0.000  0.000  0.000  0.000  0.000  0.000  0.000  0.000  0.007
   28  0.000  0.020  0.002  0.022  0.000  0.000  0.000  0.000  0.000  0.000  0.000  0.000  0.000  0.000  0.000  0.000  0.044
   29  0.000  0.050  0.004  0.002  0.000  0.000  0.000  0.000  0.000  0.000  0.000  0.000  0.000  0.000  0.000  0.000  0.056
   30  0.000  0.009  0.006  0.002  0.000  0.000  0.000  0.000  0.000  0.000  0.000  0.000  0.000  0.000  0.000  0.000  0.018
   31  0.000  0.007  0.008  0.002  0.000  0.000  0.000  0.000  0.000  0.000  0.000  0.000  0.000  0.000  0.000  0.000  0.017
   32  0.000  0.003  0.004  0.000  0.000  0.000  0.000  0.000  0.000  0.000  0.000  0.000  0.000  0.000  0.000  0.000  0.008
   33  0.000  0.000  0.000  0.000  0.000  0.001  0.000  0.000  0.001  0.000  0.000  0.002  0.001  0.000  0.001  0.000  0.006
   34  0.000  0.000  0.000  0.000  0.000  0.000  0.000  0.000  0.000  0.000  0.000  0.000  0.000  0.000  0.000  0.000  0.002
   35  0.000  0.000  0.000  0.000  0.000  0.000  0.001  0.000  0.002  0.000  0.000  0.000  0.000  0.000  0.000  0.000  0.005
   36  0.000  0.000  0.000  0.000  0.000  0.000  0.000  0.000  0.000  0.000  0.000  0.000  0.000  0.000  0.000  0.000  0.003
   37  0.000  0.001  0.000  0.000  0.000  0.000  0.000  0.000  0.000  0.000  0.000  0.000  0.000  0.000  0.000  0.000  0.002
   38  0.069  0.004  0.002  0.005  0.000  0.000  0.000  0.000  0.000  0.000  0.000  0.000  0.000  0.000  0.000  0.000  0.082
   39  0.024  0.001  0.000  0.001  0.000  0.000  0.000  0.000  0.000  0.000  0.000  0.000  0.000  0.000  0.000  0.000  0.027
   40  0.042  0.000  0.000  0.002  0.000  0.001  0.000  0.000  0.000  0.000  0.000  0.000  0.000  0.000  0.000  0.000  0.046
tot    0.138  0.203  0.329  0.164  0.001  0.003  0.002  0.001  0.004  0.001  0.001  0.003  0.001  0.000  0.001  0.001  0.854
```

In LAK, on a 4×3×3 mesh, the highest filled level is at -2.1520 eV. The settings and the last cycles are below, and then, as a sample of VASP's projections, those of the highest filled band at the first k-point. The atoms are 32 F, 2 Ge, 3 Sb, 3 Bi, in that order.

```
ENCUT = 500
ISMEAR = 0
SIGMA = 0.03
METAGGA = LAK
LORBIT = 1
RWIGS = 0.85 1.2 1.39 1.45

       N       E                     dE             d eps       ncg     rms          rms(c)
DAV:  10     0.123623728533E+03   -0.80840E-04   -0.31825E-04  8624   0.155E-01    0.977E-02
DAV:  11     0.123623722801E+03   -0.57320E-05   -0.41157E-05  6096   0.938E-02
   1 F= 0.12362372E+03 E0= 0.12362372E+03  d E =-.175046E-31

band   174 # energy   -2.16476021 # occ.  2.00000000
ion      s     py     pz     px    dxy    dyz    dz2    dxz  x2-y2  fy3x2   fxyz   fyz2    fz3   fxz2   fzx2    fx3    tot
    1  0.000  0.000  0.005  0.001  0.000  0.000  0.000  0.000  0.000  0.000  0.000  0.000  0.000  0.000  0.000  0.000  0.006
    2  0.000  0.002  0.009  0.001  0.000  0.000  0.000  0.000  0.000  0.000  0.000  0.000  0.000  0.000  0.000  0.000  0.012
    3  0.000  0.001  0.000  0.000  0.000  0.000  0.000  0.000  0.000  0.000  0.000  0.000  0.000  0.000  0.000  0.000  0.001
    4  0.000  0.000  0.001  0.005  0.000  0.000  0.000  0.000  0.000  0.000  0.000  0.000  0.000  0.000  0.000  0.000  0.006
    5  0.000  0.002  0.000  0.000  0.000  0.000  0.000  0.000  0.000  0.000  0.000  0.000  0.000  0.000  0.000  0.000  0.002
    6  0.000  0.001  0.000  0.010  0.000  0.000  0.000  0.000  0.000  0.000  0.000  0.000  0.000  0.000  0.000  0.000  0.011
    7  0.001  0.005  0.000  0.017  0.000  0.000  0.000  0.000  0.000  0.000  0.000  0.000  0.000  0.000  0.000  0.000  0.022
    8  0.000  0.000  0.006  0.001  0.000  0.000  0.000  0.000  0.000  0.000  0.000  0.000  0.000  0.000  0.000  0.000  0.007
    9  0.000  0.003  0.028  0.036  0.000  0.000  0.000  0.000  0.000  0.000  0.000  0.000  0.000  0.000  0.000  0.000  0.067
   10  0.000  0.000  0.005  0.004  0.000  0.000  0.000  0.000  0.000  0.000  0.000  0.000  0.000  0.000  0.000  0.000  0.009
   11  0.000  0.000  0.003  0.000  0.000  0.000  0.000  0.000  0.000  0.000  0.000  0.000  0.000  0.000  0.000  0.000  0.004
   12  0.000  0.007  0.001  0.001  0.000  0.000  0.000  0.000  0.000  0.000  0.000  0.000  0.000  0.000  0.000  0.000  0.009
   13  0.000  0.000  0.000  0.001  0.000  0.000  0.000  0.000  0.000  0.000  0.000  0.000  0.000  0.000  0.000  0.000  0.001
   14  0.000  0.007  0.001  0.004  0.000  0.000  0.000  0.000  0.000  0.000  0.000  0.000  0.000  0.000  0.000  0.000  0.012
   15  0.000  0.040  0.003  0.001  0.000  0.000  0.000  0.000  0.000  0.000  0.000  0.000  0.000  0.000  0.000  0.000  0.044
   16  0.000  0.002  0.001  0.007  0.000  0.000  0.000  0.000  0.000  0.000  0.000  0.000  0.000  0.000  0.000  0.000  0.011
   17  0.000  0.000  0.014  0.000  0.000  0.000  0.000  0.000  0.000  0.000  0.000  0.000  0.000  0.000  0.000  0.000  0.015
   18  0.000  0.003  0.001  0.001  0.000  0.000  0.000  0.000  0.000  0.000  0.000  0.000  0.000  0.000  0.000  0.000  0.005
   19  0.000  0.001  0.002  0.002  0.000  0.000  0.000  0.000  0.000  0.000  0.000  0.000  0.000  0.000  0.000  0.000  0.006
   20  0.000  0.005  0.000  0.000  0.000  0.000  0.000  0.000  0.000  0.000  0.000  0.000  0.000  0.000  0.000  0.000  0.006
   21  0.000  0.001  0.003  0.001  0.000  0.000  0.000  0.000  0.000  0.000  0.000  0.000  0.000  0.000  0.000  0.000  0.005
   22  0.000  0.001  0.000  0.000  0.000  0.000  0.000  0.000  0.000  0.000  0.000  0.000  0.000  0.000  0.000  0.000  0.001
   23  0.000  0.016  0.217  0.024  0.000  0.000  0.000  0.000  0.000  0.000  0.000  0.000  0.000  0.000  0.000  0.000  0.257
   24  0.000  0.000  0.000  0.005  0.000  0.000  0.000  0.000  0.000  0.000  0.000  0.000  0.000  0.000  0.000  0.000  0.006
   25  0.000  0.003  0.002  0.001  0.000  0.000  0.000  0.000  0.000  0.000  0.000  0.000  0.000  0.000  0.000  0.000  0.006
   26  0.000  0.001  0.001  0.000  0.000  0.000  0.000  0.000  0.000  0.000  0.000  0.000  0.000  0.000  0.000  0.000  0.003
   27  0.000  0.003  0.004  0.001  0.000  0.000  0.000  0.000  0.000  0.000  0.000  0.000  0.000  0.000  0.000  0.000  0.007
   28  0.000  0.019  0.002  0.021  0.000  0.000  0.000  0.000  0.000  0.000  0.000  0.000  0.000  0.000  0.000  0.000  0.042
   29  0.000  0.052  0.003  0.002  0.000  0.000  0.000  0.000  0.000  0.000  0.000  0.000  0.000  0.000  0.000  0.000  0.057
   30  0.000  0.010  0.008  0.002  0.000  0.000  0.000  0.000  0.000  0.000  0.000  0.000  0.000  0.000  0.000  0.000  0.020
   31  0.000  0.007  0.008  0.002  0.000  0.000  0.000  0.000  0.000  0.000  0.000  0.000  0.000  0.000  0.000  0.000  0.016
   32  0.000  0.003  0.004  0.000  0.000  0.000  0.000  0.000  0.000  0.000  0.000  0.000  0.000  0.000  0.000  0.000  0.008
   33  0.000  0.000  0.000  0.000  0.000  0.001  0.000  0.000  0.001  0.000  0.000  0.002  0.001  0.000  0.001  0.000  0.006
   34  0.000  0.000  0.000  0.000  0.000  0.000  0.000  0.000  0.000  0.000  0.000  0.000  0.000  0.000  0.000  0.000  0.002
   35  0.000  0.000  0.000  0.000  0.000  0.000  0.001  0.000  0.002  0.000  0.000  0.000  0.000  0.000  0.000  0.000  0.005
   36  0.000  0.000  0.000  0.000  0.000  0.000  0.000  0.000  0.000  0.000  0.000  0.000  0.000  0.000  0.000  0.000  0.002
   37  0.000  0.001  0.000  0.000  0.000  0.000  0.000  0.000  0.000  0.000  0.000  0.000  0.000  0.000  0.000  0.000  0.002
   38  0.069  0.004  0.002  0.005  0.000  0.000  0.000  0.000  0.000  0.000  0.000  0.000  0.000  0.000  0.000  0.000  0.082
   39  0.023  0.001  0.000  0.001  0.000  0.000  0.000  0.000  0.000  0.000  0.000  0.000  0.000  0.000  0.000  0.000  0.026
   40  0.040  0.000  0.000  0.002  0.000  0.001  0.000  0.000  0.000  0.000  0.000  0.000  0.000  0.000  0.000  0.000  0.044
tot    0.135  0.203  0.335  0.159  0.001  0.003  0.002  0.001  0.004  0.001  0.001  0.003  0.001  0.000  0.001  0.001  0.851
```

The filled states of r²SCAN, per eV and atom, summed from VASP's projections with a Gaussian of standard deviation 0.15 eV, and the two spectra in barns per eV and atom, are below. Rows with next to no filled states are left out.

| Binding energy (eV) | F s | F p | Ge s | Ge p | Ge d | Sb s | Sb p | Sb d | Sb f | Bi s | Bi p | Bi d | At 1.5 keV | At 6 keV |
| --- | --- | --- | --- | --- | --- | --- | --- | --- | --- | --- | --- | --- | --- | --- |
| -0.4 | 0.000 | 0.001 | 0.000 | 0.000 | 0.000 | 0.000 | 0.000 | 0.000 | 0.000 | 0.000 | 0.000 | 0.000 | 6.53 | 0.223 |
| -0.2 | 0.000 | 0.034 | 0.000 | 0.000 | 0.000 | 0.000 | 0.000 | 0.000 | 0.000 | 0.004 | 0.000 | 0.000 | 23 | 0.769 |
| 0.0 | 0.000 | 0.189 | 0.000 | 0.000 | 0.001 | 0.000 | 0.000 | 0.001 | 0.000 | 0.019 | 0.002 | 0.000 | 50.3 | 1.64 |
| 0.2 | 0.001 | 0.289 | 0.000 | 0.001 | 0.001 | 0.000 | 0.000 | 0.001 | 0.001 | 0.030 | 0.003 | 0.001 | 78 | 2.36 |
| 0.4 | 0.001 | 0.329 | 0.000 | 0.001 | 0.001 | 0.000 | 0.000 | 0.001 | 0.002 | 0.030 | 0.002 | 0.000 | 107 | 2.6 |
| 0.6 | 0.001 | 0.711 | 0.000 | 0.001 | 0.002 | 0.000 | 0.000 | 0.002 | 0.004 | 0.019 | 0.002 | 0.000 | 152 | 2.56 |
| 0.8 | 0.001 | 1.191 | 0.000 | 0.001 | 0.003 | 0.000 | 0.001 | 0.004 | 0.007 | 0.014 | 0.002 | 0.001 | 203 | 2.55 |
| 1.0 | 0.001 | 1.337 | 0.000 | 0.002 | 0.003 | 0.000 | 0.001 | 0.006 | 0.009 | 0.009 | 0.002 | 0.001 | 237 | 2.58 |
| 1.2 | 0.001 | 1.273 | 0.000 | 0.001 | 0.004 | 0.000 | 0.001 | 0.008 | 0.009 | 0.006 | 0.002 | 0.001 | 254 | 2.62 |
| 1.4 | 0.002 | 1.300 | 0.000 | 0.001 | 0.004 | 0.000 | 0.002 | 0.011 | 0.012 | 0.005 | 0.002 | 0.002 | 272 | 2.8 |
| 1.6 | 0.002 | 1.328 | 0.000 | 0.002 | 0.006 | 0.000 | 0.003 | 0.016 | 0.014 | 0.004 | 0.003 | 0.002 | 289 | 3.08 |
| 1.8 | 0.002 | 1.174 | 0.000 | 0.002 | 0.008 | 0.000 | 0.004 | 0.021 | 0.012 | 0.003 | 0.003 | 0.003 | 291 | 3.27 |
| 2.0 | 0.002 | 0.952 | 0.000 | 0.002 | 0.009 | 0.000 | 0.004 | 0.022 | 0.009 | 0.002 | 0.003 | 0.003 | 275 | 3.29 |
| 2.2 | 0.002 | 0.799 | 0.000 | 0.002 | 0.008 | 0.001 | 0.003 | 0.019 | 0.006 | 0.002 | 0.003 | 0.004 | 252 | 3.22 |
| 2.4 | 0.002 | 0.735 | 0.000 | 0.002 | 0.007 | 0.001 | 0.003 | 0.018 | 0.004 | 0.002 | 0.004 | 0.004 | 231 | 3.16 |
| 2.6 | 0.003 | 0.661 | 0.000 | 0.002 | 0.005 | 0.001 | 0.004 | 0.016 | 0.003 | 0.002 | 0.006 | 0.004 | 209 | 3.07 |
| 2.8 | 0.003 | 0.581 | 0.001 | 0.002 | 0.005 | 0.001 | 0.004 | 0.013 | 0.002 | 0.002 | 0.009 | 0.003 | 182 | 2.92 |
| 3.0 | 0.004 | 0.460 | 0.001 | 0.003 | 0.004 | 0.001 | 0.004 | 0.009 | 0.002 | 0.002 | 0.011 | 0.003 | 151 | 2.74 |
| 3.2 | 0.004 | 0.335 | 0.000 | 0.004 | 0.003 | 0.001 | 0.004 | 0.005 | 0.001 | 0.002 | 0.014 | 0.002 | 121 | 2.58 |
| 3.4 | 0.003 | 0.247 | 0.000 | 0.003 | 0.002 | 0.001 | 0.005 | 0.003 | 0.001 | 0.002 | 0.016 | 0.002 | 98.9 | 2.45 |
| 3.6 | 0.003 | 0.186 | 0.000 | 0.005 | 0.001 | 0.000 | 0.006 | 0.001 | 0.001 | 0.002 | 0.014 | 0.002 | 95.9 | 2.58 |
| 3.8 | 0.006 | 0.236 | 0.000 | 0.015 | 0.001 | 0.001 | 0.018 | 0.001 | 0.001 | 0.002 | 0.009 | 0.001 | 127 | 3.43 |
| 4.0 | 0.014 | 0.446 | 0.001 | 0.027 | 0.001 | 0.001 | 0.057 | 0.001 | 0.003 | 0.004 | 0.007 | 0.002 | 178 | 4.82 |
| 4.2 | 0.018 | 0.557 | 0.001 | 0.032 | 0.001 | 0.001 | 0.078 | 0.001 | 0.003 | 0.004 | 0.008 | 0.002 | 204 | 5.54 |
| 4.4 | 0.012 | 0.403 | 0.001 | 0.026 | 0.000 | 0.001 | 0.050 | 0.001 | 0.002 | 0.003 | 0.010 | 0.002 | 180 | 5 |
| 4.6 | 0.006 | 0.268 | 0.001 | 0.015 | 0.000 | 0.001 | 0.035 | 0.001 | 0.002 | 0.002 | 0.011 | 0.001 | 137 | 3.98 |
| 4.8 | 0.005 | 0.227 | 0.001 | 0.009 | 0.000 | 0.001 | 0.035 | 0.001 | 0.002 | 0.002 | 0.012 | 0.001 | 102 | 3.12 |
| 5.0 | 0.003 | 0.159 | 0.000 | 0.006 | 0.000 | 0.001 | 0.024 | 0.000 | 0.001 | 0.001 | 0.010 | 0.000 | 68.8 | 2.18 |
| 5.2 | 0.001 | 0.058 | 0.000 | 0.003 | 0.000 | 0.000 | 0.007 | 0.000 | 0.000 | 0.000 | 0.004 | 0.000 | 35.6 | 1.15 |
| 5.4 | 0.000 | 0.006 | 0.000 | 0.000 | 0.000 | 0.000 | 0.001 | 0.000 | 0.000 | 0.000 | 0.000 | 0.000 | 12.8 | 0.422 |
| 5.6 | 0.000 | 0.000 | 0.000 | 0.000 | 0.000 | 0.000 | 0.000 | 0.000 | 0.000 | 0.000 | 0.000 | 0.000 | 4.62 | 0.188 |
| 5.8 | 0.001 | 0.002 | 0.001 | 0.000 | 0.000 | 0.000 | 0.000 | 0.000 | 0.000 | 0.001 | 0.000 | 0.000 | 6.22 | 0.315 |
| 6.0 | 0.001 | 0.007 | 0.003 | 0.000 | 0.000 | 0.001 | 0.000 | 0.000 | 0.000 | 0.004 | 0.000 | 0.000 | 12.9 | 0.659 |
| 6.2 | 0.003 | 0.015 | 0.006 | 0.000 | 0.000 | 0.001 | 0.000 | 0.000 | 0.000 | 0.006 | 0.000 | 0.000 | 22.9 | 1.15 |
| 6.4 | 0.004 | 0.025 | 0.010 | 0.000 | 0.000 | 0.002 | 0.000 | 0.000 | 0.000 | 0.008 | 0.001 | 0.000 | 36 | 1.77 |
| 6.6 | 0.006 | 0.040 | 0.019 | 0.000 | 0.000 | 0.003 | 0.000 | 0.000 | 0.000 | 0.009 | 0.001 | 0.000 | 52.9 | 2.54 |
| 6.8 | 0.009 | 0.063 | 0.032 | 0.000 | 0.000 | 0.005 | 0.000 | 0.000 | 0.000 | 0.010 | 0.001 | 0.000 | 71.9 | 3.45 |
| 7.0 | 0.010 | 0.064 | 0.025 | 0.000 | 0.000 | 0.017 | 0.000 | 0.000 | 0.000 | 0.007 | 0.001 | 0.000 | 94.6 | 4.65 |
| 7.2 | 0.018 | 0.095 | 0.012 | 0.000 | 0.000 | 0.065 | 0.000 | 0.000 | 0.000 | 0.009 | 0.001 | 0.000 | 120 | 6.07 |
| 7.4 | 0.022 | 0.122 | 0.008 | 0.000 | 0.000 | 0.094 | 0.001 | 0.000 | 0.000 | 0.009 | 0.002 | 0.000 | 121 | 6.2 |
| 7.6 | 0.010 | 0.055 | 0.002 | 0.000 | 0.000 | 0.045 | 0.000 | 0.000 | 0.000 | 0.003 | 0.001 | 0.000 | 81.2 | 4.2 |
| 7.8 | 0.001 | 0.006 | 0.000 | 0.000 | 0.000 | 0.005 | 0.000 | 0.000 | 0.000 | 0.001 | 0.000 | 0.000 | 37.5 | 2.02 |
| 8.0 | 0.000 | 0.003 | 0.000 | 0.000 | 0.000 | 0.001 | 0.000 | 0.000 | 0.000 | 0.007 | 0.000 | 0.000 | 27 | 1.68 |
| 8.2 | 0.002 | 0.016 | 0.001 | 0.000 | 0.000 | 0.004 | 0.000 | 0.000 | 0.000 | 0.033 | 0.000 | 0.000 | 46.8 | 3.09 |
| 8.4 | 0.004 | 0.033 | 0.002 | 0.000 | 0.000 | 0.008 | 0.001 | 0.000 | 0.000 | 0.067 | 0.000 | 0.000 | 72.5 | 4.83 |
| 8.6 | 0.004 | 0.035 | 0.003 | 0.001 | 0.000 | 0.006 | 0.001 | 0.000 | 0.000 | 0.078 | 0.000 | 0.000 | 83.7 | 5.63 |
| 8.8 | 0.002 | 0.028 | 0.003 | 0.000 | 0.000 | 0.003 | 0.001 | 0.000 | 0.000 | 0.065 | 0.000 | 0.000 | 79.1 | 5.39 |
| 9.0 | 0.002 | 0.030 | 0.002 | 0.000 | 0.000 | 0.004 | 0.001 | 0.000 | 0.000 | 0.069 | 0.000 | 0.000 | 64.1 | 4.41 |
| 9.2 | 0.001 | 0.014 | 0.001 | 0.000 | 0.000 | 0.002 | 0.000 | 0.000 | 0.000 | 0.032 | 0.000 | 0.000 | 39.1 | 2.7 |
| 9.4 | 0.000 | 0.001 | 0.000 | 0.000 | 0.000 | 0.000 | 0.000 | 0.000 | 0.000 | 0.003 | 0.000 | 0.000 | 15.2 | 1.05 |
| 19.6 | 0.000 | 0.000 | 0.000 | 0.000 | 0.000 | 0.000 | 0.000 | 0.000 | 0.000 | 0.000 | 0.000 | 0.000 | 22.2 | 0.447 |
| 19.8 | 0.014 | 0.000 | 0.000 | 0.000 | 0.005 | 0.000 | 0.000 | 0.000 | 0.000 | 0.000 | 0.000 | 0.001 | 81.8 | 1.79 |
| 20.0 | 0.071 | 0.000 | 0.000 | 0.001 | 0.027 | 0.000 | 0.000 | 0.000 | 0.000 | 0.000 | 0.000 | 0.006 | 204 | 5.15 |
| 20.2 | 0.081 | 0.000 | 0.000 | 0.001 | 0.026 | 0.000 | 0.000 | 0.000 | 0.000 | 0.000 | 0.000 | 0.030 | 414 | 12 |
| 20.4 | 0.129 | 0.000 | 0.000 | 0.000 | 0.030 | 0.000 | 0.000 | 0.001 | 0.000 | 0.000 | 0.000 | 0.105 | 743 | 22.6 |
| 20.6 | 0.253 | 0.000 | 0.000 | 0.000 | 0.062 | 0.000 | 0.000 | 0.006 | 0.000 | 0.001 | 0.001 | 0.144 | 1170 | 36.1 |
| 20.8 | 0.370 | 0.001 | 0.000 | 0.001 | 0.045 | 0.000 | 0.002 | 0.025 | 0.000 | 0.001 | 0.000 | 0.176 | 1780 | 57.3 |
| 21.0 | 0.416 | 0.002 | 0.000 | 0.002 | 0.018 | 0.000 | 0.003 | 0.036 | 0.001 | 0.000 | 0.000 | 0.376 | 2710 | 94.2 |
| 21.2 | 0.365 | 0.003 | 0.001 | 0.003 | 0.013 | 0.001 | 0.003 | 0.026 | 0.001 | 0.000 | 0.000 | 0.833 | 3600 | 132 |
| 21.4 | 0.293 | 0.003 | 0.001 | 0.002 | 0.022 | 0.002 | 0.004 | 0.017 | 0.001 | 0.000 | 0.000 | 0.936 | 3590 | 134 |
| 21.6 | 0.212 | 0.002 | 0.000 | 0.001 | 0.019 | 0.002 | 0.003 | 0.013 | 0.001 | 0.000 | 0.000 | 0.452 | 2550 | 93.8 |
| 21.8 | 0.185 | 0.001 | 0.001 | 0.002 | 0.011 | 0.001 | 0.004 | 0.004 | 0.001 | 0.000 | 0.000 | 0.095 | 1570 | 52.4 |
| 22.0 | 0.506 | 0.004 | 0.001 | 0.006 | 0.023 | 0.001 | 0.011 | 0.003 | 0.004 | 0.000 | 0.001 | 0.085 | 1380 | 39.5 |
| 22.2 | 0.825 | 0.006 | 0.001 | 0.008 | 0.022 | 0.002 | 0.020 | 0.005 | 0.007 | 0.001 | 0.001 | 0.120 | 1590 | 42.7 |
| 22.4 | 0.693 | 0.004 | 0.000 | 0.005 | 0.019 | 0.002 | 0.016 | 0.003 | 0.006 | 0.002 | 0.001 | 0.123 | 1650 | 42.9 |
| 22.6 | 0.558 | 0.003 | 0.000 | 0.004 | 0.113 | 0.001 | 0.012 | 0.001 | 0.004 | 0.002 | 0.002 | 0.111 | 1540 | 36 |
| 22.8 | 0.286 | 0.002 | 0.002 | 0.002 | 0.373 | 0.003 | 0.005 | 0.000 | 0.002 | 0.001 | 0.001 | 0.043 | 1420 | 26.8 |
| 23.0 | 0.315 | 0.004 | 0.008 | 0.001 | 0.400 | 0.015 | 0.001 | 0.000 | 0.000 | 0.001 | 0.001 | 0.016 | 1320 | 20.8 |
| 23.2 | 0.393 | 0.005 | 0.008 | 0.000 | 0.369 | 0.025 | 0.001 | 0.000 | 0.000 | 0.001 | 0.001 | 0.013 | 1110 | 16.6 |
| 23.4 | 0.168 | 0.002 | 0.004 | 0.000 | 0.162 | 0.010 | 0.000 | 0.000 | 0.000 | 0.001 | 0.000 | 0.004 | 736 | 10.7 |
| 23.6 | 0.039 | 0.001 | 0.001 | 0.000 | 0.074 | 0.001 | 0.000 | 0.000 | 0.000 | 0.000 | 0.000 | 0.001 | 459 | 5.73 |
| 23.8 | 0.065 | 0.002 | 0.000 | 0.000 | 0.189 | 0.000 | 0.000 | 0.000 | 0.000 | 0.000 | 0.000 | 0.001 | 422 | 4.21 |
| 24.0 | 0.068 | 0.003 | 0.000 | 0.000 | 0.208 | 0.000 | 0.000 | 0.000 | 0.000 | 0.000 | 0.000 | 0.001 | 444 | 4.06 |
| 24.2 | 0.061 | 0.002 | 0.000 | 0.000 | 0.195 | 0.000 | 0.000 | 0.000 | 0.000 | 0.000 | 0.000 | 0.001 | 363 | 3.25 |
| 24.4 | 0.018 | 0.001 | 0.000 | 0.000 | 0.057 | 0.000 | 0.000 | 0.000 | 0.000 | 0.000 | 0.000 | 0.000 | 199 | 1.77 |
| 24.6 | 0.001 | 0.000 | 0.000 | 0.000 | 0.003 | 0.000 | 0.000 | 0.000 | 0.000 | 0.000 | 0.000 | 0.000 | 65.8 | 0.582 |
| 27.6 | 0.000 | 0.000 | 0.000 | 0.000 | 0.000 | 0.000 | 0.000 | 0.003 | 0.000 | 0.000 | 0.000 | 0.000 | 284 | 3.91 |
| 27.8 | 0.000 | 0.000 | 0.000 | 0.000 | 0.000 | 0.000 | 0.000 | 0.091 | 0.000 | 0.000 | 0.000 | 0.000 | 1090 | 15 |
| 28.0 | 0.001 | 0.001 | 0.000 | 0.000 | 0.000 | 0.000 | 0.000 | 0.649 | 0.000 | 0.000 | 0.000 | 0.000 | 2350 | 32.4 |
| 28.2 | 0.001 | 0.001 | 0.000 | 0.000 | 0.000 | 0.000 | 0.000 | 1.043 | 0.000 | 0.000 | 0.000 | 0.000 | 2990 | 41.3 |
| 28.4 | 0.003 | 0.001 | 0.000 | 0.000 | 0.000 | 0.000 | 0.000 | 0.453 | 0.000 | 0.000 | 0.000 | 0.000 | 2610 | 36.1 |
| 28.6 | 0.024 | 0.004 | 0.000 | 0.000 | 0.000 | 0.000 | 0.000 | 0.439 | 0.000 | 0.000 | 0.000 | 0.000 | 2240 | 31 |
| 28.8 | 0.040 | 0.007 | 0.000 | 0.000 | 0.000 | 0.000 | 0.000 | 0.664 | 0.000 | 0.000 | 0.000 | 0.000 | 1970 | 27.5 |
| 29.0 | 0.015 | 0.003 | 0.000 | 0.000 | 0.000 | 0.000 | 0.000 | 0.245 | 0.000 | 0.000 | 0.000 | 0.000 | 1250 | 17.4 |
| 29.2 | 0.001 | 0.000 | 0.000 | 0.000 | 0.000 | 0.000 | 0.000 | 0.020 | 0.000 | 0.000 | 0.000 | 0.000 | 471 | 6.56 |

The peaks at 1.5 keV are below. A peak's place in LAK is the energy that has the same share of the electrons above it.

| Phase | Binding energy (eV) | In LAK (eV) | Height (b/eV per atom) | Made of |
| --- | --- | --- | --- | --- |
| F2-1 | 1.7 ± <0.1 | 1.7 | 292 | F p 61%, Sb d 26% |
| F2-1 | 4.2 ± <0.1 | 4.2 | 204 | F p 33%, Sb p 30%, Ge p 13%, F s 10% |
| F2-1 | 7.3 ± 0.1 | 7.2 | 126 | Sb s 50%, F s 21%, F p 11%, Ge s 10% |
| F2-1 | 8.6 ± 0.1 | 8.5 | 83.7 | Bi s 74% |
| F2-1 | 21.3 ± 0.3 | 21.6 | 3750 | Bi d 83%, F s 13% |
| F2-1 | 22.4 ± 0.5 | 22.9 | 1650 | F s 61%, Bi d 29% |
| F2-1 | 24.0 ± 0.3 | 24.3 | 444 | Ge d 77%, F s 21% |
| F2-1 | 28.2 ± 0.3 | 28.5 | 2990 | Sb d 100% |

### GeBiF7, a competing phase

In r²SCAN, on a 5×5×4 mesh, the highest filled level is at -1.2343 eV. The settings and the last cycles are below, and then, as a sample of VASP's projections, those of the highest filled band at the first k-point. The atoms are 14 F, 2 Ge, 2 Bi, in that order.

```
ENCUT = 500
ISMEAR = 0
SIGMA = 0.03
METAGGA = R2SCAN
LORBIT = 1
RWIGS = 0.85 1.2 1.45

       N       E                     dE             d eps       ncg     rms          rms(c)
DAV:  11    -0.235446881409E+03    0.46195E-04   -0.45897E-05  5218   0.538E-02    0.302E-01
DAV:  12    -0.235446870940E+03    0.10469E-04   -0.94384E-06  4084   0.327E-02
   1 F= -.23544687E+03 E0= -.23544687E+03  d E =-.276826E-15

band    80 # energy   -1.23425732 # occ.  2.00000000
ion      s     py     pz     px    dxy    dyz    dz2    dxz  x2-y2  fy3x2   fxyz   fyz2    fz3   fxz2   fzx2    fx3    tot
    1  0.000  0.021  0.062  0.026  0.000  0.000  0.000  0.000  0.000  0.000  0.000  0.000  0.000  0.000  0.000  0.000  0.109
    2  0.000  0.021  0.062  0.026  0.000  0.000  0.000  0.000  0.000  0.000  0.000  0.000  0.000  0.000  0.000  0.000  0.109
    3  0.000  0.029  0.000  0.001  0.000  0.000  0.000  0.000  0.000  0.000  0.000  0.000  0.000  0.000  0.000  0.000  0.031
    4  0.000  0.029  0.000  0.001  0.000  0.000  0.000  0.000  0.000  0.000  0.000  0.000  0.000  0.000  0.000  0.000  0.031
    5  0.000  0.000  0.055  0.000  0.000  0.000  0.000  0.000  0.000  0.000  0.000  0.000  0.000  0.000  0.000  0.000  0.056
    6  0.000  0.000  0.055  0.000  0.000  0.000  0.000  0.000  0.000  0.000  0.000  0.000  0.000  0.000  0.000  0.000  0.056
    7  0.001  0.000  0.002  0.032  0.000  0.000  0.000  0.000  0.000  0.000  0.000  0.000  0.000  0.000  0.000  0.000  0.036
    8  0.001  0.000  0.002  0.032  0.000  0.000  0.000  0.000  0.000  0.000  0.000  0.000  0.000  0.000  0.000  0.000  0.036
    9  0.000  0.000  0.002  0.018  0.000  0.000  0.000  0.000  0.000  0.000  0.000  0.000  0.000  0.000  0.000  0.000  0.021
   10  0.000  0.000  0.002  0.018  0.000  0.000  0.000  0.000  0.000  0.000  0.000  0.000  0.000  0.000  0.000  0.000  0.021
   11  0.001  0.020  0.006  0.002  0.000  0.000  0.000  0.000  0.000  0.000  0.000  0.000  0.000  0.000  0.000  0.000  0.029
   12  0.001  0.020  0.006  0.002  0.000  0.000  0.000  0.000  0.000  0.000  0.000  0.000  0.000  0.000  0.000  0.000  0.029
   13  0.000  0.000  0.025  0.005  0.000  0.000  0.000  0.000  0.000  0.000  0.000  0.000  0.000  0.000  0.000  0.000  0.031
   14  0.000  0.000  0.025  0.005  0.000  0.000  0.000  0.000  0.000  0.000  0.000  0.000  0.000  0.000  0.000  0.000  0.031
   15  0.001  0.000  0.000  0.000  0.000  0.000  0.009  0.000  0.000  0.000  0.000  0.000  0.000  0.000  0.000  0.000  0.011
   16  0.001  0.000  0.000  0.000  0.000  0.000  0.009  0.000  0.000  0.000  0.000  0.000  0.000  0.000  0.000  0.000  0.011
   17  0.111  0.003  0.004  0.002  0.000  0.000  0.000  0.000  0.000  0.000  0.000  0.000  0.000  0.000  0.000  0.000  0.122
   18  0.111  0.003  0.004  0.002  0.000  0.000  0.000  0.000  0.000  0.000  0.000  0.000  0.000  0.000  0.000  0.000  0.122
tot    0.229  0.150  0.316  0.173  0.001  0.000  0.019  0.001  0.000  0.001  0.000  0.000  0.001  0.000  0.000  0.000  0.891
```

In LAK, on a 5×5×4 mesh, the highest filled level is at -1.1833 eV. The settings and the last cycles are below, and then, as a sample of VASP's projections, those of the highest filled band at the first k-point. The atoms are 14 F, 2 Ge, 2 Bi, in that order.

```
ENCUT = 500
ISMEAR = 0
SIGMA = 0.03
METAGGA = LAK
LORBIT = 1
RWIGS = 0.85 1.2 1.45

       N       E                     dE             d eps       ncg     rms          rms(c)
DAV:  10     0.637449718774E+02   -0.21275E-04   -0.13634E-05  4139   0.495E-02    0.149E-02
DAV:  11     0.637449854862E+02    0.13609E-04   -0.84339E-06  4092   0.401E-02
   1 F= 0.63744985E+02 E0= 0.63744985E+02  d E =-.345891E-38

band    80 # energy   -1.18328448 # occ.  2.00000000
ion      s     py     pz     px    dxy    dyz    dz2    dxz  x2-y2  fy3x2   fxyz   fyz2    fz3   fxz2   fzx2    fx3    tot
    1  0.000  0.021  0.063  0.026  0.000  0.000  0.000  0.000  0.000  0.000  0.000  0.000  0.000  0.000  0.000  0.000  0.110
    2  0.000  0.021  0.063  0.026  0.000  0.000  0.000  0.000  0.000  0.000  0.000  0.000  0.000  0.000  0.000  0.000  0.110
    3  0.000  0.029  0.000  0.001  0.000  0.000  0.000  0.000  0.000  0.000  0.000  0.000  0.000  0.000  0.000  0.000  0.031
    4  0.000  0.029  0.000  0.001  0.000  0.000  0.000  0.000  0.000  0.000  0.000  0.000  0.000  0.000  0.000  0.000  0.031
    5  0.000  0.000  0.054  0.000  0.000  0.000  0.000  0.000  0.000  0.000  0.000  0.000  0.000  0.000  0.000  0.000  0.055
    6  0.000  0.000  0.054  0.000  0.000  0.000  0.000  0.000  0.000  0.000  0.000  0.000  0.000  0.000  0.000  0.000  0.055
    7  0.001  0.000  0.002  0.032  0.000  0.000  0.000  0.000  0.000  0.000  0.000  0.000  0.000  0.000  0.000  0.000  0.035
    8  0.001  0.000  0.002  0.032  0.000  0.000  0.000  0.000  0.000  0.000  0.000  0.000  0.000  0.000  0.000  0.000  0.035
    9  0.000  0.000  0.002  0.018  0.000  0.000  0.000  0.000  0.000  0.000  0.000  0.000  0.000  0.000  0.000  0.000  0.021
   10  0.000  0.000  0.002  0.018  0.000  0.000  0.000  0.000  0.000  0.000  0.000  0.000  0.000  0.000  0.000  0.000  0.021
   11  0.001  0.020  0.006  0.002  0.000  0.000  0.000  0.000  0.000  0.000  0.000  0.000  0.000  0.000  0.000  0.000  0.028
   12  0.001  0.020  0.006  0.002  0.000  0.000  0.000  0.000  0.000  0.000  0.000  0.000  0.000  0.000  0.000  0.000  0.028
   13  0.000  0.000  0.025  0.005  0.000  0.000  0.000  0.000  0.000  0.000  0.000  0.000  0.000  0.000  0.000  0.000  0.030
   14  0.000  0.000  0.025  0.005  0.000  0.000  0.000  0.000  0.000  0.000  0.000  0.000  0.000  0.000  0.000  0.000  0.030
   15  0.001  0.000  0.000  0.000  0.000  0.000  0.009  0.000  0.000  0.000  0.000  0.000  0.000  0.000  0.000  0.000  0.010
   16  0.001  0.000  0.000  0.000  0.000  0.000  0.009  0.000  0.000  0.000  0.000  0.000  0.000  0.000  0.000  0.000  0.010
   17  0.113  0.003  0.004  0.002  0.000  0.000  0.000  0.000  0.000  0.000  0.000  0.000  0.000  0.000  0.000  0.000  0.124
   18  0.113  0.003  0.004  0.002  0.000  0.000  0.000  0.000  0.000  0.000  0.000  0.000  0.000  0.000  0.000  0.000  0.124
tot    0.234  0.148  0.312  0.172  0.001  0.000  0.019  0.001  0.000  0.001  0.000  0.000  0.001  0.000  0.000  0.000  0.890
```

The filled states of r²SCAN, per eV and atom, summed from VASP's projections with a Gaussian of standard deviation 0.15 eV, and the two spectra in barns per eV and atom, are below. Rows with next to no filled states are left out.

| Binding energy (eV) | F s | F p | Ge s | Ge p | Ge d | Ge f | Bi s | Bi p | Bi d | At 1.5 keV | At 6 keV |
| --- | --- | --- | --- | --- | --- | --- | --- | --- | --- | --- | --- |
| -0.2 | 0.000 | 0.003 | 0.000 | 0.000 | 0.000 | 0.000 | 0.001 | 0.000 | 0.000 | 8.54 | 0.431 |
| 0.0 | 0.000 | 0.029 | 0.000 | 0.000 | 0.001 | 0.000 | 0.010 | 0.001 | 0.000 | 26.1 | 1.31 |
| 0.2 | 0.001 | 0.097 | 0.000 | 0.001 | 0.002 | 0.000 | 0.033 | 0.003 | 0.000 | 53.2 | 2.65 |
| 0.4 | 0.002 | 0.164 | 0.001 | 0.002 | 0.003 | 0.001 | 0.053 | 0.004 | 0.001 | 76.4 | 3.68 |
| 0.6 | 0.002 | 0.193 | 0.001 | 0.002 | 0.003 | 0.001 | 0.052 | 0.003 | 0.001 | 85.5 | 3.73 |
| 0.8 | 0.001 | 0.221 | 0.001 | 0.002 | 0.001 | 0.001 | 0.034 | 0.002 | 0.000 | 93.1 | 2.94 |
| 1.0 | 0.001 | 0.541 | 0.000 | 0.001 | 0.001 | 0.001 | 0.012 | 0.001 | 0.001 | 125 | 2.19 |
| 1.2 | 0.001 | 1.174 | 0.000 | 0.001 | 0.002 | 0.002 | 0.006 | 0.002 | 0.002 | 177 | 2.01 |
| 1.4 | 0.001 | 1.425 | 0.000 | 0.001 | 0.003 | 0.004 | 0.006 | 0.003 | 0.002 | 217 | 2.16 |
| 1.6 | 0.001 | 1.358 | 0.000 | 0.002 | 0.004 | 0.007 | 0.005 | 0.004 | 0.003 | 230 | 2.29 |
| 1.8 | 0.002 | 1.340 | 0.000 | 0.002 | 0.005 | 0.010 | 0.004 | 0.004 | 0.003 | 226 | 2.32 |
| 2.0 | 0.002 | 1.172 | 0.000 | 0.002 | 0.006 | 0.009 | 0.003 | 0.004 | 0.004 | 213 | 2.32 |
| 2.2 | 0.002 | 0.967 | 0.000 | 0.002 | 0.009 | 0.007 | 0.002 | 0.004 | 0.004 | 200 | 2.39 |
| 2.4 | 0.002 | 0.826 | 0.001 | 0.001 | 0.016 | 0.005 | 0.003 | 0.006 | 0.006 | 199 | 2.65 |
| 2.6 | 0.003 | 0.824 | 0.001 | 0.002 | 0.025 | 0.003 | 0.004 | 0.008 | 0.008 | 204 | 2.95 |
| 2.8 | 0.003 | 0.735 | 0.001 | 0.002 | 0.023 | 0.002 | 0.005 | 0.009 | 0.007 | 198 | 3.03 |
| 3.0 | 0.003 | 0.665 | 0.001 | 0.003 | 0.020 | 0.002 | 0.004 | 0.011 | 0.005 | 187 | 2.99 |
| 3.2 | 0.004 | 0.685 | 0.001 | 0.003 | 0.018 | 0.001 | 0.004 | 0.014 | 0.005 | 177 | 3.05 |
| 3.4 | 0.004 | 0.596 | 0.001 | 0.004 | 0.015 | 0.001 | 0.004 | 0.017 | 0.005 | 163 | 3.12 |
| 3.6 | 0.004 | 0.467 | 0.001 | 0.006 | 0.012 | 0.000 | 0.003 | 0.022 | 0.004 | 138 | 2.98 |
| 3.8 | 0.003 | 0.314 | 0.001 | 0.005 | 0.009 | 0.000 | 0.002 | 0.023 | 0.003 | 103 | 2.45 |
| 4.0 | 0.001 | 0.130 | 0.000 | 0.003 | 0.004 | 0.000 | 0.001 | 0.012 | 0.001 | 68.5 | 1.78 |
| 4.2 | 0.002 | 0.065 | 0.000 | 0.007 | 0.001 | 0.000 | 0.004 | 0.003 | 0.001 | 63.4 | 1.72 |
| 4.4 | 0.006 | 0.203 | 0.001 | 0.030 | 0.001 | 0.001 | 0.011 | 0.005 | 0.002 | 95.1 | 2.51 |
| 4.6 | 0.009 | 0.353 | 0.001 | 0.054 | 0.001 | 0.001 | 0.012 | 0.009 | 0.003 | 134 | 3.39 |
| 4.8 | 0.008 | 0.373 | 0.001 | 0.059 | 0.001 | 0.002 | 0.006 | 0.013 | 0.003 | 154 | 3.8 |
| 5.0 | 0.006 | 0.388 | 0.001 | 0.061 | 0.001 | 0.002 | 0.003 | 0.019 | 0.002 | 154 | 3.83 |
| 5.2 | 0.005 | 0.379 | 0.001 | 0.059 | 0.001 | 0.002 | 0.002 | 0.025 | 0.002 | 136 | 3.44 |
| 5.4 | 0.003 | 0.247 | 0.001 | 0.038 | 0.000 | 0.001 | 0.002 | 0.018 | 0.001 | 94.3 | 2.45 |
| 5.6 | 0.001 | 0.064 | 0.000 | 0.010 | 0.000 | 0.000 | 0.001 | 0.005 | 0.000 | 46.1 | 1.23 |
| 5.8 | 0.000 | 0.006 | 0.000 | 0.001 | 0.000 | 0.000 | 0.000 | 0.000 | 0.000 | 15.8 | 0.466 |
| 6.0 | 0.000 | 0.002 | 0.001 | 0.000 | 0.000 | 0.000 | 0.001 | 0.000 | 0.000 | 6.63 | 0.278 |
| 6.2 | 0.001 | 0.005 | 0.002 | 0.000 | 0.000 | 0.000 | 0.003 | 0.000 | 0.000 | 8.09 | 0.411 |
| 6.4 | 0.001 | 0.010 | 0.003 | 0.001 | 0.000 | 0.000 | 0.005 | 0.000 | 0.000 | 13.3 | 0.687 |
| 6.6 | 0.002 | 0.016 | 0.006 | 0.001 | 0.000 | 0.000 | 0.007 | 0.001 | 0.000 | 20.1 | 1.03 |
| 6.8 | 0.002 | 0.020 | 0.007 | 0.001 | 0.000 | 0.000 | 0.008 | 0.001 | 0.000 | 29.3 | 1.48 |
| 7.0 | 0.004 | 0.029 | 0.013 | 0.001 | 0.000 | 0.000 | 0.010 | 0.001 | 0.000 | 47.4 | 2.33 |
| 7.2 | 0.007 | 0.058 | 0.028 | 0.001 | 0.000 | 0.000 | 0.016 | 0.002 | 0.000 | 79.1 | 3.77 |
| 7.4 | 0.014 | 0.113 | 0.059 | 0.001 | 0.000 | 0.000 | 0.019 | 0.004 | 0.001 | 111 | 5.19 |
| 7.6 | 0.016 | 0.135 | 0.075 | 0.001 | 0.000 | 0.000 | 0.012 | 0.004 | 0.001 | 113 | 5.2 |
| 7.8 | 0.008 | 0.069 | 0.039 | 0.000 | 0.000 | 0.000 | 0.004 | 0.002 | 0.001 | 77.2 | 3.52 |
| 8.0 | 0.001 | 0.011 | 0.006 | 0.000 | 0.000 | 0.000 | 0.001 | 0.000 | 0.000 | 36.2 | 1.71 |
| 8.2 | 0.000 | 0.002 | 0.001 | 0.000 | 0.000 | 0.000 | 0.004 | 0.000 | 0.000 | 23.8 | 1.4 |
| 8.4 | 0.001 | 0.012 | 0.002 | 0.001 | 0.000 | 0.000 | 0.026 | 0.000 | 0.000 | 44.7 | 2.92 |
| 8.6 | 0.004 | 0.035 | 0.006 | 0.002 | 0.001 | 0.000 | 0.071 | 0.000 | 0.000 | 84.6 | 5.59 |
| 8.8 | 0.006 | 0.057 | 0.011 | 0.002 | 0.001 | 0.000 | 0.115 | 0.001 | 0.000 | 118 | 7.82 |
| 9.0 | 0.005 | 0.057 | 0.011 | 0.002 | 0.001 | 0.000 | 0.117 | 0.001 | 0.000 | 123 | 8.22 |
| 9.2 | 0.003 | 0.045 | 0.009 | 0.002 | 0.000 | 0.000 | 0.087 | 0.000 | 0.000 | 102 | 6.84 |
| 9.4 | 0.002 | 0.033 | 0.009 | 0.001 | 0.000 | 0.000 | 0.056 | 0.000 | 0.000 | 70.1 | 4.68 |
| 9.6 | 0.001 | 0.016 | 0.005 | 0.000 | 0.000 | 0.000 | 0.026 | 0.000 | 0.000 | 38.4 | 2.56 |
| 9.8 | 0.000 | 0.003 | 0.001 | 0.000 | 0.000 | 0.000 | 0.005 | 0.000 | 0.000 | 15.3 | 1.01 |
| 20.2 | 0.001 | 0.000 | 0.000 | 0.000 | 0.000 | 0.000 | 0.000 | 0.000 | 0.002 | 118 | 4.24 |
| 20.4 | 0.025 | 0.000 | 0.000 | 0.000 | 0.002 | 0.000 | 0.000 | 0.000 | 0.037 | 432 | 15.3 |
| 20.6 | 0.120 | 0.000 | 0.000 | 0.000 | 0.013 | 0.000 | 0.000 | 0.000 | 0.167 | 1050 | 36.4 |
| 20.8 | 0.279 | 0.000 | 0.000 | 0.000 | 0.067 | 0.000 | 0.001 | 0.001 | 0.316 | 1860 | 63.1 |
| 21.0 | 0.425 | 0.001 | 0.000 | 0.001 | 0.134 | 0.000 | 0.001 | 0.001 | 0.429 | 2670 | 91.8 |
| 21.2 | 0.363 | 0.002 | 0.001 | 0.002 | 0.121 | 0.000 | 0.001 | 0.001 | 0.538 | 3620 | 130 |
| 21.4 | 0.240 | 0.003 | 0.001 | 0.003 | 0.077 | 0.000 | 0.001 | 0.001 | 1.070 | 4670 | 175 |
| 21.6 | 0.228 | 0.003 | 0.001 | 0.002 | 0.097 | 0.000 | 0.001 | 0.001 | 1.364 | 4820 | 184 |
| 21.8 | 0.171 | 0.002 | 0.000 | 0.001 | 0.088 | 0.000 | 0.000 | 0.000 | 0.730 | 3440 | 131 |
| 22.0 | 0.043 | 0.000 | 0.000 | 0.000 | 0.023 | 0.000 | 0.000 | 0.000 | 0.143 | 1670 | 62 |
| 22.2 | 0.042 | 0.000 | 0.000 | 0.000 | 0.002 | 0.000 | 0.000 | 0.000 | 0.022 | 918 | 30.5 |
| 22.4 | 0.372 | 0.001 | 0.000 | 0.006 | 0.003 | 0.001 | 0.002 | 0.002 | 0.111 | 1340 | 39.2 |
| 22.6 | 1.091 | 0.004 | 0.001 | 0.024 | 0.010 | 0.005 | 0.003 | 0.004 | 0.237 | 2010 | 56.7 |
| 22.8 | 1.120 | 0.004 | 0.001 | 0.029 | 0.012 | 0.006 | 0.003 | 0.002 | 0.177 | 1970 | 53.8 |
| 23.0 | 0.408 | 0.001 | 0.000 | 0.011 | 0.006 | 0.002 | 0.002 | 0.001 | 0.058 | 1370 | 33.2 |
| 23.2 | 0.063 | 0.000 | 0.002 | 0.001 | 0.109 | 0.000 | 0.000 | 0.000 | 0.007 | 1310 | 18.9 |
| 23.4 | 0.217 | 0.003 | 0.016 | 0.000 | 1.029 | 0.000 | 0.000 | 0.000 | 0.008 | 2060 | 19.7 |
| 23.6 | 0.423 | 0.006 | 0.031 | 0.000 | 1.663 | 0.000 | 0.001 | 0.001 | 0.014 | 2370 | 21.5 |
| 23.8 | 0.158 | 0.002 | 0.012 | 0.000 | 0.460 | 0.000 | 0.000 | 0.000 | 0.005 | 1550 | 14.3 |
| 24.0 | 0.012 | 0.000 | 0.001 | 0.000 | 0.022 | 0.000 | 0.000 | 0.000 | 0.000 | 627 | 5.94 |
| 24.2 | 0.010 | 0.000 | 0.000 | 0.000 | 0.032 | 0.000 | 0.000 | 0.000 | 0.000 | 479 | 4.36 |
| 24.4 | 0.125 | 0.004 | 0.000 | 0.000 | 0.386 | 0.000 | 0.000 | 0.000 | 0.001 | 915 | 8.12 |
| 24.6 | 0.269 | 0.009 | 0.000 | 0.000 | 0.827 | 0.000 | 0.000 | 0.000 | 0.003 | 1180 | 10.5 |
| 24.8 | 0.103 | 0.004 | 0.000 | 0.000 | 0.315 | 0.000 | 0.000 | 0.000 | 0.001 | 843 | 7.47 |
| 25.0 | 0.007 | 0.000 | 0.000 | 0.000 | 0.021 | 0.000 | 0.000 | 0.000 | 0.000 | 326 | 2.89 |

The peaks at 1.5 keV are below. A peak's place in LAK is the energy that has the same share of the electrons above it.

| Phase | Binding energy (eV) | In LAK (eV) | Height (b/eV per atom) | Made of |
| --- | --- | --- | --- | --- |
| GeBiF7 | 1.6 ± <0.1 | 1.6 | 230 | F p 87% |
| GeBiF7 | 4.9 ± <0.1 | 4.9 | 156 | Ge p 36%, F p 35% |
| GeBiF7 | 7.5 ± 0.1 | 7.4 | 118 | Ge s 53%, F s 16%, F p 13%, Bi s 11% |
| GeBiF7 | 8.9 ± 0.1 | 8.8 | 125 | Bi s 76% |
| GeBiF7 | 21.5 ± 0.2 | 21.7 | 4930 | Bi d 89% |
| GeBiF7 | 22.7 ± 0.6 | 23.3 | 2100 | F s 64%, Bi d 34% |
| GeBiF7 | 23.6 ± 0.2 | 23.8 | 2370 | Ge d 80%, F s 17% |
| GeBiF7 | 24.6 ± 0.3 | 24.9 | 1180 | Ge d 78%, F s 21% |

### SbF5, a competing phase

In r²SCAN, on a 8×6×6 mesh, the highest filled level is at -1.9982 eV. The settings and the last cycles are below, and then, as a sample of VASP's projections, those of the highest filled band at the first k-point. The atoms are 5 F, 1 Sb, in that order.

```
ENCUT = 500
ISMEAR = 0
SIGMA = 0.03
METAGGA = R2SCAN
LORBIT = 1
RWIGS = 0.85 1.39

       N       E                     dE             d eps       ncg     rms          rms(c)
DAV:   6    -0.555602831515E+02    0.58305E-04   -0.20258E-04 14728   0.952E-01    0.189E-02
DAV:   7    -0.555602778575E+02    0.52940E-05   -0.17076E-05  8272   0.384E-02
   1 F= -.55560278E+02 E0= -.55560278E+02  d E =-.296092E-21

band    25 # energy   -2.39265785 # occ.  2.00000000
ion      s     py     pz     px    dxy    dyz    dz2    dxz  x2-y2  fy3x2   fxyz   fyz2    fz3   fxz2   fzx2    fx3    tot
    1  0.000  0.049  0.000  0.003  0.000  0.000  0.000  0.000  0.000  0.000  0.000  0.000  0.000  0.000  0.000  0.000  0.053
    2  0.000  0.009  0.000  0.001  0.000  0.000  0.000  0.000  0.000  0.000  0.000  0.000  0.000  0.000  0.000  0.000  0.009
    3  0.000  0.049  0.000  0.003  0.000  0.000  0.000  0.000  0.000  0.000  0.000  0.000  0.000  0.000  0.000  0.000  0.053
    4  0.000  0.310  0.000  0.033  0.000  0.000  0.000  0.000  0.000  0.000  0.000  0.000  0.000  0.000  0.000  0.000  0.344
    5  0.000  0.310  0.000  0.033  0.000  0.000  0.000  0.000  0.000  0.000  0.000  0.000  0.000  0.000  0.000  0.000  0.344
    6  0.000  0.001  0.000  0.000  0.000  0.000  0.000  0.000  0.000  0.010  0.000  0.000  0.000  0.000  0.000  0.020  0.031
tot    0.001  0.729  0.000  0.073  0.000  0.000  0.000  0.000  0.000  0.010  0.000  0.000  0.000  0.000  0.000  0.020  0.833
```

In LAK, on a 8×6×6 mesh, the highest filled level is at -1.9556 eV. The settings and the last cycles are below, and then, as a sample of VASP's projections, those of the highest filled band at the first k-point. The atoms are 5 F, 1 Sb, in that order.

```
ENCUT = 500
ISMEAR = 0
SIGMA = 0.03
METAGGA = LAK
LORBIT = 1
RWIGS = 0.85 1.39

       N       E                     dE             d eps       ncg     rms          rms(c)
DAV:  13     0.709561980843E+01    0.66400E-05   -0.21760E-06  6656   0.459E-02    0.325E-03
DAV:  14     0.709562417016E+01    0.43617E-05   -0.15999E-06  6872   0.380E-02
   1 F= 0.70956242E+01 E0= 0.70956242E+01  d E =-.149040E-25

band    25 # energy   -2.34444091 # occ.  2.00000000
ion      s     py     pz     px    dxy    dyz    dz2    dxz  x2-y2  fy3x2   fxyz   fyz2    fz3   fxz2   fzx2    fx3    tot
    1  0.000  0.028  0.000  0.037  0.000  0.000  0.000  0.000  0.000  0.000  0.000  0.000  0.000  0.000  0.000  0.000  0.065
    2  0.000  0.009  0.000  0.000  0.000  0.000  0.000  0.000  0.000  0.000  0.000  0.000  0.000  0.000  0.000  0.000  0.009
    3  0.000  0.028  0.000  0.037  0.000  0.000  0.000  0.000  0.000  0.000  0.000  0.000  0.000  0.000  0.000  0.000  0.065
    4  0.000  0.276  0.000  0.054  0.000  0.000  0.000  0.000  0.000  0.000  0.000  0.000  0.000  0.000  0.000  0.000  0.331
    5  0.000  0.276  0.000  0.054  0.000  0.000  0.000  0.000  0.000  0.000  0.000  0.000  0.000  0.000  0.000  0.000  0.331
    6  0.000  0.000  0.000  0.001  0.000  0.000  0.000  0.000  0.000  0.017  0.000  0.000  0.000  0.000  0.000  0.012  0.031
tot    0.001  0.617  0.000  0.183  0.000  0.000  0.000  0.000  0.000  0.017  0.000  0.000  0.000  0.000  0.000  0.012  0.832
```

The filled states of r²SCAN, per eV and atom, summed from VASP's projections with a Gaussian of standard deviation 0.15 eV, and the two spectra in barns per eV and atom, are below. Rows with next to no filled states are left out.

| Binding energy (eV) | F s | F p | Sb s | Sb p | Sb d | Sb f | At 1.5 keV | At 6 keV |
| --- | --- | --- | --- | --- | --- | --- | --- | --- |
| -0.4 | 0.000 | 0.006 | 0.000 | 0.000 | 0.000 | 0.000 | 11.8 | 0.0712 |
| -0.2 | 0.000 | 0.133 | 0.000 | 0.000 | 0.000 | 0.000 | 42.2 | 0.263 |
| 0.0 | 0.000 | 0.606 | 0.000 | 0.000 | 0.001 | 0.001 | 100 | 0.667 |
| 0.2 | 0.000 | 0.934 | 0.000 | 0.001 | 0.005 | 0.008 | 183 | 1.33 |
| 0.4 | 0.001 | 1.521 | 0.000 | 0.003 | 0.016 | 0.024 | 278 | 2.22 |
| 0.6 | 0.002 | 1.793 | 0.000 | 0.004 | 0.026 | 0.033 | 357 | 3.1 |
| 0.8 | 0.003 | 1.557 | 0.000 | 0.004 | 0.039 | 0.029 | 400 | 3.77 |
| 1.0 | 0.004 | 1.422 | 0.000 | 0.004 | 0.055 | 0.024 | 401 | 4.01 |
| 1.2 | 0.003 | 1.114 | 0.000 | 0.003 | 0.045 | 0.017 | 346 | 3.56 |
| 1.4 | 0.002 | 0.771 | 0.000 | 0.004 | 0.026 | 0.012 | 266 | 2.79 |
| 1.6 | 0.003 | 0.694 | 0.001 | 0.006 | 0.021 | 0.011 | 206 | 2.23 |
| 1.8 | 0.003 | 0.555 | 0.001 | 0.007 | 0.018 | 0.008 | 162 | 1.84 |
| 2.0 | 0.002 | 0.338 | 0.000 | 0.007 | 0.010 | 0.005 | 128 | 1.58 |
| 2.2 | 0.002 | 0.343 | 0.001 | 0.012 | 0.005 | 0.008 | 128 | 1.78 |
| 2.4 | 0.004 | 0.605 | 0.003 | 0.024 | 0.011 | 0.014 | 166 | 2.48 |
| 2.6 | 0.006 | 0.755 | 0.005 | 0.030 | 0.019 | 0.014 | 200 | 3.07 |
| 2.8 | 0.005 | 0.593 | 0.005 | 0.025 | 0.018 | 0.008 | 195 | 3.13 |
| 3.0 | 0.004 | 0.368 | 0.005 | 0.016 | 0.017 | 0.003 | 179 | 3.24 |
| 3.2 | 0.007 | 0.323 | 0.005 | 0.038 | 0.013 | 0.002 | 196 | 4.35 |
| 3.4 | 0.020 | 0.571 | 0.003 | 0.114 | 0.007 | 0.006 | 244 | 6.21 |
| 3.6 | 0.025 | 0.699 | 0.003 | 0.145 | 0.006 | 0.006 | 269 | 7.21 |
| 3.8 | 0.019 | 0.506 | 0.008 | 0.104 | 0.006 | 0.003 | 238 | 6.53 |
| 4.0 | 0.013 | 0.340 | 0.014 | 0.066 | 0.008 | 0.002 | 173 | 4.79 |
| 4.2 | 0.006 | 0.145 | 0.009 | 0.026 | 0.005 | 0.001 | 98.5 | 2.74 |
| 4.4 | 0.001 | 0.022 | 0.002 | 0.004 | 0.001 | 0.000 | 41.3 | 1.18 |
| 4.6 | 0.000 | 0.002 | 0.001 | 0.000 | 0.000 | 0.000 | 22.2 | 0.745 |
| 4.8 | 0.002 | 0.027 | 0.009 | 0.004 | 0.001 | 0.000 | 37.8 | 1.43 |
| 5.0 | 0.008 | 0.101 | 0.032 | 0.016 | 0.004 | 0.001 | 59.5 | 2.27 |
| 5.2 | 0.006 | 0.077 | 0.024 | 0.012 | 0.003 | 0.001 | 54.9 | 2.11 |
| 5.4 | 0.001 | 0.013 | 0.004 | 0.002 | 0.000 | 0.000 | 34 | 1.37 |
| 5.6 | 0.002 | 0.009 | 0.008 | 0.000 | 0.000 | 0.000 | 29.5 | 1.36 |
| 5.8 | 0.008 | 0.037 | 0.036 | 0.000 | 0.001 | 0.000 | 39.7 | 1.91 |
| 6.0 | 0.007 | 0.033 | 0.030 | 0.001 | 0.001 | 0.000 | 40.6 | 1.89 |
| 6.2 | 0.001 | 0.033 | 0.005 | 0.009 | 0.000 | 0.001 | 32.1 | 1.34 |
| 6.4 | 0.000 | 0.067 | 0.000 | 0.021 | 0.000 | 0.002 | 26.4 | 0.978 |
| 6.6 | 0.000 | 0.030 | 0.001 | 0.009 | 0.000 | 0.001 | 27.7 | 1.09 |
| 6.8 | 0.003 | 0.032 | 0.013 | 0.006 | 0.000 | 0.001 | 42.9 | 1.9 |
| 7.0 | 0.009 | 0.103 | 0.044 | 0.020 | 0.000 | 0.002 | 60.9 | 2.79 |
| 7.2 | 0.006 | 0.062 | 0.027 | 0.012 | 0.000 | 0.001 | 62.5 | 2.91 |
| 7.4 | 0.004 | 0.031 | 0.019 | 0.004 | 0.000 | 0.000 | 68 | 3.22 |
| 7.6 | 0.013 | 0.094 | 0.063 | 0.009 | 0.001 | 0.001 | 95.4 | 4.57 |
| 7.8 | 0.014 | 0.096 | 0.070 | 0.007 | 0.002 | 0.001 | 125 | 6 |
| 8.0 | 0.021 | 0.127 | 0.105 | 0.003 | 0.004 | 0.000 | 132 | 6.33 |
| 8.2 | 0.014 | 0.081 | 0.069 | 0.001 | 0.003 | 0.000 | 98.4 | 4.71 |
| 8.4 | 0.002 | 0.012 | 0.010 | 0.000 | 0.000 | 0.000 | 45.3 | 2.17 |
| 8.6 | 0.000 | 0.000 | 0.000 | 0.000 | 0.000 | 0.000 | 12.1 | 0.577 |
| 19.8 | 0.002 | 0.000 | 0.000 | 0.000 | 0.000 | 0.000 | 119 | 2.29 |
| 20.0 | 0.085 | 0.000 | 0.000 | 0.000 | 0.012 | 0.000 | 417 | 7.99 |
| 20.2 | 0.529 | 0.001 | 0.000 | 0.000 | 0.074 | 0.000 | 789 | 15.1 |
| 20.4 | 0.568 | 0.001 | 0.000 | 0.000 | 0.079 | 0.000 | 810 | 15.5 |
| 20.6 | 0.106 | 0.000 | 0.000 | 0.000 | 0.015 | 0.000 | 459 | 8.83 |
| 20.8 | 0.005 | 0.000 | 0.000 | 0.000 | 0.001 | 0.000 | 210 | 4.19 |
| 21.0 | 0.042 | 0.000 | 0.001 | 0.001 | 0.004 | 0.000 | 368 | 7.85 |
| 21.2 | 0.382 | 0.004 | 0.008 | 0.012 | 0.020 | 0.004 | 982 | 21.3 |
| 21.4 | 1.304 | 0.017 | 0.016 | 0.061 | 0.031 | 0.022 | 1710 | 37.3 |
| 21.6 | 1.490 | 0.020 | 0.024 | 0.072 | 0.027 | 0.025 | 1820 | 40 |
| 21.8 | 0.600 | 0.009 | 0.026 | 0.020 | 0.019 | 0.007 | 1200 | 26.6 |
| 22.0 | 0.109 | 0.002 | 0.009 | 0.001 | 0.005 | 0.000 | 497 | 11.1 |
| 22.2 | 0.007 | 0.000 | 0.001 | 0.000 | 0.000 | 0.000 | 130 | 2.92 |
| 22.8 | 0.003 | 0.000 | 0.000 | 0.000 | 0.000 | 0.000 | 96 | 2.16 |
| 23.0 | 0.095 | 0.000 | 0.003 | 0.002 | 0.001 | 0.001 | 327 | 7.35 |
| 23.2 | 0.524 | 0.002 | 0.022 | 0.010 | 0.006 | 0.003 | 611 | 13.8 |
| 23.4 | 0.559 | 0.003 | 0.029 | 0.009 | 0.007 | 0.003 | 629 | 14.2 |
| 23.6 | 0.120 | 0.001 | 0.007 | 0.001 | 0.002 | 0.000 | 357 | 8.11 |
| 23.8 | 0.005 | 0.000 | 0.000 | 0.000 | 0.000 | 0.000 | 112 | 2.55 |
| 27.4 | 0.000 | 0.000 | 0.000 | 0.000 | 0.022 | 0.000 | 814 | 11.2 |
| 27.6 | 0.000 | 0.000 | 0.000 | 0.000 | 0.366 | 0.000 | 2620 | 36.1 |
| 27.8 | 0.000 | 0.001 | 0.000 | 0.000 | 1.410 | 0.000 | 5140 | 70.8 |
| 28.0 | 0.000 | 0.002 | 0.000 | 0.000 | 2.102 | 0.000 | 6370 | 87.9 |
| 28.2 | 0.005 | 0.002 | 0.000 | 0.000 | 1.069 | 0.000 | 5720 | 79.1 |
| 28.4 | 0.050 | 0.010 | 0.000 | 0.000 | 1.006 | 0.000 | 5060 | 70.2 |
| 28.6 | 0.089 | 0.016 | 0.000 | 0.000 | 1.520 | 0.000 | 4450 | 61.9 |
| 28.8 | 0.031 | 0.005 | 0.000 | 0.000 | 0.502 | 0.000 | 2750 | 38.3 |
| 29.0 | 0.002 | 0.000 | 0.000 | 0.000 | 0.034 | 0.000 | 995 | 13.9 |

The peaks at 1.5 keV are below. A peak's place in LAK is the energy that has the same share of the electrons above it.

| Phase | Binding energy (eV) | In LAK (eV) | Height (b/eV per atom) | Made of |
| --- | --- | --- | --- | --- |
| SbF5 | 0.9 ± <0.1 | 0.9 | 407 | F p 53%, Sb d 44% |
| SbF5 | 3.6 ± <0.1 | 3.6 | 269 | Sb p 44%, F p 32%, F s 12%, Sb d 11% |
| SbF5 | 5.1 ± <0.1 | 5.1 | 61.1 | Sb s 35%, Sb p 18%, Sb d 17%, F p 16%, F s 14% |
| SbF5 | 7.9 ± 0.1 | 7.8 | 133 | Sb s 59%, F s 18%, F p 11% |
| SbF5 | 20.3 ± 0.6 | 20.9 | 863 | F s 72%, Sb d 28% |
| SbF5 | 21.5 ± 0.6 | 22.1 | 1870 | F s 90% |
| SbF5 | 23.3 ± 0.6 | 23.9 | 668 | F s 93% |
| SbF5 | 28.0 ± 0.3 | 28.3 | 6370 | Sb d 100% |

### BiSbF8, a competing phase

In r²SCAN, on a 5×4×4 mesh, the highest filled level is at -0.8002 eV. The settings and the last cycles are below, and then, as a sample of VASP's projections, those of the highest filled band at the first k-point. The atoms are 16 F, 2 Sb, 2 Bi, in that order.

```
ENCUT = 500
ISMEAR = 0
SIGMA = 0.03
METAGGA = R2SCAN
LORBIT = 1
RWIGS = 0.85 1.39 1.45

       N       E                     dE             d eps       ncg     rms          rms(c)
DAV:  13    -0.268183258114E+03    0.20304E-04   -0.23032E-05  4488   0.985E-02    0.323E-02
DAV:  14    -0.268183255075E+03    0.30386E-05   -0.14112E-05  4488   0.794E-02
   1 F= -.26818326E+03 E0= -.26818326E+03  d E =-.243367E-15

band    88 # energy   -0.80017436 # occ.  2.00000000
ion      s     py     pz     px    dxy    dyz    dz2    dxz  x2-y2  fy3x2   fxyz   fyz2    fz3   fxz2   fzx2    fx3    tot
    1  0.000  0.006  0.004  0.004  0.000  0.000  0.000  0.000  0.000  0.000  0.000  0.000  0.000  0.000  0.000  0.000  0.015
    2  0.000  0.006  0.004  0.004  0.000  0.000  0.000  0.000  0.000  0.000  0.000  0.000  0.000  0.000  0.000  0.000  0.015
    3  0.000  0.006  0.004  0.004  0.000  0.000  0.000  0.000  0.000  0.000  0.000  0.000  0.000  0.000  0.000  0.000  0.015
    4  0.000  0.006  0.004  0.004  0.000  0.000  0.000  0.000  0.000  0.000  0.000  0.000  0.000  0.000  0.000  0.000  0.015
    5  0.000  0.000  0.001  0.000  0.000  0.000  0.000  0.000  0.000  0.000  0.000  0.000  0.000  0.000  0.000  0.000  0.001
    6  0.000  0.000  0.001  0.000  0.000  0.000  0.000  0.000  0.000  0.000  0.000  0.000  0.000  0.000  0.000  0.000  0.001
    7  0.000  0.075  0.025  0.026  0.000  0.000  0.000  0.000  0.000  0.000  0.000  0.000  0.000  0.000  0.000  0.000  0.127
    8  0.000  0.075  0.025  0.026  0.000  0.000  0.000  0.000  0.000  0.000  0.000  0.000  0.000  0.000  0.000  0.000  0.127
    9  0.000  0.075  0.025  0.026  0.000  0.000  0.000  0.000  0.000  0.000  0.000  0.000  0.000  0.000  0.000  0.000  0.127
   10  0.000  0.075  0.025  0.026  0.000  0.000  0.000  0.000  0.000  0.000  0.000  0.000  0.000  0.000  0.000  0.000  0.127
   11  0.000  0.000  0.003  0.007  0.000  0.000  0.000  0.000  0.000  0.000  0.000  0.000  0.000  0.000  0.000  0.000  0.010
   12  0.000  0.000  0.003  0.007  0.000  0.000  0.000  0.000  0.000  0.000  0.000  0.000  0.000  0.000  0.000  0.000  0.010
   13  0.000  0.000  0.002  0.000  0.000  0.000  0.000  0.000  0.000  0.000  0.000  0.000  0.000  0.000  0.000  0.000  0.002
   14  0.000  0.000  0.002  0.000  0.000  0.000  0.000  0.000  0.000  0.000  0.000  0.000  0.000  0.000  0.000  0.000  0.002
   15  0.000  0.000  0.002  0.004  0.000  0.000  0.000  0.000  0.000  0.000  0.000  0.000  0.000  0.000  0.000  0.000  0.006
   16  0.000  0.000  0.002  0.004  0.000  0.000  0.000  0.000  0.000  0.000  0.000  0.000  0.000  0.000  0.000  0.000  0.006
   17  0.000  0.000  0.000  0.000  0.000  0.000  0.002  0.000  0.001  0.000  0.000  0.000  0.000  0.000  0.000  0.000  0.004
   18  0.000  0.000  0.000  0.000  0.000  0.000  0.002  0.000  0.001  0.000  0.000  0.000  0.000  0.000  0.000  0.000  0.004
   19  0.101  0.000  0.002  0.014  0.000  0.000  0.001  0.002  0.000  0.000  0.000  0.000  0.000  0.001  0.001  0.000  0.121
   20  0.101  0.000  0.002  0.014  0.000  0.000  0.001  0.002  0.000  0.000  0.000  0.000  0.000  0.001  0.001  0.000  0.121
tot    0.205  0.327  0.140  0.170  0.000  0.000  0.006  0.004  0.003  0.000  0.000  0.000  0.000  0.001  0.002  0.000  0.859
```

In LAK, on a 5×4×4 mesh, the highest filled level is at -0.7280 eV. The settings and the last cycles are below, and then, as a sample of VASP's projections, those of the highest filled band at the first k-point. The atoms are 16 F, 2 Sb, 2 Bi, in that order.

```
ENCUT = 500
ISMEAR = 0
SIGMA = 0.03
METAGGA = LAK
LORBIT = 1
RWIGS = 0.85 1.39 1.45

       N       E                     dE             d eps       ncg     rms          rms(c)
DAV:  10     0.908373884660E+02   -0.28790E-03   -0.48112E-05  6088   0.103E-01    0.308E-02
DAV:  11     0.908373910664E+02    0.26004E-05   -0.12279E-05  4688   0.901E-02
   1 F= 0.90837391E+02 E0= 0.90837391E+02  d E =-.204419E-21

band    88 # energy   -0.72796324 # occ.  2.00000000
ion      s     py     pz     px    dxy    dyz    dz2    dxz  x2-y2  fy3x2   fxyz   fyz2    fz3   fxz2   fzx2    fx3    tot
    1  0.000  0.006  0.004  0.004  0.000  0.000  0.000  0.000  0.000  0.000  0.000  0.000  0.000  0.000  0.000  0.000  0.015
    2  0.000  0.006  0.004  0.004  0.000  0.000  0.000  0.000  0.000  0.000  0.000  0.000  0.000  0.000  0.000  0.000  0.015
    3  0.000  0.006  0.004  0.004  0.000  0.000  0.000  0.000  0.000  0.000  0.000  0.000  0.000  0.000  0.000  0.000  0.015
    4  0.000  0.006  0.004  0.004  0.000  0.000  0.000  0.000  0.000  0.000  0.000  0.000  0.000  0.000  0.000  0.000  0.015
    5  0.000  0.000  0.001  0.000  0.000  0.000  0.000  0.000  0.000  0.000  0.000  0.000  0.000  0.000  0.000  0.000  0.001
    6  0.000  0.000  0.001  0.000  0.000  0.000  0.000  0.000  0.000  0.000  0.000  0.000  0.000  0.000  0.000  0.000  0.001
    7  0.000  0.075  0.025  0.026  0.000  0.000  0.000  0.000  0.000  0.000  0.000  0.000  0.000  0.000  0.000  0.000  0.127
    8  0.000  0.075  0.025  0.026  0.000  0.000  0.000  0.000  0.000  0.000  0.000  0.000  0.000  0.000  0.000  0.000  0.127
    9  0.000  0.075  0.025  0.026  0.000  0.000  0.000  0.000  0.000  0.000  0.000  0.000  0.000  0.000  0.000  0.000  0.127
   10  0.000  0.075  0.025  0.026  0.000  0.000  0.000  0.000  0.000  0.000  0.000  0.000  0.000  0.000  0.000  0.000  0.127
   11  0.000  0.000  0.003  0.007  0.000  0.000  0.000  0.000  0.000  0.000  0.000  0.000  0.000  0.000  0.000  0.000  0.010
   12  0.000  0.000  0.003  0.007  0.000  0.000  0.000  0.000  0.000  0.000  0.000  0.000  0.000  0.000  0.000  0.000  0.010
   13  0.000  0.000  0.002  0.000  0.000  0.000  0.000  0.000  0.000  0.000  0.000  0.000  0.000  0.000  0.000  0.000  0.002
   14  0.000  0.000  0.002  0.000  0.000  0.000  0.000  0.000  0.000  0.000  0.000  0.000  0.000  0.000  0.000  0.000  0.002
   15  0.000  0.000  0.002  0.003  0.000  0.000  0.000  0.000  0.000  0.000  0.000  0.000  0.000  0.000  0.000  0.000  0.006
   16  0.000  0.000  0.002  0.003  0.000  0.000  0.000  0.000  0.000  0.000  0.000  0.000  0.000  0.000  0.000  0.000  0.006
   17  0.000  0.000  0.000  0.000  0.000  0.000  0.002  0.000  0.001  0.000  0.000  0.000  0.000  0.000  0.000  0.000  0.004
   18  0.000  0.000  0.000  0.000  0.000  0.000  0.002  0.000  0.001  0.000  0.000  0.000  0.000  0.000  0.000  0.000  0.004
   19  0.103  0.000  0.002  0.014  0.000  0.000  0.001  0.002  0.000  0.000  0.000  0.000  0.000  0.001  0.001  0.000  0.123
   20  0.103  0.000  0.002  0.014  0.000  0.000  0.001  0.002  0.000  0.000  0.000  0.000  0.000  0.001  0.001  0.000  0.123
tot    0.208  0.324  0.138  0.171  0.000  0.000  0.006  0.004  0.003  0.000  0.000  0.000  0.000  0.001  0.002  0.000  0.858
```

The filled states of r²SCAN, per eV and atom, summed from VASP's projections with a Gaussian of standard deviation 0.15 eV, and the two spectra in barns per eV and atom, are below. Rows with next to no filled states are left out.

| Binding energy (eV) | F s | F p | Sb s | Sb p | Sb d | Sb f | Bi s | Bi p | Bi d | Bi f | At 1.5 keV | At 6 keV |
| --- | --- | --- | --- | --- | --- | --- | --- | --- | --- | --- | --- | --- |
| -0.4 | 0.000 | 0.001 | 0.000 | 0.000 | 0.000 | 0.000 | 0.000 | 0.000 | 0.000 | 0.000 | 6.15 | 0.319 |
| -0.2 | 0.000 | 0.018 | 0.000 | 0.000 | 0.000 | 0.000 | 0.006 | 0.001 | 0.000 | 0.000 | 21.3 | 1.1 |
| 0.0 | 0.001 | 0.094 | 0.000 | 0.000 | 0.001 | 0.000 | 0.030 | 0.005 | 0.001 | 0.001 | 43.3 | 2.23 |
| 0.2 | 0.001 | 0.127 | 0.000 | 0.001 | 0.001 | 0.000 | 0.039 | 0.006 | 0.001 | 0.001 | 55.9 | 2.85 |
| 0.4 | 0.001 | 0.106 | 0.000 | 0.001 | 0.001 | 0.000 | 0.029 | 0.005 | 0.001 | 0.001 | 53.9 | 2.66 |
| 0.6 | 0.001 | 0.084 | 0.000 | 0.000 | 0.000 | 0.000 | 0.020 | 0.003 | 0.001 | 0.001 | 52.9 | 2.3 |
| 0.8 | 0.001 | 0.150 | 0.000 | 0.000 | 0.001 | 0.001 | 0.023 | 0.003 | 0.001 | 0.001 | 69.7 | 2.2 |
| 1.0 | 0.001 | 0.432 | 0.000 | 0.000 | 0.001 | 0.001 | 0.015 | 0.003 | 0.003 | 0.002 | 106 | 2.21 |
| 1.2 | 0.001 | 0.956 | 0.000 | 0.000 | 0.001 | 0.002 | 0.006 | 0.004 | 0.004 | 0.005 | 138 | 2.06 |
| 1.4 | 0.001 | 0.794 | 0.000 | 0.001 | 0.002 | 0.002 | 0.003 | 0.003 | 0.002 | 0.003 | 144 | 1.75 |
| 1.6 | 0.001 | 0.620 | 0.000 | 0.000 | 0.001 | 0.003 | 0.001 | 0.002 | 0.002 | 0.002 | 151 | 1.66 |
| 1.8 | 0.001 | 1.123 | 0.000 | 0.001 | 0.003 | 0.006 | 0.001 | 0.003 | 0.004 | 0.002 | 182 | 2 |
| 2.0 | 0.001 | 1.126 | 0.000 | 0.001 | 0.005 | 0.009 | 0.001 | 0.005 | 0.005 | 0.002 | 220 | 2.57 |
| 2.2 | 0.001 | 1.186 | 0.000 | 0.001 | 0.010 | 0.018 | 0.002 | 0.007 | 0.005 | 0.003 | 257 | 3.15 |
| 2.4 | 0.002 | 1.366 | 0.000 | 0.002 | 0.016 | 0.025 | 0.003 | 0.008 | 0.004 | 0.003 | 292 | 3.69 |
| 2.6 | 0.003 | 1.207 | 0.000 | 0.003 | 0.024 | 0.021 | 0.003 | 0.009 | 0.004 | 0.002 | 321 | 4.24 |
| 2.8 | 0.003 | 1.107 | 0.000 | 0.003 | 0.037 | 0.015 | 0.003 | 0.010 | 0.005 | 0.002 | 336 | 4.7 |
| 3.0 | 0.003 | 0.923 | 0.001 | 0.004 | 0.037 | 0.010 | 0.003 | 0.013 | 0.004 | 0.002 | 322 | 4.78 |
| 3.2 | 0.003 | 0.738 | 0.001 | 0.004 | 0.029 | 0.006 | 0.002 | 0.015 | 0.003 | 0.001 | 288 | 4.56 |
| 3.4 | 0.003 | 0.718 | 0.001 | 0.004 | 0.026 | 0.005 | 0.002 | 0.018 | 0.003 | 0.001 | 256 | 4.39 |
| 3.6 | 0.004 | 0.624 | 0.001 | 0.004 | 0.020 | 0.003 | 0.002 | 0.023 | 0.003 | 0.001 | 226 | 4.34 |
| 3.8 | 0.005 | 0.554 | 0.000 | 0.004 | 0.014 | 0.003 | 0.001 | 0.035 | 0.003 | 0.001 | 192 | 4.15 |
| 4.0 | 0.004 | 0.439 | 0.000 | 0.004 | 0.010 | 0.002 | 0.001 | 0.032 | 0.002 | 0.001 | 142 | 3.35 |
| 4.2 | 0.002 | 0.169 | 0.000 | 0.002 | 0.004 | 0.001 | 0.001 | 0.015 | 0.001 | 0.000 | 82.8 | 2.06 |
| 4.4 | 0.000 | 0.035 | 0.000 | 0.001 | 0.001 | 0.000 | 0.000 | 0.004 | 0.000 | 0.000 | 44.3 | 1.21 |
| 4.6 | 0.001 | 0.031 | 0.000 | 0.007 | 0.000 | 0.000 | 0.001 | 0.001 | 0.000 | 0.000 | 57.2 | 1.78 |
| 4.8 | 0.009 | 0.225 | 0.000 | 0.054 | 0.000 | 0.002 | 0.006 | 0.001 | 0.001 | 0.000 | 119 | 3.79 |
| 5.0 | 0.018 | 0.475 | 0.001 | 0.114 | 0.001 | 0.004 | 0.011 | 0.002 | 0.002 | 0.001 | 179 | 5.68 |
| 5.2 | 0.013 | 0.397 | 0.001 | 0.094 | 0.001 | 0.004 | 0.006 | 0.004 | 0.001 | 0.000 | 188 | 5.98 |
| 5.4 | 0.009 | 0.333 | 0.002 | 0.076 | 0.001 | 0.004 | 0.002 | 0.009 | 0.001 | 0.000 | 162 | 5.16 |
| 5.6 | 0.007 | 0.292 | 0.002 | 0.065 | 0.001 | 0.004 | 0.002 | 0.011 | 0.001 | 0.000 | 117 | 3.76 |
| 5.8 | 0.002 | 0.082 | 0.001 | 0.018 | 0.000 | 0.001 | 0.000 | 0.003 | 0.000 | 0.000 | 60.8 | 1.98 |
| 6.0 | 0.000 | 0.005 | 0.000 | 0.001 | 0.000 | 0.000 | 0.000 | 0.000 | 0.000 | 0.000 | 19.8 | 0.648 |
| 6.8 | 0.000 | 0.000 | 0.000 | 0.000 | 0.000 | 0.000 | 0.000 | 0.000 | 0.000 | 0.000 | 2.94 | 0.179 |
| 7.0 | 0.001 | 0.002 | 0.001 | 0.000 | 0.000 | 0.000 | 0.003 | 0.000 | 0.000 | 0.000 | 10.5 | 0.639 |
| 7.2 | 0.002 | 0.008 | 0.005 | 0.000 | 0.000 | 0.000 | 0.012 | 0.000 | 0.000 | 0.000 | 26.3 | 1.59 |
| 7.4 | 0.005 | 0.020 | 0.012 | 0.001 | 0.000 | 0.000 | 0.027 | 0.000 | 0.000 | 0.000 | 48.9 | 2.95 |
| 7.6 | 0.008 | 0.032 | 0.020 | 0.001 | 0.000 | 0.000 | 0.039 | 0.000 | 0.000 | 0.000 | 73.5 | 4.39 |
| 7.8 | 0.011 | 0.046 | 0.031 | 0.001 | 0.000 | 0.000 | 0.044 | 0.001 | 0.000 | 0.000 | 96.9 | 5.68 |
| 8.0 | 0.014 | 0.066 | 0.050 | 0.001 | 0.000 | 0.000 | 0.042 | 0.001 | 0.000 | 0.000 | 115 | 6.6 |
| 8.2 | 0.016 | 0.083 | 0.067 | 0.001 | 0.000 | 0.000 | 0.028 | 0.001 | 0.000 | 0.000 | 121 | 6.82 |
| 8.4 | 0.013 | 0.069 | 0.056 | 0.001 | 0.000 | 0.000 | 0.023 | 0.001 | 0.000 | 0.000 | 116 | 6.63 |
| 8.6 | 0.009 | 0.053 | 0.034 | 0.001 | 0.000 | 0.000 | 0.047 | 0.001 | 0.000 | 0.000 | 116 | 6.98 |
| 8.8 | 0.010 | 0.062 | 0.034 | 0.002 | 0.000 | 0.000 | 0.078 | 0.001 | 0.000 | 0.000 | 127 | 8.04 |
| 9.0 | 0.008 | 0.067 | 0.030 | 0.002 | 0.000 | 0.000 | 0.107 | 0.000 | 0.000 | 0.000 | 128 | 8.32 |
| 9.2 | 0.004 | 0.045 | 0.016 | 0.001 | 0.000 | 0.000 | 0.088 | 0.000 | 0.000 | 0.000 | 97.2 | 6.47 |
| 9.4 | 0.001 | 0.012 | 0.004 | 0.000 | 0.000 | 0.000 | 0.025 | 0.000 | 0.000 | 0.000 | 49.8 | 3.36 |
| 9.6 | 0.000 | 0.001 | 0.000 | 0.000 | 0.000 | 0.000 | 0.002 | 0.000 | 0.000 | 0.000 | 15.9 | 1.08 |
| 20.0 | 0.003 | 0.000 | 0.000 | 0.000 | 0.000 | 0.000 | 0.000 | 0.000 | 0.004 | 0.000 | 117 | 4.25 |
| 20.2 | 0.039 | 0.000 | 0.000 | 0.000 | 0.000 | 0.000 | 0.000 | 0.000 | 0.046 | 0.000 | 331 | 12 |
| 20.4 | 0.106 | 0.000 | 0.000 | 0.000 | 0.000 | 0.000 | 0.000 | 0.000 | 0.128 | 0.000 | 605 | 22 |
| 20.6 | 0.113 | 0.000 | 0.000 | 0.000 | 0.000 | 0.000 | 0.000 | 0.001 | 0.144 | 0.000 | 868 | 31.9 |
| 20.8 | 0.134 | 0.000 | 0.000 | 0.000 | 0.000 | 0.000 | 0.000 | 0.001 | 0.203 | 0.000 | 1200 | 44.9 |
| 21.0 | 0.177 | 0.000 | 0.000 | 0.000 | 0.001 | 0.000 | 0.002 | 0.002 | 0.335 | 0.000 | 1720 | 65.8 |
| 21.2 | 0.119 | 0.000 | 0.000 | 0.000 | 0.001 | 0.000 | 0.002 | 0.001 | 0.378 | 0.000 | 2650 | 104 |
| 21.4 | 0.071 | 0.001 | 0.000 | 0.000 | 0.005 | 0.000 | 0.000 | 0.000 | 1.039 | 0.000 | 3840 | 153 |
| 21.6 | 0.073 | 0.002 | 0.000 | 0.001 | 0.007 | 0.000 | 0.000 | 0.000 | 1.309 | 0.000 | 4000 | 157 |
| 21.8 | 0.184 | 0.001 | 0.000 | 0.002 | 0.021 | 0.000 | 0.000 | 0.000 | 0.335 | 0.000 | 2870 | 106 |
| 22.0 | 0.567 | 0.002 | 0.000 | 0.004 | 0.062 | 0.001 | 0.000 | 0.000 | 0.087 | 0.000 | 2020 | 63.3 |
| 22.2 | 0.671 | 0.002 | 0.000 | 0.002 | 0.061 | 0.001 | 0.001 | 0.002 | 0.165 | 0.000 | 1960 | 57.9 |
| 22.4 | 0.551 | 0.003 | 0.000 | 0.001 | 0.020 | 0.000 | 0.004 | 0.003 | 0.328 | 0.001 | 1980 | 62.2 |
| 22.6 | 0.361 | 0.002 | 0.000 | 0.001 | 0.002 | 0.000 | 0.003 | 0.003 | 0.285 | 0.001 | 1630 | 52.9 |
| 22.8 | 0.224 | 0.002 | 0.000 | 0.007 | 0.001 | 0.002 | 0.001 | 0.000 | 0.064 | 0.000 | 1260 | 37.1 |
| 23.0 | 0.790 | 0.007 | 0.003 | 0.034 | 0.003 | 0.012 | 0.001 | 0.000 | 0.016 | 0.000 | 1250 | 31 |
| 23.2 | 1.023 | 0.008 | 0.004 | 0.043 | 0.004 | 0.016 | 0.001 | 0.001 | 0.019 | 0.000 | 1200 | 27.9 |
| 23.4 | 0.376 | 0.003 | 0.001 | 0.016 | 0.001 | 0.006 | 0.000 | 0.000 | 0.007 | 0.000 | 792 | 18.2 |
| 23.6 | 0.053 | 0.001 | 0.002 | 0.001 | 0.000 | 0.001 | 0.000 | 0.000 | 0.001 | 0.000 | 420 | 9.85 |
| 23.8 | 0.207 | 0.003 | 0.022 | 0.001 | 0.000 | 0.000 | 0.000 | 0.000 | 0.002 | 0.000 | 374 | 9.1 |
| 24.0 | 0.385 | 0.006 | 0.040 | 0.001 | 0.000 | 0.000 | 0.000 | 0.000 | 0.003 | 0.000 | 398 | 9.79 |
| 24.2 | 0.129 | 0.002 | 0.013 | 0.000 | 0.000 | 0.000 | 0.000 | 0.000 | 0.001 | 0.000 | 266 | 6.54 |
| 24.4 | 0.008 | 0.000 | 0.001 | 0.000 | 0.000 | 0.000 | 0.000 | 0.000 | 0.000 | 0.000 | 98 | 2.41 |
| 28.6 | 0.000 | 0.000 | 0.000 | 0.000 | 0.030 | 0.000 | 0.000 | 0.000 | 0.000 | 0.000 | 1000 | 13.8 |
| 28.8 | 0.000 | 0.000 | 0.000 | 0.000 | 0.530 | 0.000 | 0.000 | 0.000 | 0.000 | 0.000 | 2710 | 37.3 |
| 29.0 | 0.001 | 0.001 | 0.000 | 0.000 | 1.560 | 0.000 | 0.000 | 0.000 | 0.000 | 0.000 | 4030 | 55.6 |
| 29.2 | 0.001 | 0.001 | 0.000 | 0.000 | 0.793 | 0.000 | 0.000 | 0.000 | 0.000 | 0.000 | 3670 | 50.7 |
| 29.4 | 0.018 | 0.003 | 0.000 | 0.000 | 0.360 | 0.000 | 0.000 | 0.000 | 0.000 | 0.000 | 2950 | 41 |
| 29.6 | 0.058 | 0.010 | 0.000 | 0.000 | 0.958 | 0.000 | 0.000 | 0.000 | 0.000 | 0.000 | 2780 | 38.7 |
| 29.8 | 0.032 | 0.006 | 0.000 | 0.000 | 0.528 | 0.000 | 0.000 | 0.000 | 0.000 | 0.000 | 2060 | 28.6 |
| 30.0 | 0.003 | 0.001 | 0.000 | 0.000 | 0.049 | 0.000 | 0.000 | 0.000 | 0.000 | 0.000 | 889 | 12.4 |
| 30.2 | 0.000 | 0.000 | 0.000 | 0.000 | 0.001 | 0.000 | 0.000 | 0.000 | 0.000 | 0.000 | 211 | 2.93 |

The peaks at 1.5 keV are below. A peak's place in LAK is the energy that has the same share of the electrons above it.

| Phase | Binding energy (eV) | In LAK (eV) | Height (b/eV per atom) | Made of |
| --- | --- | --- | --- | --- |
| BiSbF8 | 2.8 ± <0.1 | 2.8 | 336 | F p 48%, Sb d 41% |
| BiSbF8 | 5.1 ± <0.1 | 5.1 | 190 | Sb p 49%, F p 30%, F s 11% |
| BiSbF8 | 8.9 ± 0.1 | 8.8 | 131 | Bi s 58%, Sb s 23% |
| BiSbF8 | 21.5 ± 0.2 | 21.7 | 4130 | Bi d 95% |
| BiSbF8 | 22.3 ± 0.5 | 22.8 | 2010 | Bi d 49%, F s 43% |
| BiSbF8 | 23.1 ± 0.6 | 23.7 | 1270 | F s 87% |
| BiSbF8 | 23.9 ± 0.6 | 24.5 | 400 | F s 91% |
| BiSbF8 | 29.0 ± 0.3 | 29.3 | 4030 | Sb d 100% |

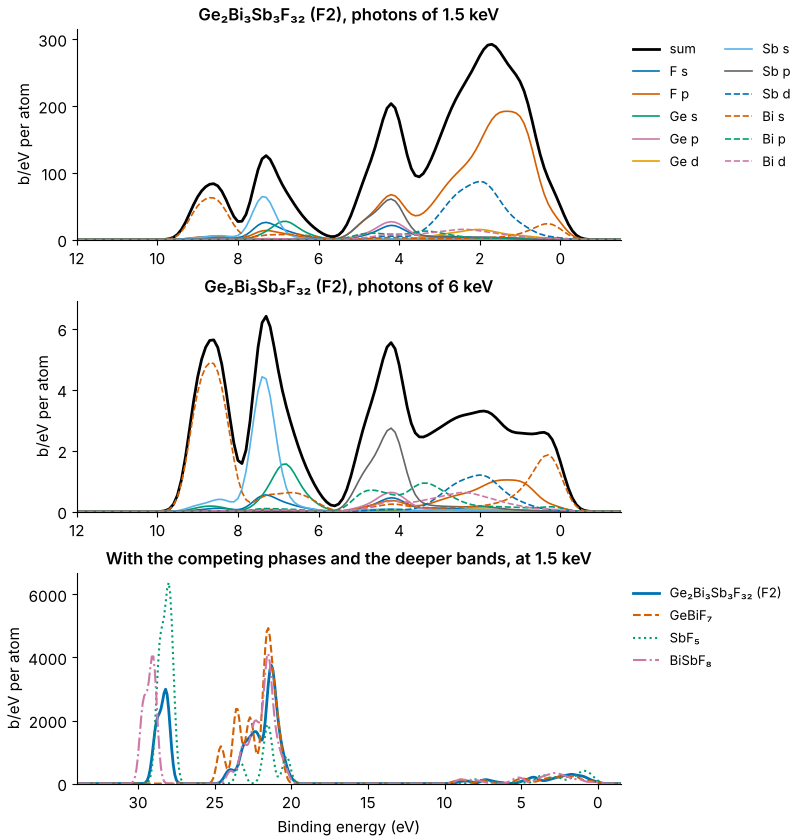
The valence photoemission of Ge2Bi3Sb3F32 (F2) in r²SCAN without spin–orbit coupling, by orbital at two photon energies, and beside its competing phases. Each crystal's energies are counted from its own valence top, or Fermi level if it has no gap, and lines are drawn 0.6 eV wide. The first two panels are scaled to the upper band, so a deeper peak may run off them.

### Wall times

Each is the whole time from the start to the converged result. Like runs can differ several times over from one machine to another.

```
VASP, r²SCAN, valence states, Ge2Bi3Sb3F32 (F2-1), 40 atoms, 500 eV, 4×3×3 k-points: 16.7 min on 16 virtual CPU cores (AMD EPYC)
VASP, LAK, valence states, Ge2Bi3Sb3F32 (F2-1), 40 atoms, 500 eV, 4×3×3 k-points: 18.2 min on 16 virtual CPU cores (AMD EPYC)
VASP, r²SCAN, valence states, GeBiF7, 18 atoms, 500 eV, 5×5×4 k-points: 2.5 min on 16 virtual CPU cores (Intel(R) Xeon(R) Processor)
VASP, LAK, valence states, GeBiF7, 18 atoms, 500 eV, 5×5×4 k-points: 3.5 min on 16 virtual CPU cores (AMD EPYC)
VASP, r²SCAN, valence states, SbF5, 6 atoms, 500 eV, 8×6×6 k-points: 4.0 min on 16 virtual CPU cores (Intel(R) Xeon(R) Processor)
VASP, LAK, valence states, SbF5, 6 atoms, 500 eV, 8×6×6 k-points: 1.2 min on 16 virtual CPU cores (Intel(R) Xeon(R) Processor @ 2.80GHz)
VASP, r²SCAN, valence states, BiSbF8, 20 atoms, 500 eV, 5×4×4 k-points: 3.8 min on 16 virtual CPU cores (Intel(R) Xeon(R) Processor)
VASP, LAK, valence states, BiSbF8, 20 atoms, 500 eV, 5×4×4 k-points: 4.2 min on 16 virtual CPU cores (AMD EPYC)
```

## X-ray absorption at the K edges of Ge2Bi3Sb3F32, polymorph F2

At a K edge an X-ray lifts a 1s electron into the empty states that have p character at the same atom. The edge's place follows the atom's charge, and its shape the neighbours' arrangement, so it is a fingerprint of the site that needs no long-range order. An electron-loss spectrum at small angles has the same shape.

The hole pulls those states down, so it is put in. For each absorbing site a supercell is converged in r²SCAN at a cutoff of 450 eV, with the atoms held and one electron taken from that atom's 1s shell. With that density held, many more bands are found on a mesh at least as fine, and VASP sums the dipole transitions into the imaginary permittivity ε₂. It prints that multiplied by the factor CH_AMPLIFICATION, and the cross-section is σ = ωε₂V/c, with V the supercell's volume.

A transition's energy is the cost of making the hole, plus the empty level's own energy, which in a metal is counted from the Fermi level. That holds a constant of the absorber's PAW file, so only differences between crystals have meaning. The absorbing atom can have a fuller PAW file than the others, with its hole or without, so one supercell's energy and count of electrons can differ from one absorbing element to the next. The holes are made on sites that are picked to differ in the ground state's core levels and in neighbours, and each stands for the sites that are most like it in both. Quadrupole transitions, spin–orbit coupling, vibrations, multiplets and the hole's lifetime are left out.

Ordering of polymorph F2: F2-1, P1, 40 atoms, standing for orderings with 100% of the polymorph's weight at 300 K.

For reference, GeBiF7, SbF5 and BiSbF8 are relaxed in the same way and put through the same calculation. They made up the lowest mixture of competing phases at 0 K in the learned potential of the structure search. DFT may favour another mixture, so a sample that split could hold other phases, with other spectra.

### Ge2Bi3Sb3F32, polymorph F2, ordering F2-1

Within 0.02 Å its space group is P1, and its cell of 40 atoms has these vectors in Å, which fix x, y and z: a₁ = (8.1139, 0.0090, 0.0050); a₂ = (3.5588, 8.5663, 0.0114); a₃ = (4.0386, 0.2134, 8.4852). Each atom's number in VASP's tables for this cell (a supercell has its own), its site and its fractional coordinates are:

(This output is printed above, under “Field gradients at the nuclei of Ge2Bi3Sb3F32, polymorph F2”.)

(This table is printed above, under “Field gradients at the nuclei of Ge2Bi3Sb3F32, polymorph F2”.)

Its holes are made in a supercell of 80 atoms, in which a hole's images lie at least 9.4 Å away. The electron leaves the cell, whose charge a uniform background cancels.

With this electronic permittivity, from r²SCAN for independent particles, the images' energy is 0.778 eV.

```
  frequency dependent      REAL DIELECTRIC FUNCTION (independent particle, no local field effects) density-density
     E(ev)        X           Y           Z
  ------------------------------------------------
    0.000000    2.376824    2.375291    2.414111
```

Only the diagonal is shown and used.

A hole in F6's 1s shell, on a 2×2×2 mesh. The settings with the hole are below, and then the last cycles without it and with it.

(This output is printed above, under “Core-level photoemission of Ge2Bi3Sb3F32, polymorph F2”.)

The transitions use 960 bands on a 3×3×2 mesh, and are amplified 20000 times. These are VASP's rows round the strongest, with the energy in eV on its own scale and ε₂ along xx, yy and zz, cut of the off-diagonal columns, which aren't used:

```
    667.497841366432      0.687062841350      0.054172036896      0.051677366112
    667.521420071714      1.357985005323      0.069734215727      0.072118559372
    667.544998776996      2.189412054868      0.088045933201      0.085544137644
    667.568577482278      3.069384158427      0.109559736390      0.090119415655
    667.592156187560      3.876083368828      0.126018755750      0.086799947943
    667.615734892843      4.373368472119      0.126353014571      0.077513572382
    667.639313598125      4.529874086880      0.115495716549      0.069582863115
    667.662892303407      4.454154436926      0.105241053134      0.065280726692
    667.686471008689      3.948734767032      0.093386010048      0.055898308606
    667.710049713971      2.935571158877      0.073350487664      0.038987671413
    667.733628419253      1.817595043964      0.048961287582      0.023252831989
    667.757207124535      0.976691923542      0.028172478323      0.013686063271
    667.780785829817      0.466818483591      0.014234876876      0.007992973317
```

In the strongest row the mean of xx, yy and zz is 1.57, so before any further broadening σ = 667.6 eV × (1.57/20000) × 1179 Å³/(ħc = 1973.3 eV Å) = 3.13 Mb, as 1 Å² is 100 Mb. The table's scale differs from the bands' by a constant, and on theirs that row is at 4.26 eV.

With the PAW file's arbitrary constant, the hole changes the energy by (-1138.796) − (-962.205) = -176.591 eV, and the lowest empty level is at 3.063 eV. So on the scale with that constant, which isn't the photon's energy, the transitions begin at -173.528 eV. This site stands for F6, F15, F16, F29.

A hole in F13's 1s shell, on a 2×2×2 mesh. The settings with the hole are below, and then the last cycles without it and with it.

(This output is printed above, under “Core-level photoemission of Ge2Bi3Sb3F32, polymorph F2”.)

The transitions use 960 bands on a 3×3×2 mesh, and are amplified 20000 times. These are VASP's rows round the strongest, with the energy in eV on its own scale and ε₂ along xx, yy and zz, cut of the off-diagonal columns, which aren't used:

```
    664.336135302420      0.000161896319      0.002271369472      0.009934475555
    664.359688492941      0.001597720674      0.022437847660      0.098148660760
    664.383241683462      0.010153905895      0.142746103298      0.624480465696
    664.406794873983      0.041565534191      0.584972468139      2.559450772441
    664.430348064504      0.109622302916      1.544508929939      6.758708498635
    664.453901255025      0.186304312406      2.627968666518     11.501653924001
    664.477454445546      0.204076008855      2.882097120272     12.615951077990
    664.501007636067      0.144106618463      2.037653593181      8.921068909774
    664.524560826589      0.065609350504      0.928856542018      4.067368546623
    664.548114017110      0.019261552697      0.273031881434      1.195801148032
    664.571667207631      0.003646697840      0.051755848898      0.226718650068
    664.595220398152      0.000445260703      0.006327114351      0.027721468207
    664.618773588673      0.000035062382      0.000498831844      0.002185984062
```

In the strongest row the mean of xx, yy and zz is 5.23, so before any further broadening σ = 664.5 eV × (5.23/20000) × 1179 Å³/(ħc = 1973.3 eV Å) = 10.4 Mb, as 1 Å² is 100 Mb. The table's scale differs from the bands' by a constant, and on theirs that row is at 1.09 eV.

With the PAW file's arbitrary constant, the hole changes the energy by (-1139.085) − (-962.240) = -176.846 eV, and the lowest empty level is at 1.083 eV. So on the scale with that constant, which isn't the photon's energy, the transitions begin at -175.762 eV. This site stands for F1, F13, F27, F30.

A hole in F17's 1s shell, on a 2×2×2 mesh. The settings with the hole are below, and then the last cycles without it and with it.

(This output is printed above, under “Core-level photoemission of Ge2Bi3Sb3F32, polymorph F2”.)

The transitions use 960 bands on a 3×3×2 mesh, and are amplified 20000 times. These are VASP's rows round the strongest, with the energy in eV on its own scale and ε₂ along xx, yy and zz, cut of the off-diagonal columns, which aren't used:

```
    665.768518513685      0.000005142368      0.001330388852      0.000203391497
    665.792102538575      0.000066871417      0.017372312727      0.002656798879
    665.815686563466      0.000561247656      0.146546240110      0.022421360886
    665.839270588356      0.003041989732      0.799113782948      0.122327621914
    665.862854613246      0.010653468175      2.818478314887      0.431721174532
    665.886438638136      0.024119811616      6.432973580277      0.986092044734
    665.910022663026      0.035317893477      9.505395750652      1.458262152356
    665.933606687916      0.033458113281      9.094979898041      1.396580777003
    665.957190712807      0.020511303665      5.635761293365      0.866263086661
    665.980774737697      0.008137964297      2.261521222577      0.347983085219
    666.004358762587      0.002089576550      0.587567051753      0.090509650440
    666.027942787477      0.000347180065      0.098803873342      0.015237127951
    666.051526812367      0.000037315403      0.010748565325      0.001659491837
```

In the strongest row the mean of xx, yy and zz is 3.67, so before any further broadening σ = 665.9 eV × (3.67/20000) × 1179 Å³/(ħc = 1973.3 eV Å) = 7.29 Mb, as 1 Å² is 100 Mb. The table's scale differs from the bands' by a constant, and on theirs that row is at 2.53 eV.

With the PAW file's arbitrary constant, the hole changes the energy by (-1138.762) − (-962.223) = -176.539 eV, and the lowest empty level is at 2.529 eV. So on the scale with that constant, which isn't the photon's energy, the transitions begin at -174.010 eV. This site stands for F17.

A hole in F21's 1s shell, on a 2×2×2 mesh. The settings with the hole are below, and then the last cycles without it and with it.

(This output is printed above, under “Core-level photoemission of Ge2Bi3Sb3F32, polymorph F2”.)

The transitions use 960 bands on a 3×3×2 mesh, and are amplified 20000 times. These are VASP's rows round the strongest, with the energy in eV on its own scale and ε₂ along xx, yy and zz, cut of the off-diagonal columns, which aren't used:

```
    664.620152593909      0.000054702763      0.000838178818      0.000017955154
    664.643838357179      0.000780280853      0.011956602858      0.000256649440
    664.667524120449      0.007134908028      0.109340189320      0.002352318289
    664.691209883720      0.041843481776      0.641296921435      0.013831379551
    664.714895646990      0.157463393260      2.413549295977      0.052198583770
    664.738581410260      0.380410303829      5.831486113416      0.126497062218
    664.762267173531      0.590262838641      9.049564025922      0.196934743143
    664.785952936801      0.588493930640      9.023680814647      0.197040272635
    664.809638700071      0.377137621515      5.783685072327      0.126741788316
    664.833324463341      0.155397592567      2.383497395388      0.052422992121
    664.857010226612      0.041177609452      0.631682173509      0.013945165811
    664.880695989882      0.007017655327      0.107670545920      0.002385845933
    664.904381753152      0.000769187093      0.011803297291      0.000262511311
```

In the strongest row the mean of xx, yy and zz is 3.28, so before any further broadening σ = 664.8 eV × (3.28/20000) × 1179 Å³/(ħc = 1973.3 eV Å) = 6.51 Mb, as 1 Å² is 100 Mb. The table's scale differs from the bands' by a constant, and on theirs that row is at 1.38 eV.

With the PAW file's arbitrary constant, the hole changes the energy by (-1138.061) − (-962.201) = -175.860 eV, and the lowest empty level is at 1.387 eV. So on the scale with that constant, which isn't the photon's energy, the transitions begin at -174.473 eV. This site stands for F5, F7, F11, F12, F14, F18, F19, F20, F21, F26.

A hole in F23's 1s shell, on a 2×2×2 mesh. The settings with the hole are below, and then the last cycles without it and with it.

(This output is printed above, under “Core-level photoemission of Ge2Bi3Sb3F32, polymorph F2”.)

The transitions use 960 bands on a 3×3×2 mesh, and are amplified 20000 times. These are VASP's rows round the strongest, with the energy in eV on its own scale and ε₂ along xx, yy and zz, cut of the off-diagonal columns, which aren't used:

```
    665.997276147047      0.001036832415      0.665464150602      0.054158014763
    666.020801430624      0.002561596816      1.647700803148      0.134107079231
    666.044326714201      0.004486265088      2.892305957493      0.235546418188
    666.067851997777      0.006443320512      4.151633828212      0.338702437619
    666.091377281354      0.009105326502      5.827056229846      0.476708071642
    666.114902564931      0.012495870133      7.948785256387      0.651832324529
    666.138427848507      0.014284850095      9.136596975945      0.750440563922
    666.161953132084      0.012562692960      8.206529644264      0.674789494894
    666.185478415661      0.008384470115      5.657211692837      0.465480266871
    666.209003699238      0.004188394195      2.920523670760      0.240375307027
    666.232528982814      0.001512216414      1.081409396964      0.089013567840
    666.256054266391      0.000378636374      0.275174364802      0.022650494854
    666.279579549968      0.000063658037      0.046694575644      0.003843581780
```

In the strongest row the mean of xx, yy and zz is 3.3, so before any further broadening σ = 666.1 eV × (3.3/20000) × 1179 Å³/(ħc = 1973.3 eV Å) = 6.57 Mb, as 1 Å² is 100 Mb. The table's scale differs from the bands' by a constant, and on theirs that row is at 2.76 eV.

With the PAW file's arbitrary constant, the hole changes the energy by (-1139.480) − (-962.234) = -177.246 eV, and the lowest empty level is at 2.667 eV. So on the scale with that constant, which isn't the photon's energy, the transitions begin at -174.578 eV. This site stands for F23.

A hole in F28's 1s shell, on a 2×2×2 mesh. The settings with the hole are below, and then the last cycles without it and with it.

(This output is printed above, under “Core-level photoemission of Ge2Bi3Sb3F32, polymorph F2”.)

The transitions use 960 bands on a 3×3×2 mesh, and are amplified 20000 times. These are VASP's rows round the strongest, with the energy in eV on its own scale and ε₂ along xx, yy and zz, cut of the off-diagonal columns, which aren't used:

```
    667.742958115942      0.794208771274      0.239664929832      0.276952261645
    667.766399192908      1.182164137144      0.286675866585      0.460010818246
    667.789840269875      1.344490213432      0.368771682729      0.597389541326
    667.813281346842      1.242204725650      0.508142579642      0.715127352511
    667.836722423809      1.151780086054      0.774951910318      0.975641533349
    667.860163500776      1.202532207396      1.075259542901      1.374470013229
    667.883604577743      1.182422714382      1.158342681037      1.578616770995
    667.907045654710      0.918001599888      0.926642806798      1.330281272591
    667.930486731677      0.548297446400      0.559822329331      0.817633883700
    667.953927808644      0.317729788068      0.289212495753      0.413510583450
    667.977368885611      0.304360475480      0.193098246021      0.272891832583
    668.000809962578      0.397685392313      0.205371163403      0.297866605326
    668.024251039545      0.435896940868      0.223913712560      0.316347075397
```

In the strongest row the mean of xx, yy and zz is 1.31, so before any further broadening σ = 667.9 eV × (1.31/20000) × 1179 Å³/(ħc = 1973.3 eV Å) = 2.61 Mb, as 1 Å² is 100 Mb. The table's scale differs from the bands' by a constant, and on theirs that row is at 4.50 eV.

With the PAW file's arbitrary constant, the hole changes the energy by (-1139.164) − (-962.194) = -176.970 eV, and the lowest empty level is at 2.798 eV. So on the scale with that constant, which isn't the photon's energy, the transitions begin at -174.172 eV. This site stands for F9, F28.

A hole in F31's 1s shell, on a 2×2×2 mesh. The settings with the hole are below, and then the last cycles without it and with it.

(This output is printed above, under “Core-level photoemission of Ge2Bi3Sb3F32, polymorph F2”.)

The transitions use 960 bands on a 3×3×2 mesh, and are amplified 20000 times. These are VASP's rows round the strongest, with the energy in eV on its own scale and ε₂ along xx, yy and zz, cut of the off-diagonal columns, which aren't used:

```
    666.340567565208      0.000803250407      0.000006948259      0.007553856216
    666.364185798876      0.008043863896      0.000065774228      0.075544251732
    666.387804032544      0.052330507638      0.000403087659      0.490797831176
    666.411422266212      0.221407690532      0.001602359537      2.073761257809
    666.435040499880      0.609736432535      0.004140191130      5.703622527198
    666.458658733548      1.093522344129      0.006966778194     10.216915790332
    666.482276967215      1.277356476802      0.007647775425     11.921851012432
    666.505895200883      0.971607311013      0.005483730864      9.060023542616
    666.529513434551      0.480952523663      0.002570024907      4.481492183186
    666.553131668219      0.154793890616      0.000787224279      1.441563594528
    666.576749901887      0.032356152043      0.000157485463      0.301212263548
    666.600368135555      0.004386971096      0.000020548985      0.040830794398
    666.623986369223      0.000385308837      0.000001745971      0.003585948568
```

In the strongest row the mean of xx, yy and zz is 4.4, so before any further broadening σ = 666.5 eV × (4.4/20000) × 1179 Å³/(ħc = 1973.3 eV Å) = 8.76 Mb, as 1 Å² is 100 Mb. The table's scale differs from the bands' by a constant, and on theirs that row is at 3.10 eV.

With the PAW file's arbitrary constant, the hole changes the energy by (-1138.420) − (-962.213) = -176.207 eV, and the lowest empty level is at 2.454 eV. So on the scale with that constant, which isn't the photon's energy, the transitions begin at -173.753 eV. This site stands for F2, F4, F8, F10, F25, F31.

A hole in F32's 1s shell, on a 2×2×2 mesh. The settings with the hole are below, and then the last cycles without it and with it.

(This output is printed above, under “Core-level photoemission of Ge2Bi3Sb3F32, polymorph F2”.)

The transitions use 960 bands on a 3×3×2 mesh, and are amplified 20000 times. These are VASP's rows round the strongest, with the energy in eV on its own scale and ε₂ along xx, yy and zz, cut of the off-diagonal columns, which aren't used:

```
    664.565487121982      0.000036814059      0.001358631257      0.004101461051
    664.589095799303      0.000402352339      0.014858453235      0.044864835442
    664.612704476624      0.002829124920      0.104556167963      0.315781710585
    664.636313153945      0.012804254609      0.473631287202      1.430842986642
    664.659921831267      0.037318447032      1.381856174155      4.175783650638
    664.683530508588      0.070076493526      2.597977789255      7.853132236197
    664.707139185909      0.084822142315      3.148992034620      9.521805416872
    664.730747863230      0.066211278729      2.461910980290      7.446754908566
    664.754356540551      0.033344190766      1.241991800483      3.758075866085
    664.777965217872      0.010837465651      0.404448832252      1.224237605791
    664.801573895193      0.002273923026      0.085040241570      0.257503416327
    664.825182572514      0.000308068147      0.011547230466      0.034977720336
    664.848791249835      0.000026951364      0.001012639885      0.003068459075
```

In the strongest row the mean of xx, yy and zz is 4.25, so before any further broadening σ = 664.7 eV × (4.25/20000) × 1179 Å³/(ħc = 1973.3 eV Å) = 8.44 Mb, as 1 Å² is 100 Mb. The table's scale differs from the bands' by a constant, and on theirs that row is at 1.32 eV.

With the PAW file's arbitrary constant, the hole changes the energy by (-1138.545) − (-962.213) = -176.332 eV, and the lowest empty level is at 1.317 eV. So on the scale with that constant, which isn't the photon's energy, the transitions begin at -175.015 eV. This site stands for F3, F22, F24, F32.

A hole in Ge1's 1s shell, on a 2×2×2 mesh. The settings with the hole are below, and then the last cycles without it and with it.

```
ENCUT = 450
LREAL = Auto
NBANDS = 274
ISMEAR = 0
SIGMA = 0.03
METAGGA = R2SCAN
ICORELEVEL = 2
CLNT = 2
CLN = 1
CLL = 0
CLZ = 1
NELECT = 524.0

       N       E                     dE             d eps       ncg     rms          rms(c)
DAV:   7    -0.962238134404E+03   -0.99546E-04   -0.25613E-04  3450   0.438E-02    0.378E-02
DAV:   8    -0.962238101123E+03    0.33281E-04   -0.52206E-05  2670   0.371E-02
   1 F= -.96223810E+03 E0= -.96223810E+03  d E =-.996099E-19
the core state eigenenergies are
  65-  1s -11023.6233  2s  -1388.7880  2p  -1217.0566  3s   -172.8647  3p   -119.2133
       3d    -30.7604

       N       E                     dE             d eps       ncg     rms          rms(c)
DAV:  15    -0.636172755717E+03    0.12884E-03   -0.13263E-03  4695   0.161E-01    0.513E-02
DAV:  16    -0.636172753102E+03    0.26158E-05   -0.26322E-04  3735   0.754E-02
   1 F= -.63617275E+03 E0= -.63617275E+03  d E =-.192769E-21
```

The transitions use 960 bands on a 3×3×2 mesh, and are amplified 5e+06 times. These are VASP's rows round the strongest, with the energy in eV on its own scale and ε₂ along xx, yy and zz, cut of the off-diagonal columns, which aren't used:

```
  10967.202203593703      3.382897645376      0.427056344352      1.706621639268
  10967.226683556271      3.272086172129      1.136445515109      1.485639543737
  10967.251163518840      2.799739847943      3.687525102560      1.436133671587
  10967.275643481407      2.058735671872     11.028719370063      1.715746130623
  10967.300123443976      1.602016259718     25.709714594693      2.662199601206
  10967.324603406545      1.953245598375     42.313104514726      4.009493061622
  10967.349083369114      3.378925982803     46.953379381313      4.600071349519
  10967.373563331681      5.491953762814     34.695307337723      3.801186953472
  10967.398043294250      6.840484020341     17.255356458469      2.366490794179
  10967.422523256819      6.757264790935      5.974028850529      1.270337589134
  10967.447003219386      6.980686247491      1.588131681880      0.830362949421
  10967.471483181955      8.422244679056      0.512652094003      0.842756338505
  10967.495963144524      9.072807158463      0.361480698294      0.890176060595
```

In the strongest row the mean of xx, yy and zz is 18.3, so before any further broadening σ = 10967.3 eV × (18.3/5e+06) × 1179 Å³/(ħc = 1973.3 eV Å) = 2.4 Mb, as 1 Å² is 100 Mb. The table's scale differs from the bands' by a constant, and on theirs that row is at 7.44 eV.

With the PAW file's arbitrary constant, the hole changes the energy by (-636.173) − (-962.238) = 326.065 eV, and the lowest empty level is at 0.907 eV. So on the scale with that constant, which isn't the photon's energy, the transitions begin at 326.973 eV. This site stands for Ge1.

A hole in Ge2's 1s shell, on a 2×2×2 mesh. The settings with the hole are below, and then the last cycles without it and with it.

```
ENCUT = 450
LREAL = Auto
NBANDS = 274
ISMEAR = 0
SIGMA = 0.03
METAGGA = R2SCAN
ICORELEVEL = 2
CLNT = 2
CLN = 1
CLL = 0
CLZ = 1
NELECT = 524.0

       N       E                     dE             d eps       ncg     rms          rms(c)
DAV:   7    -0.962237491650E+03   -0.98346E-04   -0.25268E-04  3510   0.430E-02    0.386E-02
DAV:   8    -0.962237460382E+03    0.31268E-04   -0.53516E-05  2700   0.374E-02
   1 F= -.96223746E+03 E0= -.96223746E+03  d E =-.462726E-19
the core state eigenenergies are
  65-  1s -11024.1305  2s  -1389.2807  2p  -1217.5520  3s   -173.3034  3p   -119.6496
       3d    -31.1877

       N       E                     dE             d eps       ncg     rms          rms(c)
DAV:  14    -0.635674770526E+03   -0.53848E-04   -0.10567E-03  4815   0.105E-01    0.707E-02
DAV:  15    -0.635674702221E+03    0.68305E-04   -0.15977E-04  3180   0.666E-02
   1 F= -.63567470E+03 E0= -.63567470E+03  d E =-.178863E-16
```

The transitions use 960 bands on a 3×3×2 mesh, and are amplified 5e+06 times. These are VASP's rows round the strongest, with the energy in eV on its own scale and ε₂ along xx, yy and zz, cut of the off-diagonal columns, which aren't used:

```
  10967.046712655596     19.536251109694      7.839074562314      1.474218198402
  10967.071196773719     19.403125858377      8.687877283569      1.646832284016
  10967.095680891844     15.229097370574      7.853383433037      2.267390561963
  10967.120165009967      9.247409651573      6.746828021832      4.745747093883
  10967.144649128089      5.466060368252      8.588098602669     11.590287530846
  10967.169133246214      5.399321162791     13.480586865767     21.564720777328
  10967.193617364337      6.718654651397     16.477524001414     27.144159725540
  10967.218101482460      6.569686421320     13.835400777894     22.935376195792
  10967.242585600583      4.644665176642      8.065445159986     13.226808349608
  10967.267069718708      2.537951561084      3.646659991016      5.465876065392
  10967.291553836831      1.314354428576      1.778118932197      1.969227541088
  10967.316037954954      0.785974083523      1.240684313287      0.961090262408
  10967.340522073078      0.485652662635      0.960473935694      0.633197603770
```

In the strongest row the mean of xx, yy and zz is 16.8, so before any further broadening σ = 10967.2 eV × (16.8/5e+06) × 1179 Å³/(ħc = 1973.3 eV Å) = 2.2 Mb, as 1 Å² is 100 Mb. The table's scale differs from the bands' by a constant, and on theirs that row is at 7.29 eV.

With the PAW file's arbitrary constant, the hole changes the energy by (-635.675) − (-962.237) = 326.563 eV, and the lowest empty level is at 0.562 eV. So on the scale with that constant, which isn't the photon's energy, the transitions begin at 327.125 eV. This site stands for Ge2.

The K edge of Sb2 gave nothing, since it stopped with an error.

The K edge of Sb3 gave nothing, since it stopped with an error.

### GeBiF7, a competing phase

Within 0.02 Å its space group is P21, and its cell of 18 atoms has these vectors in Å, which fix x, y and z: a₁ = (0.0000, -5.2909, 0.0000); a₂ = (-5.9002, 0.0000, -0.0004); a₃ = (1.3911, 0.0000, -7.8953). Each atom's number in VASP's tables for this cell (a supercell has its own), its site and its fractional coordinates are:

(This output is printed above, under “Field gradients at the nuclei of Ge2Bi3Sb3F32, polymorph F2”.)

(This table is printed above, under “Field gradients at the nuclei of Ge2Bi3Sb3F32, polymorph F2”.)

Its holes are made in a supercell of 72 atoms, in which a hole's images lie at least 10.5 Å away. The electron leaves the cell, whose charge a uniform background cancels.

With this electronic permittivity, from r²SCAN for independent particles, the images' energy is 0.809 eV.

```
  frequency dependent      REAL DIELECTRIC FUNCTION (independent particle, no local field effects) density-density
     E(ev)        X           Y           Z
  ------------------------------------------------
    0.000000    2.565210    2.537316    2.593163
```

Only the diagonal is shown and used.

A hole in F1's 1s shell, on a 2×2×2 mesh. The settings with the hole are below, and then the last cycles without it and with it.

(This output is printed above, under “Core-level photoemission of Ge2Bi3Sb3F32, polymorph F2”.)

The transitions use 840 bands on a 3×3×3 mesh, and are amplified 20000 times. These are VASP's rows round the strongest, with the energy in eV on its own scale and ε₂ along xx, yy and zz, cut of the off-diagonal columns, which aren't used:

```
    667.547854549797      0.059996793736      0.005898637903      0.255603366466
    667.571363447618      0.085651689263      0.017045266135      0.314562046826
    667.594872345439      0.163355275976      0.041195599057      0.522291663834
    667.618381243261      0.327715955618      0.074785671310      1.034878261897
    667.641890141082      0.577582164287      0.110131023324      1.759030177341
    667.665399038903      0.886870129842      0.151465574023      2.398880266688
    667.688907936724      1.173898307910      0.195513579719      2.666479145030
    667.712416834546      1.279471078474      0.209785399502      2.404403027069
    667.735925732367      1.124140267730      0.181112941372      1.775996486721
    667.759434630188      0.828960430614      0.146672194134      1.195850277188
    667.782943528010      0.549051770535      0.134480554715      0.853717607445
    667.806452425831      0.337231185207      0.131452519120      0.643555949460
    667.829961323652      0.207402026034      0.136541648944      0.507947569914
```

In the strongest row the mean of xx, yy and zz is 1.35, so before any further broadening σ = 667.7 eV × (1.35/20000) × 986 Å³/(ħc = 1973.3 eV Å) = 2.24 Mb, as 1 Å² is 100 Mb. The table's scale differs from the bands' by a constant, and on theirs that row is at 4.31 eV.

With the PAW file's arbitrary constant, the hole changes the energy by (-1120.051) − (-942.231) = -177.820 eV, and the lowest empty level is at 3.688 eV. So on the scale with that constant, which isn't the photon's energy, the transitions begin at -174.132 eV. This site stands for F1.

A hole in F5's 1s shell, on a 2×2×2 mesh. The settings with the hole are below, and then the last cycles without it and with it.

(This output is printed above, under “Core-level photoemission of Ge2Bi3Sb3F32, polymorph F2”.)

The transitions use 840 bands on a 3×3×3 mesh, and are amplified 20000 times. These are VASP's rows round the strongest, with the energy in eV on its own scale and ε₂ along xx, yy and zz, cut of the off-diagonal columns, which aren't used:

```
    667.438293050524      0.007612815545      0.004200735002      0.000425622817
    667.462026571450      0.056007865507      0.031135928091      0.003154487274
    667.485760092376      0.291533035600      0.163687207060      0.016580638134
    667.509493613302      1.102600698827      0.625733906065      0.063341233171
    667.533227134228      3.043035464597      1.742797470085      0.176100407753
    667.556960655154      6.028426793392      3.474944885840      0.349819818023
    667.580694176080      8.392836486349      4.858082061812      0.485943678826
    667.604427697006      8.102357080607      4.703415183792      0.465968046803
    667.628161217933      5.402999816927      3.143848771361      0.307454270707
    667.651894738859      2.491065948640      1.452695817466      0.139870014598
    667.675628259785      0.794003163669      0.463992566056      0.043934198302
    667.699361780711      0.174136047186      0.101939354556      0.009499031348
    667.723095301637      0.026046477506      0.015290801929      0.001404188552
```

In the strongest row the mean of xx, yy and zz is 4.58, so before any further broadening σ = 667.6 eV × (4.58/20000) × 986 Å³/(ħc = 1973.3 eV Å) = 7.64 Mb, as 1 Å² is 100 Mb. The table's scale differs from the bands' by a constant, and on theirs that row is at 4.20 eV.

With the PAW file's arbitrary constant, the hole changes the energy by (-1119.143) − (-942.244) = -176.899 eV, and the lowest empty level is at 3.439 eV. So on the scale with that constant, which isn't the photon's energy, the transitions begin at -173.460 eV. This site stands for F2, F5, F7.

A hole in F6's 1s shell, on a 2×2×2 mesh. The settings with the hole are below, and then the last cycles without it and with it.

(This output is printed above, under “Core-level photoemission of Ge2Bi3Sb3F32, polymorph F2”.)

The transitions use 840 bands on a 3×3×3 mesh, and are amplified 20000 times. These are VASP's rows round the strongest, with the energy in eV on its own scale and ε₂ along xx, yy and zz, cut of the off-diagonal columns, which aren't used:

```
    666.788656670166      0.226022180697      0.050873500162      0.001907430687
    666.812395263320      0.539290104967      0.121338294929      0.004548730027
    666.836133856474      0.958059200263      0.217504835534      0.008035937445
    666.859872449628      1.559125041569      0.362778274039      0.012989903423
    666.883611042782      2.702004325273      0.643715602389      0.022717509198
    666.907349635936      4.394870203081      1.056276145572      0.037806098808
    666.931088229090      5.703189851950      1.373892213450      0.050140199169
    666.954826822244      5.627142245501      1.360385545326      0.050117162623
    666.978565415398      4.251084244733      1.034816181283      0.037953523120
    667.002304008552      2.465858220667      0.605441058976      0.021902737698
    667.026042601706      1.071741799706      0.265197756673      0.009450295411
    667.049781194860      0.335016024408      0.083371867538      0.002937064563
    667.073519788014      0.072493575328      0.018108531371      0.000633475766
```

In the strongest row the mean of xx, yy and zz is 2.38, so before any further broadening σ = 666.9 eV × (2.38/20000) × 986 Å³/(ħc = 1973.3 eV Å) = 3.96 Mb, as 1 Å² is 100 Mb. The table's scale differs from the bands' by a constant, and on theirs that row is at 3.55 eV.

With the PAW file's arbitrary constant, the hole changes the energy by (-1119.208) − (-942.244) = -176.964 eV, and the lowest empty level is at 3.457 eV. So on the scale with that constant, which isn't the photon's energy, the transitions begin at -173.507 eV. This site stands for F3, F4, F6.

A hole in Ge1's 1s shell, on a 2×2×2 mesh. The settings with the hole are below, and then the last cycles without it and with it.

```
ENCUT = 450
LREAL = Auto
NBANDS = 243
ISMEAR = 0
SIGMA = 0.03
METAGGA = R2SCAN
ICORELEVEL = 2
CLNT = 2
CLN = 1
CLL = 0
CLZ = 1
NELECT = 464.0

       N       E                     dE             d eps       ncg     rms          rms(c)
DAV:   6    -0.942276725755E+03   -0.47343E-04   -0.79999E-04  4275   0.640E-02    0.500E-02
DAV:   7    -0.942276658901E+03    0.66855E-04   -0.12118E-04  2625   0.288E-02
   1 F= -.94227666E+03 E0= -.94227666E+03  d E =-.363679E-27
the core state eigenenergies are
  57-  1s -11023.4931  2s  -1388.6395  2p  -1216.9103  3s   -172.6898  3p   -119.0367
       3d    -30.5758

       N       E                     dE             d eps       ncg     rms          rms(c)
DAV:  12    -0.616514924413E+03    0.18467E-03   -0.78351E-04  4320   0.122E-01    0.362E-02
DAV:  13    -0.616514975589E+03   -0.51176E-04   -0.23238E-04  3465   0.518E-02
   1 F= -.61651498E+03 E0= -.61651498E+03  d E =-.165656E-20
```

The transitions use 840 bands on a 3×3×3 mesh, and are amplified 5e+06 times. These are VASP's rows round the strongest, with the energy in eV on its own scale and ε₂ along xx, yy and zz, cut of the off-diagonal columns, which aren't used:

```
  10968.212383607937      7.762810244157     10.768967929050      5.584421315775
  10968.236882179528      8.137328242781      9.326552118044      5.624563090536
  10968.261380751119      8.211351530151      7.688271207749      5.382901557501
  10968.285879322708      9.447638182689      6.268282342328      5.257880098828
  10968.310377894299     12.411649159599      5.144405335350      5.418331491927
  10968.334876465889     15.254409197805      4.208915148500      5.990348336505
  10968.359375037480     15.406928110499      3.539621168416      6.936500511275
  10968.383873609069     12.328261804247      2.936689953883      7.456189410769
  10968.408372180660      8.799485848947      2.277786244302      7.099513523632
  10968.432870752251      8.301539770688      2.049999163311      7.307341199172
  10968.457369323840     10.640862140796      2.568001716053      9.090360647454
  10968.481867895431     12.048069936076      3.179314513120     10.500371749046
  10968.506366467022     10.242312250703      3.086599778051      9.676384760857
```

In the strongest row the mean of xx, yy and zz is 8.63, so before any further broadening σ = 10968.4 eV × (8.63/5e+06) × 986 Å³/(ħc = 1973.3 eV Å) = 0.946 Mb, as 1 Å² is 100 Mb. The table's scale differs from the bands' by a constant, and on theirs that row is at 8.45 eV.

With the PAW file's arbitrary constant, the hole changes the energy by (-616.515) − (-942.277) = 325.762 eV, and the lowest empty level is at 1.437 eV. So on the scale with that constant, which isn't the photon's energy, the transitions begin at 327.198 eV. This site stands for Ge1.

### SbF5, a competing phase

Within 0.02 Å its space group is I4/m, and its cell of 6 atoms has these vectors in Å, which fix x, y and z: a₁ = (0.0000, 0.0000, -4.0555); a₂ = (3.1304, -3.1304, -2.0278); a₃ = (-3.1304, -3.1304, 2.0278). Each atom's number in VASP's tables for this cell (a supercell has its own), its site and its fractional coordinates are:

```
  1 F1    0.09196 0.19046 0.37438
  2 F2    0.50000 0.00000 0.00000
  3 F1    0.90804 0.80954 0.62562
  4 F1    0.71758 0.37438 0.80954
  5 F1    0.28242 0.62562 0.19046
  6 Sb1   0.00000 0.00000 0.00000
```

(This table is printed above, under “Field gradients at the nuclei of Ge2Bi3Sb3F32, polymorph F2”.)

Its holes are made in a supercell of 48 atoms, in which a hole's images lie at least 8.9 Å away. The electron leaves the cell, whose charge a uniform background cancels.

With this electronic permittivity, from r²SCAN for independent particles, the images' energy is 1.043 eV.

(This output is printed above, under “Core-level photoemission of Ge2Bi3Sb3F32, polymorph F2”.)

A hole in F1's 1s shell, on a 2×2×2 mesh. The settings with the hole are below, and then the last cycles without it and with it.

(This output is printed above, under “Core-level photoemission of Ge2Bi3Sb3F32, polymorph F2”.)

The transitions use 528 bands on a 3×3×3 mesh, and are amplified 20000 times. These are VASP's rows round the strongest, with the energy in eV on its own scale and ε₂ along xx, yy and zz, cut of the off-diagonal columns, which aren't used:

```
    664.837094167669      0.033890042204      0.330516783964      0.000002051355
    664.860422599942      0.111942729145      1.090070465134      0.000013567273
    664.883751032214      0.325899998957      3.168661688806      0.000058578624
    664.907079464487      0.820899331146      7.974354534720      0.000165561584
    664.930407896759      1.618831918663     15.719404657816      0.000307653667
    664.953736329032      2.321612864207     22.537781842794      0.000378443537
    664.977064761304      2.340887748153     22.718926422642      0.000311203183
    665.000393193577      1.631460718301     15.829722082784      0.000173259649
    665.023721625849      0.775535518246      7.523331066385      0.000066201412
    665.047050058122      0.248364534890      2.409032280661      0.000017542832
    665.070378490395      0.053010338108      0.514150620913      0.000003233331
    665.093706922667      0.007476777403      0.072518107215      0.000000411920
    665.117035354940      0.000692524368      0.006717172895      0.000000035818
```

In the strongest row the mean of xx, yy and zz is 8.35, so before any further broadening σ = 665.0 eV × (8.35/20000) × 636 Å³/(ħc = 1973.3 eV Å) = 8.95 Mb, as 1 Å² is 100 Mb. The table's scale differs from the bands' by a constant, and on theirs that row is at 1.59 eV.

With the PAW file's arbitrary constant, the hole changes the energy by (-622.158) − (-444.815) = -177.343 eV, and the lowest empty level is at 1.510 eV. So on the scale with that constant, which isn't the photon's energy, the transitions begin at -175.833 eV. This site stands for F1.

A hole in F2's 1s shell, on a 2×2×2 mesh. The settings with the hole are below, and then the last cycles without it and with it.

(This output is printed above, under “Core-level photoemission of Ge2Bi3Sb3F32, polymorph F2”.)

The transitions use 528 bands on a 3×3×3 mesh, and are amplified 20000 times. These are VASP's rows round the strongest, with the energy in eV on its own scale and ε₂ along xx, yy and zz, cut of the off-diagonal columns, which aren't used:

```
    672.023567456995      6.292433806991      6.292433806991      0.013048043597
    672.047175422194      5.258478339568      5.258478339568      0.013757708622
    672.070783387393      3.877997532472      3.877997532472      0.009748574474
    672.094391352593      4.302557101022      4.302557101022      0.006937794738
    672.117999317792      7.402481121201      7.402481121201      0.011688476251
    672.141607282992     11.509811968946     11.509811968946      0.024721444443
    672.165215248191     13.220294838911     13.220294838911      0.036852470698
    672.188823213390     10.668572313264     10.668572313264      0.035793285314
    672.212431178590      5.905066114359      5.905066114359      0.022464145254
    672.236039143789      2.234811420669      2.234811420669      0.009089612316
    672.259647108989      0.658340238112      0.658340238112      0.002367696766
    672.283255074188      0.298779363755      0.298779363755      0.000401311521
    672.306863039388      0.256824905807      0.256824905807      0.000160532943
```

In the strongest row the mean of xx, yy and zz is 8.83, so before any further broadening σ = 672.2 eV × (8.83/20000) × 636 Å³/(ħc = 1973.3 eV Å) = 9.56 Mb, as 1 Å² is 100 Mb. The table's scale differs from the bands' by a constant, and on theirs that row is at 8.78 eV.

With the PAW file's arbitrary constant, the hole changes the energy by (-620.399) − (-444.777) = -175.622 eV, and the lowest empty level is at 2.019 eV. So on the scale with that constant, which isn't the photon's energy, the transitions begin at -173.603 eV. This site stands for F2.

A hole in Sb1's 1s shell, on a 2×2×2 mesh. The settings with the hole are below, and then the last cycles without it and with it.

```
ENCUT = 450
LREAL = Auto
NBANDS = 173
ISMEAR = 0
SIGMA = 0.03
NELECT = 330.0
METAGGA = R2SCAN
ICORELEVEL = 2
CLNT = 2
CLN = 1
CLL = 0
CLZ = 1

       N       E                     dE             d eps       ncg     rms          rms(c)
DAV:   6    -0.444598381003E+03    0.87485E-04   -0.76958E-04  1992   0.143E-01    0.684E-02
DAV:   7    -0.444598407047E+03   -0.26044E-04   -0.38336E-05   832   0.408E-02
   1 F= -.44459841E+03 E0= -.44459841E+03  d E =-.518897E-30
the core state eigenenergies are
  41-  1s -30415.2629  2s  -4650.5245  2p  -4180.8473  3s   -919.5226  3p   -765.2109
       3d   -529.8447  4s   -152.7261  4p   -104.9799

       N       E                     dE             d eps       ncg     rms          rms(c)
DAV:  15    -0.206715168313E+03    0.53047E-04   -0.83844E-05  1048   0.782E-02    0.328E-02
DAV:  16    -0.206715174669E+03   -0.63567E-05   -0.27848E-04  1640   0.776E-02
   1 F= -.20671517E+03 E0= -.20671517E+03  d E =-.917843E-11
```

The transitions use 528 bands on a 3×3×3 mesh, and are amplified 4e+07 times. These are VASP's rows round the strongest, with the energy in eV on its own scale and ε₂ along xx, yy and zz, cut of the off-diagonal columns, which aren't used:

```
  30304.860703089249      0.083787103467      0.083787103467      0.000001478209
  30304.885619195345      0.860907488008      0.860907488008      0.000019557072
  30304.910535301442      5.512798805774      5.512798805774      0.000161241753
  30304.935451407538     22.093987985045     22.093987985045      0.000827800047
  30304.960367513635     55.652044203192     55.652044203192      0.002642909392
  30304.985283619731     88.423065514710     88.423065514710      0.005238201081
  30305.010199725828     88.840833896879     88.840833896879      0.006431588529
  30305.035115831924     56.496601332985     56.496601332985      0.004881051885
  30305.060031938021     22.720954764138     22.720954764138      0.002284482186
  30305.084948044117      5.764414464645      5.764414464645      0.000657979453
  30305.109864150214      0.919230708226      0.919230708226      0.000116397790
  30305.134780256310      0.091744337047      0.091744337047      0.000012625470
  30305.159696362407      0.005705790312      0.005705790312      0.000000838480
```

In the strongest row the mean of xx, yy and zz is 59.2, so before any further broadening σ = 30305.0 eV × (59.2/4e+07) × 636 Å³/(ħc = 1973.3 eV Å) = 1.45 Mb, as 1 Å² is 100 Mb. The table's scale differs from the bands' by a constant, and on theirs that row is at 6.58 eV.

With the PAW file's arbitrary constant, the hole changes the energy by (-206.715) − (-444.598) = 237.883 eV, and the lowest empty level is at 0.200 eV. So on the scale with that constant, which isn't the photon's energy, the transitions begin at 238.084 eV. This site stands for Sb1.

### BiSbF8, a competing phase

Within 0.02 Å its space group is P21/m, and its cell of 20 atoms has these vectors in Å, which fix x, y and z: a₁ = (6.2580, 0.0000, -0.0271); a₂ = (0.0000, 6.6311, 0.0000); a₃ = (-1.8266, 0.0000, 6.8977). Each atom's number in VASP's tables for this cell (a supercell has its own), its site and its fractional coordinates are:

(This output is printed above, under “Field gradients at the nuclei of Ge2Bi3Sb3F32, polymorph F2”.)

(This table is printed above, under “Field gradients at the nuclei of Ge2Bi3Sb3F32, polymorph F2”.)

Its holes are made in a supercell of 60 atoms, in which a hole's images lie at least 9.1 Å away. The electron leaves the cell, whose charge a uniform background cancels.

With this electronic permittivity, from r²SCAN for independent particles, the images' energy is 0.833 eV.

(This output is printed above, under “Core-level photoemission of Ge2Bi3Sb3F32, polymorph F2”.)

A hole in F2's 1s shell, on a 2×2×2 mesh. The settings with the hole are below, and then the last cycles without it and with it.

(This output is printed above, under “Core-level photoemission of Ge2Bi3Sb3F32, polymorph F2”.)

The transitions use 720 bands on a 3×3×3 mesh, and are amplified 20000 times. These are VASP's rows round the strongest, with the energy in eV on its own scale and ε₂ along xx, yy and zz, cut of the off-diagonal columns, which aren't used:

```
    665.323405108560      0.014528515781      0.000000101777      0.002283174648
    665.346949499983      0.142830072106      0.000000999246      0.022437332144
    665.370493891405      0.906931935595      0.000006326719      0.142410584566
    665.394038282828      3.721445829364      0.000025843632      0.584083748786
    665.417582674250      9.873384271057      0.000068139542      1.548826337622
    665.441127065672     16.946427220013      0.000116019992      2.656827599322
    665.464671457095     18.827250126584      0.000127639171      2.949811639332
    665.488215848517     13.546318524138      0.000090779957      2.120916511058
    665.511760239939      6.315256549534      0.000041762808      0.988009179226
    665.535304631362      1.908430041711      0.000012434139      0.298323819644
    665.558849022784      0.373953750148      0.000002397094      0.058404696125
    665.582393414207      0.047523549670      0.000000299357      0.007415443542
    665.605937805629      0.003917309083      0.000000024226      0.000610660030
```

In the strongest row the mean of xx, yy and zz is 7.26, so before any further broadening σ = 665.5 eV × (7.26/20000) × 858 Å³/(ħc = 1973.3 eV Å) = 10.5 Mb, as 1 Å² is 100 Mb. The table's scale differs from the bands' by a constant, and on theirs that row is at 2.08 eV.

With the PAW file's arbitrary constant, the hole changes the energy by (-983.330) − (-805.864) = -177.467 eV, and the lowest empty level is at 2.068 eV. So on the scale with that constant, which isn't the photon's energy, the transitions begin at -175.398 eV. This site stands for F2.

A hole in F3's 1s shell, on a 2×2×2 mesh. The settings with the hole are below, and then the last cycles without it and with it.

(This output is printed above, under “Core-level photoemission of Ge2Bi3Sb3F32, polymorph F2”.)

The transitions use 720 bands on a 3×3×3 mesh, and are amplified 20000 times. These are VASP's rows round the strongest, with the energy in eV on its own scale and ε₂ along xx, yy and zz, cut of the off-diagonal columns, which aren't used:

```
    668.820590437085      0.370838550043      1.878289583025      0.279480420492
    668.843833934641      0.484599611381      2.384047867262      0.324497246405
    668.867077432198      0.494399003791      2.408295044103      0.307881447341
    668.890320929754      0.433239763539      2.280907939002      0.252922453589
    668.913564427310      0.406197631313      2.559265280088      0.207023430249
    668.936807924866      0.460994321451      3.272505686127      0.195464848889
    668.960051422422      0.537551927720      3.817574509587      0.202574877668
    668.983294919978      0.536299705721      3.640801668040      0.200035460702
    669.006538417534      0.425505905458      2.822171863749      0.180662449651
    669.029781915091      0.275780400854      1.899106565587      0.155376361645
    669.053025412647      0.160538157939      1.200359820288      0.123761168314
    669.076268910203      0.091755649735      0.690549204625      0.082484645161
    669.099512407759      0.070939515550      0.340792191786      0.052323874831
```

In the strongest row the mean of xx, yy and zz is 1.52, so before any further broadening σ = 669.0 eV × (1.52/20000) × 858 Å³/(ħc = 1973.3 eV Å) = 2.21 Mb, as 1 Å² is 100 Mb. The table's scale differs from the bands' by a constant, and on theirs that row is at 5.58 eV.

With the PAW file's arbitrary constant, the hole changes the energy by (-984.576) − (-805.825) = -178.751 eV, and the lowest empty level is at 3.772 eV. So on the scale with that constant, which isn't the photon's energy, the transitions begin at -174.980 eV. This site stands for F3.

A hole in F5's 1s shell, on a 2×2×2 mesh. The settings with the hole are below, and then the last cycles without it and with it.

(This output is printed above, under “Core-level photoemission of Ge2Bi3Sb3F32, polymorph F2”.)

The transitions use 720 bands on a 3×3×3 mesh, and are amplified 20000 times. These are VASP's rows round the strongest, with the energy in eV on its own scale and ε₂ along xx, yy and zz, cut of the off-diagonal columns, which aren't used:

```
    665.743122898296      0.018338557999      0.000000037900      0.001464988793
    665.766746850468      0.163445401026      0.000000334482      0.013063137060
    665.790370802639      0.945850436188      0.000001912230      0.075644704087
    665.813994754811      3.556224363338      0.000007087660      0.284646207582
    665.837618706982      8.690708940216      0.000017043405      0.696322792444
    665.861242659154     13.807168320023      0.000026601948      1.107579237854
    665.884866611325     14.260175360025      0.000026958224      1.145457357013
    665.908490563496      9.572301088985      0.000017738093      0.770041638453
    665.932114515668      4.174529060972      0.000007576717      0.336355127544
    665.955738467839      1.182150473676      0.000002100146      0.095409784538
    665.979362420011      0.217245613614      0.000000377555      0.017564080596
    666.002986372182      0.025891774973      0.000000043994      0.002097023773
    666.026610324354      0.001999946899      0.000000003320      0.000162266591
```

In the strongest row the mean of xx, yy and zz is 5.14, so before any further broadening σ = 665.9 eV × (5.14/20000) × 858 Å³/(ħc = 1973.3 eV Å) = 7.43 Mb, as 1 Å² is 100 Mb. The table's scale differs from the bands' by a constant, and on theirs that row is at 2.50 eV.

With the PAW file's arbitrary constant, the hole changes the energy by (-982.835) − (-805.840) = -176.995 eV, and the lowest empty level is at 2.480 eV. So on the scale with that constant, which isn't the photon's energy, the transitions begin at -174.515 eV. This site stands for F4, F5.

A hole in F6's 1s shell, on a 2×2×2 mesh. The settings with the hole are below, and then the last cycles without it and with it.

(This output is printed above, under “Core-level photoemission of Ge2Bi3Sb3F32, polymorph F2”.)

The transitions use 720 bands on a 3×3×3 mesh, and are amplified 20000 times. These are VASP's rows round the strongest, with the energy in eV on its own scale and ε₂ along xx, yy and zz, cut of the off-diagonal columns, which aren't used:

```
    665.606738617868      0.000596413114      0.000000151773      0.004720765846
    665.630307565491      0.006866115287      0.000001728656      0.054277662379
    665.653876513113      0.051185623461      0.000012729960      0.404072156800
    665.677445460736      0.247355144393      0.000060672415      1.949774248449
    665.701014408359      0.775776459976      0.000187372324      6.105200430356
    665.724583355981      1.581024063462      0.000375435269     12.420702615268
    665.748152303604      2.096499337099      0.000488765701     16.439542790193
    665.771721251226      1.811254049444      0.000414060421     14.174428201946
    665.795290198849      1.020814919477      0.000228613739      7.971720212235
    665.818859146472      0.375752612818      0.000082390652      2.927795850974
    665.842428094094      0.090420045144      0.000019408535      0.702914871059
    665.865997041717      0.014234388656      0.000002991874      0.110396455287
    665.889565989340      0.001466508710      0.000000302048      0.011346814552
```

In the strongest row the mean of xx, yy and zz is 6.18, so before any further broadening σ = 665.7 eV × (6.18/20000) × 858 Å³/(ħc = 1973.3 eV Å) = 8.94 Mb, as 1 Å² is 100 Mb. The table's scale differs from the bands' by a constant, and on theirs that row is at 2.37 eV.

With the PAW file's arbitrary constant, the hole changes the energy by (-983.066) − (-805.846) = -177.220 eV, and the lowest empty level is at 2.359 eV. So on the scale with that constant, which isn't the photon's energy, the transitions begin at -174.861 eV. This site stands for F1, F6.

A hole in Sb1's 1s shell, on a 2×2×2 mesh. The settings with the hole are below, and then the last cycles without it and with it.

```
ENCUT = 450
LREAL = Auto
NBANDS = 212
ISMEAR = 0
SIGMA = 0.03
NELECT = 406.0
METAGGA = R2SCAN
ICORELEVEL = 2
CLNT = 2
CLN = 1
CLL = 0
CLZ = 1

       N       E                     dE             d eps       ncg     rms          rms(c)
DAV:   6    -0.805624737038E+03    0.28672E-03   -0.13382E-03  5415   0.176E-01    0.931E-02
DAV:   7    -0.805624725000E+03    0.12038E-04   -0.17008E-04  2895   0.551E-02
   1 F= -.80562472E+03 E0= -.80562472E+03  d E =-.944737E-12
the core state eigenenergies are
  49-  1s -30414.7698  2s  -4650.0303  2p  -4180.3523  3s   -919.0419  3p   -764.7302
       3d   -529.3623  4s   -152.2693  4p   -104.5253

       N       E                     dE             d eps       ncg     rms          rms(c)
DAV:  12    -0.568210569063E+03    0.80476E-04   -0.84900E-04  5370   0.163E-01    0.894E-02
DAV:  13    -0.568210587274E+03   -0.18211E-04   -0.35124E-04  4050   0.130E-01
   1 F= -.56821059E+03 E0= -.56821059E+03  d E =-.233945E-26
```

The transitions use 720 bands on a 3×3×3 mesh, and are amplified 4e+07 times. These are VASP's rows round the strongest, with the energy in eV on its own scale and ε₂ along xx, yy and zz, cut of the off-diagonal columns, which aren't used:

```
  30305.145233148545      3.177218895116      3.845189089869      3.637766873496
  30305.170156089000      4.516485889840      4.703485095868      2.862371515588
  30305.195079029450      6.454156765020      4.656610525146      2.372245769683
  30305.220001969905      8.968343208113      4.013015417323      1.802930858233
  30305.244924910359     11.713861642654      3.870866416142      1.393683679638
  30305.269847850810     13.144155580912      4.808474691412      1.326529515189
  30305.294770791264     12.304575606383      6.293251891866      1.527908798561
  30305.319693731719      9.941551441240      6.943532762281      1.672835324713
  30305.344616672170      7.116786172646      5.955717132607      1.492319317238
  30305.369539612624      4.723647039120      4.270077250572      1.146027232956
  30305.394462553078      3.701493351299      3.220866731743      0.904632762982
  30305.419385493533      4.144836332536      2.918500525393      0.791454049435
  30305.444308433984      5.063889930887      2.768226537711      0.752382781409
```

In the strongest row the mean of xx, yy and zz is 6.71, so before any further broadening σ = 30305.3 eV × (6.71/4e+07) × 858 Å³/(ħc = 1973.3 eV Å) = 0.221 Mb, as 1 Å² is 100 Mb. The table's scale differs from the bands' by a constant, and on theirs that row is at 6.87 eV.

With the PAW file's arbitrary constant, the hole changes the energy by (-568.211) − (-805.625) = 237.414 eV, and the lowest empty level is at 0.880 eV. So on the scale with that constant, which isn't the photon's energy, the transitions begin at 238.294 eV. This site stands for Sb1.

### The spectra

Each is the mean over directions and sites, broadened by a Gaussian of 0.7 eV and a Lorentzian of 0.4 eV. Energies are counted from where the reference's curve first reaches half its greatest height. Two crystals' maxima need not be the same features. So the reference's whole curve is moved, in steps of 0.01 eV up to 4 either way, and scaled, until it fits the other best by least squares, leaving out the last 4 eV. The misfit is the root mean square of what is left, as a share of the curve's own, and the shift is given only where that is under 15%. Transitions are kept up to 20 eV above the lowest empty level, or until bands run out, so an edge with weak low states ends soon after its main peak. A charged cell's images would raise a tightly bound final state by their energy and lower a free one by as much, so they aren't corrected for. The error bar is the largest of the difference between two crystals' image energies, the fit's own uncertainty, taken as half the range of shifts whose misfit is within a tenth of the best, and the spectra's step of 0.05 eV. Sb's edge in Ge2Bi3Sb3F32 has no result. Bi's edge in Ge2Bi3Sb3F32 wasn't calculated. In F2-1 these sites' edges stand in for their element's other sites: F6, F13, F17, F21, F23, F28, F31 and F32 (of 32 sites).

#### F

The curves' zero, the half height of GeBiF7's, lies at -173.52 eV on the scale with the file's constant. The cross-sections are in Mb per atom.

| Energy (eV) | Ge2Bi3Sb3F32 (F2) | GeBiF7 | SbF5 | BiSbF8 |
| --- | --- | --- | --- | --- |
| -5.30 | 0.00278 | 0.000987 | 0.00542 | 0.00334 |
| -5.05 | 0.00333 | 0.00161 | 0.00672 | 0.00392 |
| -4.80 | 0.00411 | 0.0021 | 0.00823 | 0.00458 |
| -4.55 | 0.00497 | 0.00263 | 0.0102 | 0.00537 |
| -4.30 | 0.00601 | 0.00308 | 0.0129 | 0.00633 |
| -4.05 | 0.00737 | 0.00357 | 0.0169 | 0.00765 |
| -3.80 | 0.00925 | 0.00413 | 0.0233 | 0.00938 |
| -3.55 | 0.0122 | 0.00479 | 0.0347 | 0.0118 |
| -3.30 | 0.0174 | 0.00556 | 0.0587 | 0.0153 |
| -3.05 | 0.0288 | 0.00647 | 0.118 | 0.0211 |
| -2.80 | 0.0537 | 0.0076 | 0.255 | 0.0319 |
| -2.55 | 0.0941 | 0.00899 | 0.473 | 0.0551 |
| -2.30 | 0.131 | 0.0108 | 0.628 | 0.103 |
| -2.05 | 0.144 | 0.0132 | 0.556 | 0.18 |
| -1.80 | 0.154 | 0.0166 | 0.339 | 0.281 |
| -1.55 | 0.185 | 0.0217 | 0.165 | 0.392 |
| -1.30 | 0.232 | 0.0304 | 0.0844 | 0.466 |
| -1.05 | 0.269 | 0.047 | 0.0562 | 0.447 |
| -0.80 | 0.266 | 0.08 | 0.0509 | 0.35 |
| -0.55 | 0.238 | 0.145 | 0.0555 | 0.25 |
| -0.30 | 0.232 | 0.257 | 0.0639 | 0.2 |
| -0.05 | 0.264 | 0.392 | 0.0781 | 0.198 |
| +0.20 | 0.315 | 0.485 | 0.108 | 0.219 |
| +0.45 | 0.353 | 0.532 | 0.161 | 0.236 |
| +0.70 | 0.368 | 0.578 | 0.216 | 0.23 |
| +0.95 | 0.37 | 0.591 | 0.226 | 0.202 |
| +1.20 | 0.348 | 0.527 | 0.182 | 0.174 |
| +1.45 | 0.3 | 0.425 | 0.126 | 0.165 |
| +1.70 | 0.253 | 0.342 | 0.0942 | 0.174 |
| +1.95 | 0.217 | 0.296 | 0.0902 | 0.188 |
| +2.20 | 0.193 | 0.271 | 0.115 | 0.198 |
| +2.45 | 0.182 | 0.251 | 0.167 | 0.208 |
| +2.70 | 0.179 | 0.231 | 0.222 | 0.211 |
| +2.95 | 0.177 | 0.211 | 0.237 | 0.202 |
| +3.20 | 0.184 | 0.189 | 0.206 | 0.186 |
| +3.45 | 0.205 | 0.171 | 0.184 | 0.181 |
| +3.70 | 0.24 | 0.16 | 0.233 | 0.205 |
| +3.95 | 0.286 | 0.149 | 0.366 | 0.273 |
| +4.20 | 0.336 | 0.135 | 0.539 | 0.387 |
| +4.45 | 0.383 | 0.122 | 0.654 | 0.518 |
| +4.70 | 0.435 | 0.116 | 0.629 | 0.613 |
| +4.95 | 0.485 | 0.121 | 0.503 | 0.626 |
| +5.20 | 0.497 | 0.145 | 0.394 | 0.554 |
| +5.45 | 0.462 | 0.203 | 0.357 | 0.439 |
| +5.70 | 0.423 | 0.305 | 0.367 | 0.327 |
| +5.95 | 0.418 | 0.446 | 0.39 | 0.252 |
| +6.20 | 0.434 | 0.612 | 0.422 | 0.229 |
| +6.45 | 0.44 | 0.762 | 0.461 | 0.237 |
| +6.70 | 0.44 | 0.822 | 0.458 | 0.251 |
| +6.95 | 0.453 | 0.79 | 0.382 | 0.262 |
| +7.20 | 0.473 | 0.738 | 0.285 | 0.279 |
| +7.45 | 0.478 | 0.702 | 0.234 | 0.311 |
| +7.70 | 0.463 | 0.661 | 0.253 | 0.365 |
| +7.95 | 0.451 | 0.597 | 0.344 | 0.451 |
| +8.20 | 0.453 | 0.518 | 0.502 | 0.564 |
| +8.45 | 0.454 | 0.446 | 0.681 | 0.67 |
| +8.70 | 0.442 | 0.397 | 0.791 | 0.718 |
| +8.95 | 0.426 | 0.373 | 0.788 | 0.691 |
| +9.20 | 0.418 | 0.367 | 0.716 | 0.616 |
| +9.45 | 0.415 | 0.371 | 0.634 | 0.531 |
| +9.70 | 0.407 | 0.382 | 0.559 | 0.464 |
| +9.95 | 0.389 | 0.4 | 0.5 | 0.424 |
| +10.20 | 0.369 | 0.428 | 0.465 | 0.394 |
| +10.45 | 0.353 | 0.453 | 0.453 | 0.353 |
| +10.70 | 0.343 | 0.458 | 0.436 | 0.305 |
| +10.95 | 0.338 | 0.443 | 0.388 | 0.266 |
| +11.20 | 0.336 | 0.418 | 0.323 | 0.242 |
| +11.45 | 0.329 | 0.391 | 0.274 | 0.231 |
| +11.70 | 0.32 | 0.367 | 0.247 | 0.228 |
| +11.95 | 0.313 | 0.348 | 0.227 | 0.23 |
| +12.20 | 0.308 | 0.338 | 0.207 | 0.234 |
| +12.45 | 0.298 | 0.335 | 0.186 | 0.237 |
| +12.70 | 0.285 | 0.33 | 0.167 | 0.237 |
| +12.95 | 0.271 | 0.319 | 0.15 | 0.235 |
| +13.20 | 0.261 | 0.305 | 0.139 | 0.235 |
| +13.45 | 0.255 | 0.291 | 0.137 | 0.235 |
| +13.70 | 0.253 | 0.274 | 0.144 | 0.233 |
| +13.95 | 0.255 | 0.253 | 0.154 | 0.232 |
| +14.20 | 0.258 | 0.229 | 0.167 | 0.233 |
| +14.45 | 0.26 | 0.207 | 0.188 | 0.237 |
| +14.70 | 0.263 | 0.193 | 0.224 | 0.242 |
| +14.95 | 0.27 | 0.188 | 0.272 | 0.251 |
| +15.20 | 0.281 | 0.191 | 0.307 | 0.265 |
| +15.45 | 0.294 | 0.201 | 0.303 | 0.287 |
| +15.70 | 0.304 | 0.216 | 0.28 | 0.317 |
| +15.95 | 0.311 | 0.229 | 0.278 | 0.349 |
| +16.20 | 0.316 | 0.237 | 0.306 | 0.377 |
| +16.45 | 0.321 | 0.24 | 0.348 | 0.392 |
| +16.70 |  | 0.243 |  | 0.395 |
| +16.95 |  | 0.246 |  | 0.386 |
| +17.20 |  | 0.249 |  |  |
| +17.45 |  | 0.251 |  |  |
| +17.70 |  | 0.25 |  |  |
| +17.95 |  | 0.248 |  |  |
| +18.20 |  | 0.244 |  |  |

#### Ge

The curves' zero, the half height of GeBiF7's, lies at 333.39 eV on the scale with the file's constant. The cross-sections are in Mb per atom.

| Energy (eV) | Ge2Bi3Sb3F32 (F2) | GeBiF7 |
| --- | --- | --- |
| -9.40 | 0 | 0 |
| -9.15 | 0 | 0 |
| -8.90 | 0 | 0 |
| -8.65 | 0 | 0 |
| -8.40 | 0 | 0 |
| -8.15 | 0 | 0 |
| -7.90 | 0 | 0 |
| -7.65 | 0 | 0 |
| -7.40 | 0 | 0 |
| -7.15 | 0.000613 | 0 |
| -6.90 | 0.000996 | 0.000508 |
| -6.65 | 0.00157 | 0.00071 |
| -6.40 | 0.00199 | 0.000974 |
| -6.15 | 0.00207 | 0.00117 |
| -5.90 | 0.00196 | 0.00124 |
| -5.65 | 0.0021 | 0.00132 |
| -5.40 | 0.00248 | 0.00155 |
| -5.15 | 0.00286 | 0.00206 |
| -4.90 | 0.00335 | 0.00268 |
| -4.65 | 0.00408 | 0.00324 |
| -4.40 | 0.00529 | 0.00388 |
| -4.15 | 0.00726 | 0.00475 |
| -3.90 | 0.0101 | 0.00616 |
| -3.65 | 0.0139 | 0.0088 |
| -3.40 | 0.0198 | 0.0142 |
| -3.15 | 0.0306 | 0.0242 |
| -2.90 | 0.0468 | 0.0389 |
| -2.65 | 0.0626 | 0.0552 |
| -2.40 | 0.0703 | 0.0694 |
| -2.15 | 0.0692 | 0.0788 |
| -1.90 | 0.0658 | 0.0816 |
| -1.65 | 0.0661 | 0.0798 |
| -1.40 | 0.0742 | 0.0788 |
| -1.15 | 0.0966 | 0.0826 |
| -0.90 | 0.143 | 0.0913 |
| -0.65 | 0.217 | 0.105 |
| -0.40 | 0.309 | 0.129 |
| -0.15 | 0.39 | 0.174 |
| +0.10 | 0.425 | 0.247 |
| +0.35 | 0.385 | 0.339 |
| +0.60 | 0.278 | 0.412 |
| +0.85 | 0.162 | 0.407 |
| +1.10 | 0.086 | 0.314 |
| +1.35 | 0.052 | 0.189 |
| +1.60 | 0.0392 | 0.0977 |
| +1.85 | 0.0339 | 0.0528 |
| +2.10 | 0.0305 | 0.0362 |
| +2.35 | 0.0271 | 0.0326 |
| +2.60 | 0.0238 | 0.0339 |
| +2.85 | 0.0212 | 0.0349 |
| +3.10 | 0.0201 | 0.0331 |
| +3.35 | 0.0207 | 0.0289 |
| +3.60 | 0.0226 | 0.0244 |
| +3.85 | 0.0246 | 0.0208 |
| +4.10 | 0.0254 | 0.0178 |
| +4.35 | 0.0242 | 0.0153 |
| +4.60 | 0.0216 | 0.0137 |
| +4.85 | 0.0187 | 0.0133 |
| +5.10 | 0.0168 | 0.0135 |
| +5.35 | 0.0159 | 0.014 |
| +5.60 | 0.0156 | 0.015 |
| +5.85 | 0.0155 | 0.0168 |
| +6.10 | 0.0155 | 0.0192 |
| +6.35 | 0.0154 | 0.0212 |
| +6.60 | 0.0153 | 0.0223 |
| +6.85 | 0.0153 | 0.022 |
| +7.10 | 0.0155 | 0.0207 |
| +7.35 | 0.0157 | 0.0188 |
| +7.60 | 0.0161 | 0.0168 |
| +7.85 | 0.0165 | 0.0152 |
| +8.10 | 0.0168 | 0.0141 |
| +8.35 | 0.0168 | 0.0136 |
| +8.60 | 0.0168 | 0.0131 |
| +8.85 | 0.0167 | 0.0126 |
| +9.10 | 0.0166 | 0.0122 |
| +9.35 | 0.0167 | 0.0119 |
| +9.60 | 0.0168 | 0.0118 |
| +9.85 | 0.0168 | 0.0116 |
| +10.10 | 0.0168 | 0.0113 |
| +10.35 | 0.0171 | 0.0112 |
| +10.60 | 0.0176 | 0.0114 |
| +10.85 | 0.018 | 0.0118 |
| +11.10 | 0.0181 | 0.0122 |
| +11.35 | 0.0181 | 0.0128 |
| +11.60 | 0.0181 | 0.0141 |
| +11.85 | 0.0181 | 0.0157 |
| +12.10 | 0.0182 | 0.0167 |
| +12.35 | 0.0183 | 0.0167 |
| +12.60 |  | 0.0162 |

| Element | Phase | Fitted shift (eV) | The fit's uncertainty (eV) | Difference of image energies (eV) |
| --- | --- | --- | --- | --- |
| Ge | Ge2Bi3Sb3F32 (F2) | -0.59 | 0.03 | 0.03 |

| Element | Phase | Reference | Up to five most prominent maxima, in eV (height in Mb) | Misfit to the reference (%) | Shift that aligns them (eV) |
| --- | --- | --- | --- | --- | --- |
| F | Ge2Bi3Sb3F32 (F2) | GeBiF7 | -0.9 (0.273), +0.8 (0.371), +5.1 (0.499), +7.4 (0.479) | 33.1 | shapes differ |
| F | GeBiF7 | GeBiF7 | +0.8 (0.594), +6.7 (0.822), +10.6 (0.459) | the reference |  |
| F | SbF5 | GeBiF7 | -2.2 (0.633), +0.8 (0.23), +4.5 (0.662), +6.5 (0.469), +8.8 (0.802) | 46.2 | shapes differ |
| F | BiSbF8 | GeBiF7 | -1.2 (0.471), +0.5 (0.237), +2.6 (0.212), +4.8 (0.633), +8.7 (0.718) | 34.2 | shapes differ |
| Ge | Ge2Bi3Sb3F32 (F2) | GeBiF7 | +0.1 (0.425) | 9.3 | -0.59 ± 0.05 |
| Ge | GeBiF7 | GeBiF7 | +0.7 (0.422) | the reference |  |

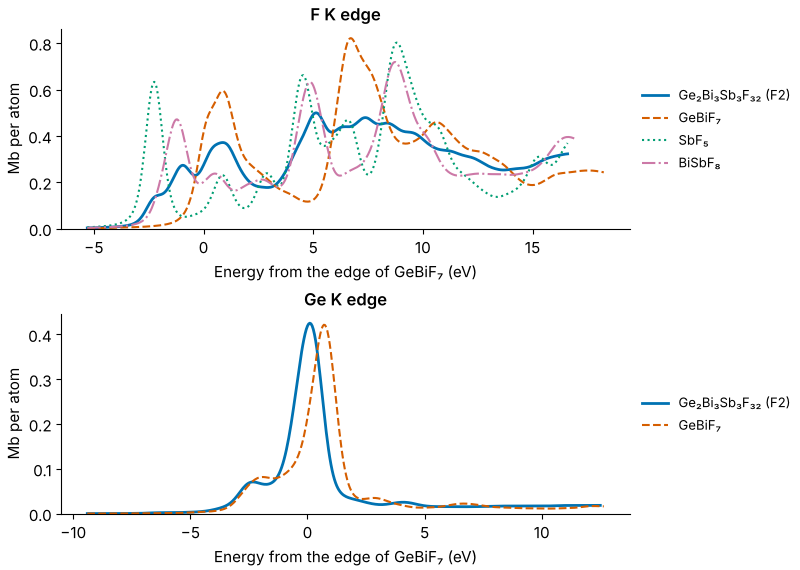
The K edges of a powder of Ge2Bi3Sb3F32 (F2) and of its competing phases, with a whole core hole, in r²SCAN. Lines are broadened by a Gaussian of 0.7 eV and a Lorentzian of 0.4 eV. The hole's lifetime isn't included, and would blur a heavy element's edge much more.

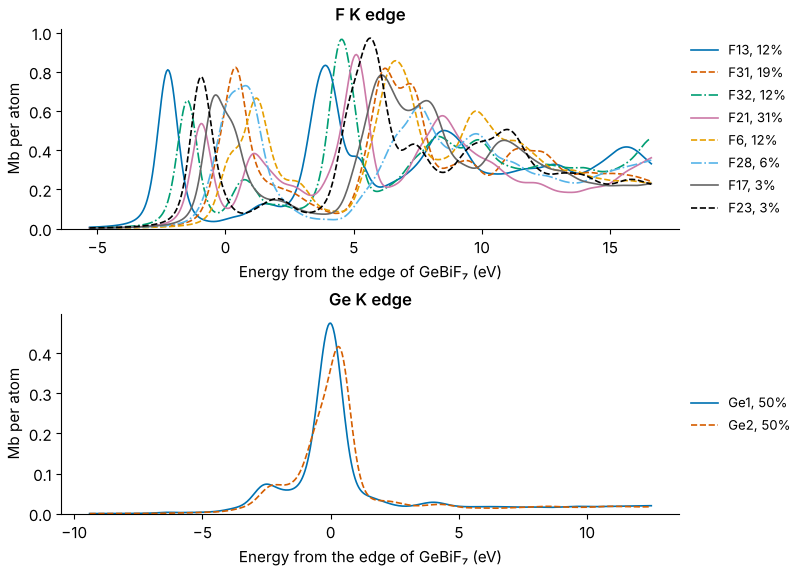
The K edges of single sites of Ge2Bi3Sb3F32 (F2-1), each with the share of the element's atoms that it stands for.

### Wall times

Each is the whole time from the start to the converged result. Like runs can differ several times over from one machine to another.

```
VASP, r²SCAN, ground state, a hole in F6's 1s and its K edge, Ge2Bi3Sb3F32 (F2-1), 80 atoms, 450 eV, 2×2×2 k-points, then 960 bands on 3×3×2: 17.2 min on 60 virtual CPU cores (Intel(R) Xeon(R) Processor)
VASP, r²SCAN, ground state, a hole in F13's 1s and its K edge, Ge2Bi3Sb3F32 (F2-1), 80 atoms, 450 eV, 2×2×2 k-points, then 960 bands on 3×3×2: 21.6 min on 60 virtual CPU cores (Intel(R) Xeon(R) Processor)
VASP, r²SCAN, ground state, a hole in F17's 1s and its K edge, Ge2Bi3Sb3F32 (F2-1), 80 atoms, 450 eV, 2×2×2 k-points, then 960 bands on 3×3×2: 11.6 min on 60 virtual CPU cores (Intel(R) Xeon(R) Processor)
VASP, r²SCAN, ground state, a hole in F21's 1s and its K edge, Ge2Bi3Sb3F32 (F2-1), 80 atoms, 450 eV, 2×2×2 k-points, then 960 bands on 3×3×2: 11.8 min on 60 virtual CPU cores (Intel(R) Xeon(R) Processor)
VASP, r²SCAN, ground state, a hole in F23's 1s and its K edge, Ge2Bi3Sb3F32 (F2-1), 80 atoms, 450 eV, 2×2×2 k-points, then 960 bands on 3×3×2: 14.0 min on 60 virtual CPU cores (Intel(R) Xeon(R) Processor)
VASP, r²SCAN, ground state, a hole in F28's 1s and its K edge, Ge2Bi3Sb3F32 (F2-1), 80 atoms, 450 eV, 2×2×2 k-points, then 960 bands on 3×3×2: 16.6 min on 60 virtual CPU cores (Intel(R) Xeon(R) Processor)
VASP, r²SCAN, ground state, a hole in F31's 1s and its K edge, Ge2Bi3Sb3F32 (F2-1), 80 atoms, 450 eV, 2×2×2 k-points, then 960 bands on 3×3×2: 16.7 min on 60 virtual CPU cores (Intel(R) Xeon(R) Processor)
VASP, r²SCAN, ground state, a hole in F32's 1s and its K edge, Ge2Bi3Sb3F32 (F2-1), 80 atoms, 450 eV, 2×2×2 k-points, then 960 bands on 3×3×2: 15.0 min on 60 virtual CPU cores (Intel(R) Xeon(R) Processor)
VASP, r²SCAN, ground state, a hole in Ge1's 1s and its K edge, Ge2Bi3Sb3F32 (F2-1), 80 atoms, 450 eV, 2×2×2 k-points, then 960 bands on 3×3×2: 11.5 min on 60 virtual CPU cores (Intel(R) Xeon(R) Processor)
VASP, r²SCAN, ground state, a hole in Ge2's 1s and its K edge, Ge2Bi3Sb3F32 (F2-1), 80 atoms, 450 eV, 2×2×2 k-points, then 960 bands on 3×3×2: 13.7 min on 60 virtual CPU cores (Intel(R) Xeon(R) Processor)
VASP, r²SCAN, ground state, a hole in Sb2's 1s and its K edge (the edge failed), Ge2Bi3Sb3F32 (F2-1), 80 atoms, 450 eV, 2×2×2 k-points: 110.3 min on 60 virtual CPU cores (Intel(R) Xeon(R) Processor)
VASP, r²SCAN, ground state, a hole in Sb3's 1s and its K edge (the edge failed), Ge2Bi3Sb3F32 (F2-1), 80 atoms, 450 eV, 2×2×2 k-points: 118.0 min on 60 virtual CPU cores (Intel(R) Xeon(R) Processor)
VASP, r²SCAN, ground state, a hole in F1's 1s and its K edge, GeBiF7, 72 atoms, 450 eV, 2×2×2 k-points, then 840 bands on 3×3×3: 7.7 min on 60 virtual CPU cores (AMD EPYC)
VASP, r²SCAN, ground state, a hole in F5's 1s and its K edge, GeBiF7, 72 atoms, 450 eV, 2×2×2 k-points, then 840 bands on 3×3×3: 8.5 min on 60 virtual CPU cores (Intel(R) Xeon(R) Processor)
VASP, r²SCAN, ground state, a hole in F6's 1s and its K edge, GeBiF7, 72 atoms, 450 eV, 2×2×2 k-points, then 840 bands on 3×3×3: 8.8 min on 60 virtual CPU cores (Intel(R) Xeon(R) Processor)
VASP, r²SCAN, ground state, a hole in Ge1's 1s and its K edge, GeBiF7, 72 atoms, 450 eV, 2×2×2 k-points, then 840 bands on 3×3×3: 16.9 min on 60 virtual CPU cores (Intel(R) Xeon(R) Processor)
VASP, r²SCAN, ground state, a hole in F1's 1s and its K edge, SbF5, 48 atoms, 450 eV, 2×2×2 k-points, then 528 bands on 3×3×3: 7.5 min on 16 virtual CPU cores (Intel(R) Xeon(R) Processor)
VASP, r²SCAN, ground state, a hole in F2's 1s and its K edge, SbF5, 48 atoms, 450 eV, 2×2×2 k-points, then 528 bands on 3×3×3: 4.8 min on 16 virtual CPU cores (AMD EPYC)
VASP, r²SCAN, ground state, a hole in Sb1's 1s and its K edge, SbF5, 48 atoms, 450 eV, 2×2×2 k-points, then 528 bands on 3×3×3: 6.2 min on 16 virtual CPU cores (AMD EPYC)
VASP, r²SCAN, ground state, a hole in F2's 1s and its K edge, BiSbF8, 60 atoms, 450 eV, 2×2×2 k-points, then 720 bands on 3×3×3: 5.9 min on 60 virtual CPU cores (Intel(R) Xeon(R) Processor)
VASP, r²SCAN, ground state, a hole in F3's 1s and its K edge, BiSbF8, 60 atoms, 450 eV, 2×2×2 k-points, then 720 bands on 3×3×3: 3.4 min on 60 virtual CPU cores (AMD EPYC)
VASP, r²SCAN, ground state, a hole in F5's 1s and its K edge, BiSbF8, 60 atoms, 450 eV, 2×2×2 k-points, then 720 bands on 3×3×3: 8.7 min on 60 virtual CPU cores (AMD EPYC)
VASP, r²SCAN, ground state, a hole in F6's 1s and its K edge, BiSbF8, 60 atoms, 450 eV, 2×2×2 k-points, then 720 bands on 3×3×3: 11.7 min on 60 virtual CPU cores (Intel(R) Xeon(R) Processor)
VASP, r²SCAN, ground state, a hole in Sb1's 1s and its K edge, BiSbF8, 60 atoms, 450 eV, 2×2×2 k-points, then 720 bands on 3×3×3: 7.9 min on 60 virtual CPU cores (AMD EPYC)
```

## Band edges against the vacuum of Ge₂Bi₃Sb₃F₃₂, polymorph F2

### Set-up

The slabs are cut from polymorph F2, in its state F2-1, as DFT relaxed it. The slabs are those of the surface energies, with the same indices.

A crystal's levels have no zero of their own, so a slab ties them to the vacuum. A thin slab's own levels are moved by its faces and by confinement, so the crystal's edges are carried into it instead, by the potential at the cores of the atoms in its middle. The ionisation energy runs from the valence top to the vacuum, and the electron affinity from the conduction bottom. Both depend on the face, through its dipole.

### The crystal

In r²SCAN+rVV10 on a 4×3×3 mesh, VASP printed the potential at each atom's core, and the levels at the k-points of the two edges:

```
 average (electrostatic) potential at core
       1-121.3304       2-121.7957       3-121.4734       4-121.8081       5-122.1167
       6-121.5329       7-122.0610       8-121.8459       9-121.5261      10-121.8299
      11-122.0087      12-122.0711      13-121.1331      14-122.0354      15-121.6085
      16-121.5441      17-121.5127      18-121.9907      19-121.9720      20-122.1502
      21-122.3357      22-121.4350      23-120.5442      24-122.0135      25-121.9856
      26-121.9957      27-121.2646      28-121.5897      29-121.5582      30-121.2489
      31-121.9952      32-121.7512      33 -39.3651      34 -39.7457      35 -92.9236
      36 -92.8711      37 -93.0306      38 -66.9051      39 -66.9593      40 -66.9010

 k-point     4 :       0.0000    0.3333    0.0000
  band No.  band energies     occupation 
    172      -2.4615      2.00000
    173      -2.3425      2.00000
    174      -2.2017      2.00000
    175       3.1250      0.00000
    176       3.5814      0.00000
    177       3.9084      0.00000

 k-point     7 :      -0.2500    0.3333    0.0000
  band No.  band energies     occupation 
    172      -2.4535      2.00000
    173      -2.3354      2.00000
    174      -2.2308      2.00000
    175       3.1013      0.00000
    176       3.4909      0.00000
    177       3.8292      0.00000
```

The highest filled level is −2.202 eV and the lowest empty one 3.101, on the crystal's own zero. The band structure of this state, which has more k-points and is given with its DFT results, found its top 0.000 eV above the mesh's, so at −2.202 eV, and a gap of 5.303.

### The (010) face

The slab has 80 atoms in 2 repeats of the crystal, and as cut is 18.3 Å thick. No thicker one was run in DFT.

This is VASP's electrostatic energy of an electron, averaged over planes, on the slab's own zero. Each pair is a height above the slab's middle in Å and the energy in eV.

```
−15.90 4.273; −15.40 4.273; −14.90 4.273; −14.40 4.273; −13.90 4.273; −13.40 4.273; −12.90 4.273; −12.40 4.273; −11.90 4.273; −11.40 4.273; −10.90 4.272; −10.40 4.266; −9.90 4.219; −9.40 3.745; −8.90 2.697; −8.40 2.435; −7.90 0.092; −7.40 −2.788; −6.90 −1.422; −6.40 −2.394; −5.90 −6.285; −5.40 −5.243; −4.90 −5.018; −4.40 −5.890; −3.90 −7.626; −3.40 −4.530; −2.90 −5.031; −2.40 −4.916; −1.90 −6.134; −1.40 −3.816; −0.90 −1.610; −0.40 −1.968; 0.10 −2.259; 0.60 −2.608; 1.10 −3.187; 1.60 −1.592; 2.10 −1.543; 2.60 −5.407; 3.10 −5.550; 3.60 −4.906; 4.10 −5.419; 4.60 −7.489; 5.10 −4.965; 5.60 −4.197; 6.10 −5.184; 6.60 −6.398; 7.10 −3.903; 7.60 −0.645; 8.10 −0.371; 8.60 −1.041; 9.10 1.637; 9.60 4.083; 10.10 4.449; 10.60 4.495; 11.10 4.502; 11.60 4.504; 12.10 4.505; 12.60 4.506; 13.10 4.507; 13.60 4.508; 14.10 4.508; 14.60 4.508; 15.10 4.508; 15.60 4.509; 16.10 4.509
```

The vacuum level, read 1.5 Å from the cell's edge, is 4.273 eV below the slab and 4.508 above it. It changes by 0.000 eV over the next 0.7 Å inward.

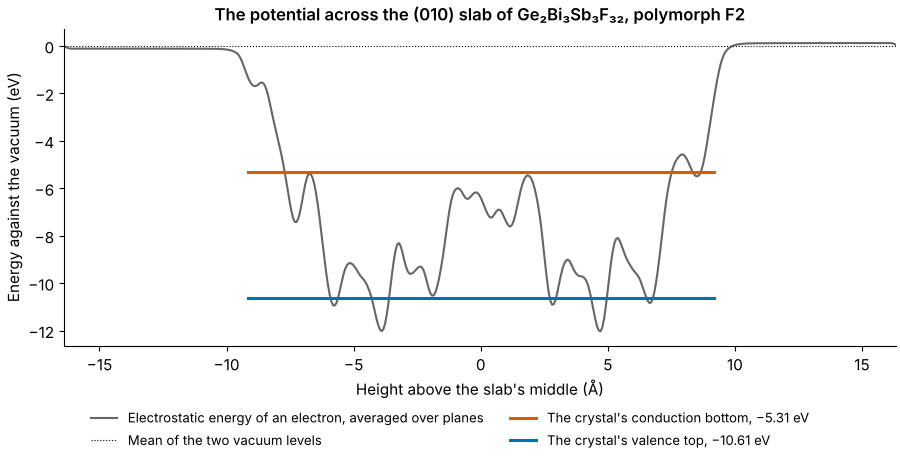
The potential across the (010) slab in r²SCAN+rVV10, with the crystal's band edges placed on it. The step at the cell's edge is the dipole correction.

VASP printed the potential at each atom's core, and the levels at the k-points of the slab's highest filled one and its lowest empty one:

```
 average (electrostatic) potential at core
       1-125.1004       2-125.2357       3-125.2011       4-124.5118       5-125.9256
       6-125.9211       7-125.6255       8-125.6955       9-125.8215      10-125.5741
      11-126.1973      12-125.5845      13-126.1080      14-125.6141      15-125.8598
      16-125.8832      17-125.8432      18-126.1401      19-126.5014      20-125.5591
      21-126.1144      22-125.5589      23-126.0096      24-126.2004      25-126.1425
      26-125.9837      27-125.7912      28-125.3884      29-126.1032      30-125.3285
      31-125.3380      32-125.1300      33-125.4287      34-126.1726      35-125.3776
      36-124.5794      37-125.9750      38-125.9294      39-125.3651      40-125.7857
      41-125.8446      42-125.5418      43-126.0753      44-125.8407      45-126.0578
      46-125.4876      47-125.7971      48-125.7465      49-125.8418      50-126.0065
      51-126.0489      52-125.4188      53-125.9447      54-125.4590      55-125.7096
      56-125.9892      57-125.9077      58-125.7555      59-125.5610      60-125.1762
      61-125.1403      62-124.8594      63-124.7820      64-124.9432      65 -43.3787
      66 -43.8167      67 -43.3698      68 -43.7266      69 -96.7253      70 -97.0871
      71 -96.8787      72 -96.9730      73 -96.8456      74 -96.4162      75 -71.0576
      76 -70.9101      77 -71.0588      78 -70.9857      79 -70.7826      80 -70.9484

 k-point     1 :       0.0000    0.0000    0.0000
  band No.  band energies     occupation 
    346      -6.3515      2.00000
    347      -6.2988      2.00000
    348      -6.1809      2.00000
    349      -0.8939      0.00000
    350      -0.5356      0.00000
    351      -0.4563      0.00000

 k-point     4 :       0.5000    0.5000    0.0000
  band No.  band energies     occupation 
    346      -6.3546      2.00000
    347      -6.3221      2.00000
    348      -6.2463      2.00000
    349      -0.9705      0.00000
    350      -0.7275      0.00000
    351      -0.5760      0.00000
```

The potential at each atom's core, in eV, is compared with that at the same site of the crystal. The atoms marked as inner give the shift between the two zeros, and the others show how far the face's influence reaches.

| Atom | Height (Å) | In the slab | In the crystal | Shift | Inner |
| --- | --- | --- | --- | --- | --- |
| F 1 | −8.97 | −125.100 | −122.071 | −3.029 |  |
| F 2 | −8.06 | −125.236 | −121.473 | −3.762 |  |
| F 4 | −7.45 | −124.512 | −120.544 | −3.968 |  |
| Sb 69 | −7.36 | −96.725 | −93.031 | −3.695 |  |
| F 3 | −7.31 | −125.201 | −121.435 | −3.766 |  |
| F 5 | −7.11 | −125.926 | −121.996 | −3.930 |  |
| F 6 | −6.35 | −125.921 | −121.972 | −3.949 |  |
| F 7 | −5.98 | −125.626 | −121.609 | −4.017 |  |
| F 8 | −5.92 | −125.695 | −121.796 | −3.900 |  |
| F 9 | −5.80 | −125.822 | −121.830 | −3.992 |  |
| Ge 65 | −5.79 | −43.379 | −39.365 | −4.014 |  |
| F 10 | −5.69 | −125.574 | −121.533 | −4.041 |  |
| Bi 75 | −5.56 | −71.058 | −66.959 | −4.098 |  |
| F 11 | −5.55 | −126.197 | −122.336 | −3.862 |  |
| F 12 | −5.12 | −125.585 | −121.558 | −4.026 |  |
| F 13 | −4.86 | −126.108 | −121.995 | −4.113 |  |
| F 14 | −4.55 | −125.614 | −121.544 | −4.070 |  |
| F 15 | −4.38 | −125.860 | −121.590 | −4.270 |  |
| Ge 66 | −4.28 | −43.817 | −39.746 | −4.071 |  |
| F 16 | −4.07 | −125.883 | −121.808 | −4.075 |  |
| F 17 | −3.99 | −125.843 | −121.846 | −3.997 |  |
| Bi 76 | −3.83 | −70.910 | −66.901 | −4.009 |  |
| F 18 | −3.74 | −126.140 | −121.986 | −4.154 |  |
| F 19 | −3.74 | −126.501 | −122.117 | −4.385 |  |
| Bi 77 | −3.12 | −71.059 | −66.905 | −4.154 | yes |
| F 20 | −2.88 | −125.559 | −121.526 | −4.033 | yes |
| F 21 | −2.77 | −126.114 | −122.009 | −4.106 | yes |
| F 22 | −2.67 | −125.559 | −121.513 | −4.046 | yes |
| F 23 | −2.16 | −126.010 | −122.035 | −3.974 | yes |
| F 24 | −2.12 | −126.200 | −122.061 | −4.139 | yes |
| Sb 70 | −1.91 | −97.087 | −92.924 | −4.164 | yes |
| F 25 | −1.85 | −126.142 | −122.013 | −4.129 | yes |
| F 26 | −1.71 | −125.984 | −121.991 | −3.993 | yes |
| F 27 | −1.67 | −125.791 | −121.751 | −4.040 | yes |
| F 28 | −1.36 | −125.388 | −121.265 | −4.124 | yes |
| Sb 71 | −0.67 | −96.879 | −92.871 | −4.008 | yes |
| F 29 | −0.61 | −126.103 | −122.071 | −4.032 | yes |
| F 30 | −0.27 | −125.329 | −121.249 | −4.080 | yes |
| F 31 | 0.20 | −125.338 | −121.330 | −4.008 | yes |
| F 32 | 0.20 | −125.130 | −121.133 | −3.997 | yes |
| F 33 | 0.44 | −125.429 | −121.473 | −3.955 | yes |
| F 34 | 0.61 | −126.173 | −122.150 | −4.022 | yes |
| F 35 | 1.05 | −125.378 | −121.435 | −3.943 | yes |
| Sb 72 | 1.12 | −96.973 | −93.031 | −3.942 | yes |
| F 36 | 1.17 | −124.579 | −120.544 | −4.035 | yes |
| F 37 | 1.37 | −125.975 | −121.996 | −3.979 | yes |
| F 38 | 1.93 | −125.929 | −121.972 | −3.957 | yes |
| F 39 | 2.60 | −125.365 | −121.609 | −3.757 | yes |
| F 40 | 2.65 | −125.786 | −121.796 | −3.990 | yes |
| Ge 67 | 2.82 | −43.370 | −39.365 | −4.005 | yes |
| F 41 | 2.88 | −125.845 | −121.830 | −4.015 | yes |
| F 42 | 2.89 | −125.542 | −121.533 | −4.009 | yes |
| Bi 78 | 2.94 | −70.986 | −66.959 | −4.026 | yes |
| F 43 | 2.96 | −126.075 | −122.336 | −3.740 | yes |
| F 44 | 3.49 | −125.841 | −121.558 | −4.282 | yes |
| F 45 | 3.68 | −126.058 | −121.995 | −4.063 |  |
| F 46 | 4.01 | −125.488 | −121.544 | −3.944 |  |
| F 47 | 4.11 | −125.797 | −121.590 | −4.207 |  |
| Ge 68 | 4.30 | −43.727 | −39.746 | −3.981 |  |
| F 48 | 4.51 | −125.746 | −121.808 | −3.938 |  |
| F 49 | 4.60 | −125.842 | −121.846 | −3.996 |  |
| F 51 | 4.79 | −126.049 | −122.117 | −3.932 |  |
| F 50 | 4.81 | −126.007 | −121.986 | −4.021 |  |
| Bi 79 | 4.81 | −70.783 | −66.901 | −3.882 |  |
| Bi 80 | 5.38 | −70.948 | −66.905 | −4.043 |  |
| F 52 | 5.64 | −125.419 | −121.526 | −3.893 |  |
| F 54 | 5.89 | −125.459 | −121.513 | −3.946 |  |
| F 53 | 6.03 | −125.945 | −122.009 | −3.936 |  |
| F 55 | 6.35 | −125.710 | −122.035 | −3.674 |  |
| F 56 | 6.45 | −125.989 | −122.061 | −3.928 |  |
| Sb 73 | 6.68 | −96.846 | −92.924 | −3.922 |  |
| F 57 | 6.71 | −125.908 | −122.013 | −3.894 |  |
| F 59 | 6.74 | −125.561 | −121.751 | −3.810 |  |
| F 58 | 6.84 | −125.755 | −121.991 | −3.765 |  |
| F 60 | 7.07 | −125.176 | −121.265 | −3.912 |  |
| Sb 74 | 7.86 | −96.416 | −92.871 | −3.545 |  |
| F 61 | 8.43 | −125.140 | −121.249 | −3.891 |  |
| F 62 | 8.56 | −124.859 | −121.330 | −3.529 |  |
| F 63 | 8.80 | −124.782 | −121.133 | −3.649 |  |
| F 64 | 9.03 | −124.943 | −122.150 | −2.793 |  |

The 31 inner atoms' mean shift is −4.022 eV, with a scatter of 0.095 about a slope that, if it went on, would drop 0.18 eV from the middle to a side.

So the crystal's valence top lies at −2.202 + (−4.022) = −6.224 eV on the slab's zero. The ionisation energy is 4.390 − (−6.224) = 10.614 eV, as the mean of 10.50 below and 10.73 above. The electron affinity is that less the gap, 10.614 − 5.303 = 5.311 eV.

To test the mesh, the slab's starting geometry is run on 2×2×1 and on 3×3×1. The cores' potentials and the planar averages, on each in turn:

```
 average (electrostatic) potential at core
       1-125.1198       2-125.2733       3-125.2720       4-124.5731       5-125.9910
       6-125.9945       7-125.7105       8-125.7310       9-125.8825      10-125.6456
      11-126.2431      12-125.6390      13-126.1742      14-125.6777      15-125.9621
      16-125.9514      17-125.8992      18-126.2008      19-126.5972      20-125.6187
      21-126.1605      22-125.5713      23-126.0448      24-126.2533      25-126.2176
      26-126.0302      27-125.8508      28-125.4437      29-126.1598      30-125.3852
      31-125.3895      32-125.1771      33-125.4795      34-126.2276      35-125.4253
      36-124.6396      37-126.0368      38-125.9802      39-125.4128      40-125.8304
      41-125.9024      42-125.5989      43-126.1219      44-125.9344      45-126.0778
      46-125.5082      47-125.8598      48-125.7680      49-125.8847      50-126.0546
      51-125.9969      52-125.4041      53-125.9068      54-125.4102      55-125.6884
      56-125.9507      57-125.8353      58-125.7100      59-125.5213      60-125.1386
      61-125.0704      62-124.7588      63-124.6962      64-124.8238      65 -43.4474
      66 -43.8711      67 -43.4318      68 -43.7408      69 -96.7858      70 -97.1467
      71 -96.9278      72 -97.0250      73 -96.7978      74 -96.3459      75 -71.1330
      76 -70.9692      77 -71.1288      78 -71.0415      79 -70.8306      80 -70.9565

−14.90 4.249; −13.40 4.249; −11.90 4.248; −10.40 4.237; −8.90 2.637; −7.40 −2.883; −5.90 −6.538; −4.40 −5.994; −2.90 −5.075; −1.40 −3.869; 0.10 −2.313; 1.60 −1.646; 3.10 −5.590; 4.60 −7.524; 6.10 −5.021; 7.60 −0.641; 9.10 1.570; 10.60 4.601; 12.10 4.616; 13.60 4.619; 15.10 4.620

 average (electrostatic) potential at core
       1-125.1325       2-125.2892       3-125.2910       4-124.5967       5-126.0135
       6-126.0197       7-125.7413       8-125.7624       9-125.9138      10-125.6768
      11-126.2719      12-125.6718      13-126.2089      14-125.7126      15-125.9955
      16-125.9875      17-125.9341      18-126.2355      19-126.6329      20-125.6537
      21-126.1967      22-125.6073      23-126.0790      24-126.2893      25-126.2532
      26-126.0636      27-125.8844      28-125.4775      29-126.1902      30-125.4180
      31-125.4190      32-125.2066      33-125.5055      34-126.2558      35-125.4497
      36-124.6615      37-126.0601      38-126.0024      39-125.4285      40-125.8475
      41-125.9209      42-125.6170      43-126.1404      44-125.9484      45-126.0885
      46-125.5191      47-125.8699      48-125.7786      49-125.8953      50-126.0664
      51-126.0027      52-125.4073      53-125.9059      54-125.4142      55-125.6814
      56-125.9473      57-125.8302      58-125.7013      59-125.5118      60-125.1290
      61-125.0532      62-124.7343      63-124.6700      64-124.7970      65 -43.4832
      66 -43.9104      67 -43.4537      68 -43.7560      69 -96.8094      70 -97.1858
      71 -96.9630      72 -97.0531      73 -96.7959      74 -96.3309      75 -71.1699
      76 -71.0094      77 -71.1693      78 -71.0646      79 -70.8439      80 -70.9687

−14.90 4.248; −13.40 4.250; −11.90 4.251; −10.40 4.239; −8.90 2.628; −7.40 −2.905; −5.90 −6.571; −4.40 −6.032; −2.90 −5.115; −1.40 −3.907; 0.10 −2.346; 1.60 −1.672; 3.10 −5.610; 4.60 −7.537; 6.10 −5.023; 7.60 −0.627; 9.10 1.604; 10.60 4.651; 12.10 4.670; 13.60 4.671; 15.10 4.670
```

The vacuum level less the inner cores' mean is 4.434 − (−116.793) = 121.227 eV on the first, and 4.459 − (−116.821) = 121.280 on the second.

At each point of the relaxation the driver returned the mean vacuum level and the held cores' mean potential, in eV.

| Point | Vacuum | Cores | Difference |
| --- | --- | --- | --- |
| 1 | 4.434 | −116.793 | 121.227 |
| 2 | 4.391 | −116.739 | 121.130 |

For both energies the error in eV is 0.095 for the inner cores' scatter, 0.181 for the field inside, 0.097 for the last step of the relaxation and 0.053 for the mesh, which combine as √(0.095² + 0.181² + 0.097² + 0.053²) = 0.232. The slab's highest filled level lies 0.04 eV above the crystal's valence top. Within the atoms' spheres it is 74% F p and 21% Bi s, with 7% on the 20% of the atoms that lie within 2.5 Å of the outermost. The slab's lowest empty level lies 0.05 eV below the crystal's conduction bottom. Within the atoms' spheres it is 34% F p, 28% Sb s and 25% Bi p, with 1% on the 20% of the atoms that lie within 2.5 Å of the outermost.

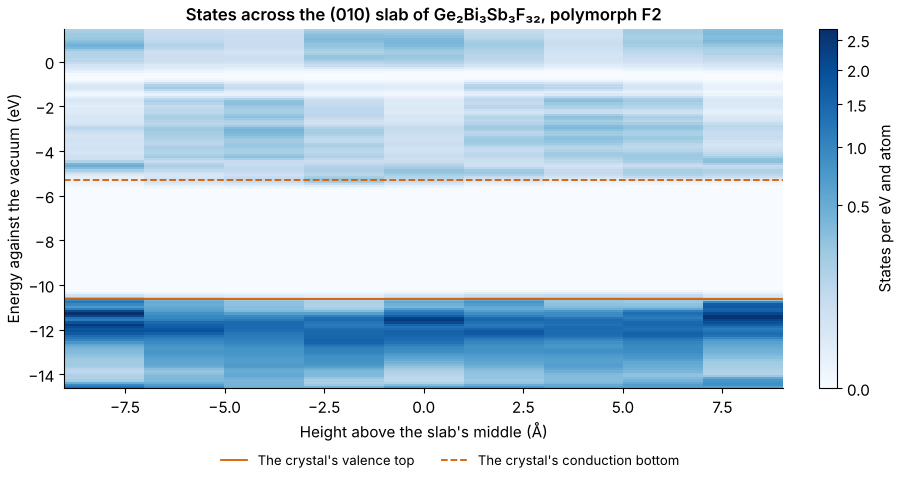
The density of states in slices across the (010) slab in r²SCAN+rVV10, counting only what lies within the atoms' spheres, with each atom shared between its two nearest slices. It comes from a 2×2×1 mesh with each level broadened by a Gaussian of 0.1 eV, so edges are blurred and a wide band can show false dips. The colour scale is stretched at its low end, so that faint states show.

These are the states per eV and atom near the edges, by slices of height in Å. Energies are in eV from the crystal's valence top.

| Energy | −9.0 to −7.0 | −7.0 to −5.0 | −5.0 to −3.0 | −3.0 to −1.0 | −1.0 to 1.0 | 1.0 to 3.0 | 3.0 to 5.0 | 5.0 to 7.0 | 7.0 to 9.0 |
| --- | --- | --- | --- | --- | --- | --- | --- | --- | --- |
| −2.36 | 0.363 | 0.777 | 0.790 | 1.038 | 0.874 | 0.833 | 0.858 | 0.900 | 0.450 |
| −2.16 | 0.445 | 0.759 | 0.839 | 1.125 | 0.965 | 0.822 | 0.752 | 0.904 | 0.508 |
| −1.96 | 0.765 | 0.926 | 1.020 | 1.546 | 1.284 | 0.993 | 0.855 | 1.026 | 0.628 |
| −1.76 | 1.229 | 1.152 | 1.149 | 1.512 | 1.442 | 1.282 | 1.169 | 1.329 | 0.986 |
| −1.56 | 1.730 | 1.599 | 1.221 | 1.477 | 1.560 | 1.750 | 1.440 | 1.588 | 1.382 |
| −1.36 | 1.823 | 1.823 | 1.414 | 1.388 | 1.404 | 1.528 | 1.450 | 1.348 | 1.168 |
| −1.16 | 2.452 | 1.600 | 1.456 | 1.155 | 1.552 | 1.180 | 1.328 | 1.517 | 1.660 |
| −0.96 | 1.154 | 1.098 | 1.199 | 1.390 | 2.442 | 1.498 | 1.426 | 1.296 | 2.221 |
| −0.76 | 2.198 | 0.964 | 0.902 | 1.060 | 1.617 | 1.091 | 0.927 | 1.212 | 2.590 |
| −0.56 | 2.091 | 0.669 | 0.382 | 0.357 | 1.043 | 0.666 | 0.734 | 1.089 | 1.590 |
| −0.36 | 0.734 | 0.540 | 0.333 | 0.159 | 0.397 | 0.543 | 0.350 | 0.347 | 1.764 |
| −0.16 | 1.205 | 0.516 | 0.301 | 0.174 | 0.537 | 0.772 | 0.268 | 0.240 | 0.930 |
| 0.04 | 0.322 | 0.140 | 0.087 | 0.052 | 0.137 | 0.237 | 0.202 | 0.207 | 0.074 |
| 0.24 | 0.002 | 0.001 | 0.001 | 0.001 | 0.005 | 0.010 | 0.013 | 0.015 | 0.003 |
| 0.44 | 0.000 | 0.000 | 0.000 | 0.000 | 0.000 | 0.000 | 0.000 | 0.000 | 0.000 |
| 0.64 | 0.000 | 0.000 | 0.000 | 0.000 | 0.000 | 0.000 | 0.000 | 0.000 | 0.000 |
| 0.84 | 0.000 | 0.000 | 0.000 | 0.000 | 0.000 | 0.000 | 0.000 | 0.000 | 0.000 |
| 3.84 | 0.000 | 0.000 | 0.000 | 0.000 | 0.000 | 0.000 | 0.000 | 0.000 | 0.000 |
| 4.04 | 0.000 | 0.000 | 0.000 | 0.000 | 0.000 | 0.000 | 0.000 | 0.000 | 0.000 |
| 4.24 | 0.000 | 0.000 | 0.000 | 0.000 | 0.000 | 0.000 | 0.000 | 0.000 | 0.000 |
| 4.44 | 0.000 | 0.000 | 0.000 | 0.000 | 0.000 | 0.000 | 0.000 | 0.000 | 0.000 |
| 4.64 | 0.000 | 0.000 | 0.000 | 0.000 | 0.000 | 0.000 | 0.000 | 0.000 | 0.000 |
| 4.84 | 0.000 | 0.000 | 0.000 | 0.000 | 0.000 | 0.000 | 0.000 | 0.000 | 0.000 |
| 5.04 | 0.000 | 0.003 | 0.005 | 0.013 | 0.004 | 0.000 | 0.000 | 0.000 | 0.000 |
| 5.24 | 0.004 | 0.043 | 0.074 | 0.207 | 0.080 | 0.019 | 0.005 | 0.005 | 0.004 |
| 5.44 | 0.008 | 0.030 | 0.069 | 0.191 | 0.146 | 0.082 | 0.044 | 0.092 | 0.067 |
| 5.64 | 0.066 | 0.051 | 0.070 | 0.133 | 0.270 | 0.241 | 0.093 | 0.193 | 0.151 |
| 5.84 | 0.347 | 0.139 | 0.102 | 0.165 | 0.225 | 0.122 | 0.058 | 0.127 | 0.109 |
| 6.04 | 0.399 | 0.144 | 0.069 | 0.096 | 0.118 | 0.051 | 0.061 | 0.107 | 0.178 |
| 6.24 | 0.057 | 0.134 | 0.197 | 0.103 | 0.055 | 0.079 | 0.145 | 0.233 | 0.302 |
| 6.44 | 0.046 | 0.186 | 0.254 | 0.148 | 0.069 | 0.118 | 0.231 | 0.234 | 0.121 |
| 6.64 | 0.036 | 0.151 | 0.189 | 0.117 | 0.048 | 0.087 | 0.156 | 0.138 | 0.067 |
| 6.84 | 0.042 | 0.155 | 0.264 | 0.180 | 0.064 | 0.138 | 0.156 | 0.107 | 0.038 |
| 7.04 | 0.040 | 0.130 | 0.218 | 0.109 | 0.057 | 0.233 | 0.266 | 0.176 | 0.046 |
| 7.24 | 0.039 | 0.177 | 0.289 | 0.124 | 0.057 | 0.208 | 0.294 | 0.233 | 0.081 |
| 7.44 | 0.054 | 0.206 | 0.390 | 0.192 | 0.066 | 0.115 | 0.218 | 0.173 | 0.073 |
| 7.64 | 0.118 | 0.221 | 0.365 | 0.166 | 0.088 | 0.231 | 0.367 | 0.285 | 0.112 |

### The (001) face

The slab has 80 atoms in 2 repeats of the crystal, and as cut is 17.8 Å thick. No thicker one was run in DFT.

This is VASP's electrostatic energy of an electron, averaged over planes, on the slab's own zero. Each pair is a height above the slab's middle in Å and the energy in eV.

```
−15.61 2.076; −15.11 2.076; −14.61 2.075; −14.11 2.075; −13.61 2.075; −13.11 2.075; −12.61 2.075; −12.11 2.075; −11.61 2.076; −11.11 2.075; −10.61 2.074; −10.11 2.062; −9.61 1.976; −9.11 1.187; −8.61 0.351; −8.11 −1.123; −7.61 −4.916; −7.11 −5.383; −6.61 −6.864; −6.11 −5.337; −5.61 −4.308; −5.11 −4.981; −4.61 −6.832; −4.11 −5.430; −3.61 −2.986; −3.11 −5.527; −2.61 −8.072; −2.11 −6.286; −1.61 −4.179; −1.11 −3.181; −0.61 −3.971; −0.11 −2.023; 0.39 −3.271; 0.89 −3.072; 1.39 −1.967; 1.89 −4.744; 2.39 −2.030; 2.89 −1.816; 3.39 −2.617; 3.89 −2.603; 4.39 −3.399; 4.89 −0.420; 5.39 −2.429; 5.89 −4.437; 6.39 −4.955; 6.89 −3.250; 7.39 −0.195; 7.89 0.752; 8.39 0.457; 8.89 3.517; 9.39 5.958; 9.89 6.310; 10.39 6.354; 10.89 6.360; 11.39 6.361; 11.89 6.361; 12.39 6.362; 12.89 6.363; 13.39 6.363; 13.89 6.364; 14.39 6.364; 14.89 6.364; 15.39 6.365
```

The vacuum level, read 1.5 Å from the cell's edge, is 2.076 eV below the slab and 6.364 above it. It changes by 0.001 eV over the next 0.7 Å inward.

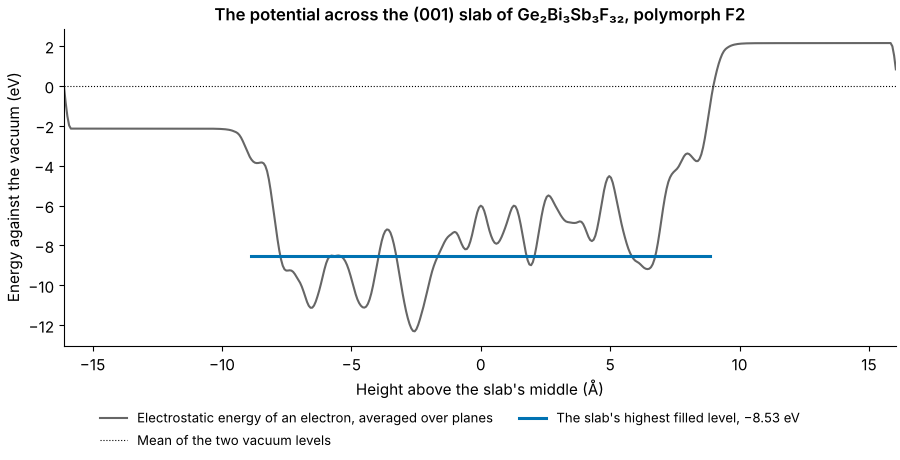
The potential across the (001) slab in r²SCAN+rVV10, with the slab's own highest filled level. The step at the cell's edge is the dipole correction.

VASP printed the potential at each atom's core, and the levels at the k-points of the slab's highest filled one and its lowest empty one:

```
 average (electrostatic) potential at core
       1-125.5651       2-125.6194       3-126.9257       4-126.6185       5-126.9535
       6-127.6510       7-126.6339       8-127.4507       9-127.5230      10-126.7953
      11-126.7044      12-128.0293      13-127.2848      14-127.1870      15-126.9396
      16-126.1873      17-126.9481      18-126.0530      19-127.1318      20-126.9109
      21-126.7130      22-126.5956      23-126.7549      24-126.6881      25-126.7655
      26-125.8191      27-126.4623      28-126.2244      29-126.3340      30-125.5598
      31-125.9156      32-125.4059      33-125.3338      34-125.1680      35-124.8198
      36-124.2590      37-124.9033      38-125.1476      39-124.1007      40-124.4755
      41-124.9414      42-124.1847      43-124.1969      44-124.6840      45-124.6701
      46-124.3569      47-124.1313      48-123.5856      49-124.6509      50-123.1565
      51-124.4432      52-124.2313      53-124.3217      54-123.9835      55-124.4400
      56-124.1371      57-124.2994      58-123.4175      59-124.1723      60-123.4862
      61-123.2298      62-122.7605      63-123.3397      64-123.2766      65 -44.3339
      66 -44.9473      67 -42.8176      68 -42.0580      69 -98.2547      70 -97.6159
      71 -97.2705      72 -95.7079      73 -95.0747      74 -94.8781      75 -72.7003
      76 -71.9140      77 -71.4643      78 -70.2199      79 -69.3621      80 -68.8356

 k-point     1 :       0.0000    0.0000    0.0000
  band No.  band energies     occupation 
    346      -4.8920      2.00000
    347      -4.8293      2.00000
    348      -4.3108      2.00000
    349      -1.8732      0.00000
    350      -1.3657      0.00000
    351      -1.1314      0.00000

 k-point     3 :       0.0000    0.5000    0.0000
  band No.  band energies     occupation 
    346      -4.8915      2.00000
    347      -4.8148      2.00000
    348      -4.3350      2.00000
    349      -1.9213      0.00000
    350      -1.4354      0.00000
    351      -1.1406      0.00000
```

The potential at each atom's core, in eV, is compared with that at the same site of the crystal. The atoms marked as inner give the shift between the two zeros, and the others show how far the face's influence reaches.

| Atom | Height (Å) | In the slab | In the crystal | Shift | Inner |
| --- | --- | --- | --- | --- | --- |
| F 1 | −8.79 | −125.565 | −121.995 | −3.570 |  |
| F 2 | −7.82 | −125.619 | −121.513 | −4.107 |  |
| F 4 | −7.60 | −126.618 | −121.133 | −5.485 |  |
| F 3 | −7.41 | −126.926 | −121.544 | −5.382 |  |
| Ge 65 | −7.26 | −44.334 | −39.746 | −4.588 |  |
| Bi 75 | −7.22 | −72.700 | −66.901 | −5.799 |  |
| F 5 | −6.94 | −126.954 | −121.808 | −5.145 |  |
| F 6 | −6.85 | −127.651 | −122.035 | −5.616 |  |
| F 7 | −6.40 | −126.634 | −121.796 | −4.838 |  |
| F 8 | −6.38 | −127.451 | −121.609 | −5.842 |  |
| F 9 | −6.33 | −127.523 | −121.991 | −5.532 |  |
| Sb 69 | −5.95 | −98.255 | −92.871 | −5.384 |  |
| F 11 | −5.72 | −126.704 | −121.330 | −5.374 |  |
| F 10 | −5.50 | −126.795 | −121.986 | −4.810 |  |
| F 12 | −5.12 | −128.029 | −121.846 | −6.183 |  |
| F 13 | −4.94 | −127.285 | −122.150 | −5.135 |  |
| F 14 | −4.73 | −127.187 | −121.830 | −5.357 |  |
| F 15 | −4.59 | −126.940 | −121.533 | −5.407 |  |
| Ge 66 | −4.49 | −44.947 | −39.365 | −5.582 |  |
| F 16 | −4.44 | −126.187 | −121.265 | −4.923 |  |
| F 17 | −4.33 | −126.948 | −121.751 | −5.197 |  |
| F 18 | −4.11 | −126.053 | −120.544 | −5.509 |  |
| Bi 76 | −4.03 | −71.914 | −66.959 | −4.955 |  |
| F 19 | −3.25 | −127.132 | −122.117 | −5.015 | yes |
| F 20 | −2.89 | −126.911 | −121.558 | −5.353 | yes |
| F 21 | −2.80 | −126.713 | −122.013 | −4.700 | yes |
| F 22 | −2.72 | −126.596 | −121.590 | −5.006 | yes |
| Sb 70 | −2.65 | −97.616 | −92.924 | −4.692 | yes |
| F 23 | −2.48 | −126.755 | −122.061 | −4.694 | yes |
| F 24 | −2.32 | −126.688 | −121.996 | −4.692 | yes |
| F 25 | −2.18 | −126.766 | −121.972 | −4.794 | yes |
| Bi 77 | −1.94 | −71.464 | −66.905 | −4.559 | yes |
| F 26 | −1.84 | −125.819 | −121.249 | −4.570 | yes |
| F 27 | −1.52 | −126.462 | −122.071 | −4.391 | yes |
| F 28 | −0.91 | −126.224 | −122.009 | −4.216 | yes |
| Sb 71 | −0.87 | −97.270 | −93.031 | −4.240 | yes |
| F 29 | −0.44 | −126.334 | −122.336 | −3.998 | yes |
| F 30 | −0.42 | −125.560 | −121.526 | −4.034 | yes |
| F 31 | −0.39 | −125.916 | −121.995 | −3.920 | yes |
| F 32 | 0.24 | −125.406 | −121.473 | −3.933 | yes |
| F 33 | 0.39 | −125.334 | −121.435 | −3.899 | yes |
| F 34 | 0.40 | −125.168 | −121.513 | −3.655 | yes |
| F 35 | 0.82 | −124.820 | −121.544 | −3.276 | yes |
| F 36 | 0.96 | −124.259 | −121.133 | −3.126 | yes |
| Bi 78 | 1.10 | −70.220 | −66.901 | −3.319 | yes |
| Ge 67 | 1.21 | −42.818 | −39.746 | −3.072 | yes |
| F 37 | 1.73 | −124.903 | −121.808 | −3.095 | yes |
| F 38 | 1.77 | −125.148 | −122.035 | −3.112 | yes |
| F 39 | 2.00 | −124.101 | −121.796 | −2.305 | yes |
| F 40 | 2.13 | −124.475 | −121.609 | −2.867 | yes |
| F 41 | 2.16 | −124.941 | −121.991 | −2.951 | yes |
| Sb 72 | 2.60 | −95.708 | −92.871 | −2.837 | yes |
| F 42 | 2.90 | −124.185 | −121.986 | −2.199 | yes |
| F 43 | 3.01 | −124.197 | −121.330 | −2.867 | yes |
| F 44 | 3.37 | −124.684 | −121.846 | −2.838 |  |
| F 45 | 3.51 | −124.670 | −122.150 | −2.520 |  |
| F 46 | 3.70 | −124.357 | −121.830 | −2.527 |  |
| Ge 68 | 3.97 | −42.058 | −39.365 | −2.693 |  |
| F 47 | 4.00 | −124.131 | −121.533 | −2.598 |  |
| F 49 | 4.23 | −124.651 | −121.751 | −2.900 |  |
| F 50 | 4.41 | −123.156 | −120.544 | −2.612 |  |
| F 48 | 4.47 | −123.586 | −121.265 | −2.321 |  |
| Bi 79 | 4.54 | −69.362 | −66.959 | −2.403 |  |
| F 51 | 5.26 | −124.443 | −122.117 | −2.327 |  |
| F 53 | 5.56 | −124.322 | −122.013 | −2.308 |  |
| F 52 | 5.61 | −124.231 | −121.558 | −2.673 |  |
| F 54 | 5.97 | −123.984 | −121.590 | −2.394 |  |
| F 56 | 6.10 | −124.137 | −121.996 | −2.141 |  |
| Sb 73 | 6.12 | −95.075 | −92.924 | −2.151 |  |
| Bi 80 | 6.40 | −68.836 | −66.905 | −1.930 |  |
| F 57 | 6.42 | −124.299 | −121.972 | −2.327 |  |
| F 55 | 6.63 | −124.440 | −122.061 | −2.379 |  |
| F 59 | 6.73 | −124.172 | −122.071 | −2.101 |  |
| F 58 | 6.90 | −123.418 | −121.249 | −2.169 |  |
| Sb 74 | 7.65 | −94.878 | −93.031 | −1.847 |  |
| F 60 | 7.66 | −123.486 | −122.009 | −1.477 |  |
| F 62 | 8.35 | −122.760 | −121.526 | −1.234 |  |
| F 61 | 8.38 | −123.230 | −122.336 | −0.894 |  |
| F 63 | 8.53 | −123.340 | −121.473 | −1.866 |  |
| F 64 | 8.82 | −123.277 | −121.435 | −1.842 |  |

The 31 inner atoms' mean shift is −3.851 eV, with a scatter of 0.203 about a slope that, if it went on, would drop 3.76 eV from the middle to a side.

No band edges are taken from this face, since its two sides differ, and its middle holds a field of about 0.4 V/Å, in a slab 18 Å thick. Its own highest filled level lies 6.39 and 10.68 eV under the vacuum below and above.

### The (100) face

The slab has 80 atoms in 2 repeats of the crystal, and as cut is 15.1 Å thick. No thicker one was run in DFT.

This is VASP's electrostatic energy of an electron, averaged over planes, on the slab's own zero. Each pair is a height above the slab's middle in Å and the energy in eV.

```
−14.27 4.725; −13.77 4.725; −13.27 4.726; −12.77 4.726; −12.27 4.726; −11.77 4.726; −11.27 4.726; −10.77 4.726; −10.27 4.726; −9.77 4.724; −9.27 4.721; −8.77 4.708; −8.27 4.617; −7.77 3.811; −7.27 0.946; −6.77 0.374; −6.27 −2.939; −5.77 −3.744; −5.27 −2.971; −4.77 −2.676; −4.27 −3.611; −3.77 −2.519; −3.27 −3.394; −2.77 −6.585; −2.27 −6.088; −1.77 −5.749; −1.27 −3.866; −0.77 −3.487; −0.27 −2.541; 0.23 −2.859; 0.73 −5.014; 1.23 −6.002; 1.73 −4.918; 2.23 −3.486; 2.73 −5.248; 3.23 −3.852; 3.73 −5.069; 4.23 −7.687; 4.73 −7.592; 5.23 −5.757; 5.73 −2.443; 6.23 −2.617; 6.73 0.125; 7.23 1.767; 7.73 2.058; 8.23 2.869; 8.73 2.964; 9.23 2.975; 9.73 2.975; 10.23 2.974; 10.73 2.973; 11.23 2.972; 11.73 2.971; 12.23 2.970; 12.73 2.970; 13.23 2.969; 13.73 2.969; 14.23 2.969
```

The vacuum level, read 1.5 Å from the cell's edge, is 4.726 eV below the slab and 2.969 above it. It changes by 0.001 eV over the next 0.7 Å inward.

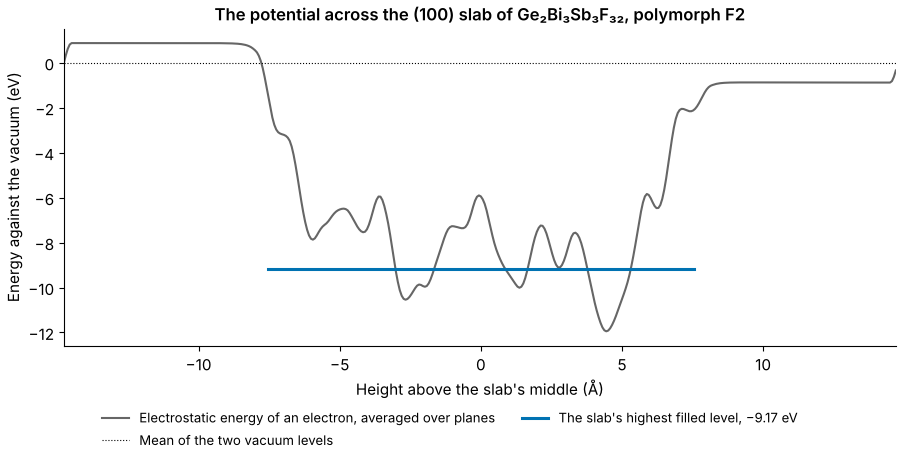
The potential across the (100) slab in r²SCAN+rVV10, with the slab's own highest filled level. The step at the cell's edge is the dipole correction.

VASP printed the potential at each atom's core, and the levels at the k-points of the slab's highest filled one and its lowest empty one:

```
 average (electrostatic) potential at core
       1-124.5399       2-124.1463       3-123.6975       4-124.2771       5-124.9587
       6-124.9425       7-123.6588       8-124.2699       9-125.2173      10-125.1730
      11-125.3749      12-124.7562      13-125.6605      14-126.1500      15-125.0932
      16-125.0521      17-125.8174      18-125.9387      19-125.2812      20-125.3657
      21-125.3062      22-125.8179      23-125.4152      24-125.8603      25-125.8294
      26-126.0023      27-125.8755      28-126.2850      29-126.3776      30-125.4399
      31-126.1378      32-126.5497      33-125.9458      34-126.0889      35-125.9361
      36-126.6379      37-126.5677      38-126.8856      39-125.3978      40-126.0720
      41-126.4911      42-126.5631      43-127.4374      44-127.4772      45-127.1924
      46-127.4702      47-127.1400      48-127.2236      49-126.8031      50-127.4274
      51-125.7791      52-126.4706      53-126.6125      54-126.9297      55-126.5134
      56-126.9763      57-126.8523      58-126.8737      59-126.7445      60-126.8778
      61-125.7048      62-125.6858      63-125.5209      64-125.7395      65 -42.3868
      66 -43.7344      67 -44.2597      68 -44.5145      69 -95.8581      70 -96.8577
      71 -97.0783      72 -97.7991      73 -98.1396      74 -97.2125      75 -70.6428
      76 -70.7387      77 -70.7422      78 -71.8065      79 -72.4158      80 -72.1787

 k-point     4 :       0.5000    0.5000    0.0000
  band No.  band energies     occupation 
    346      -5.6907      2.00000
    347      -5.4966      2.00000
    348      -5.3178      2.00000
    349      -1.8773      0.00000
    350      -1.6768      0.00000
    351      -1.3704      0.00000

 k-point     1 :       0.0000    0.0000    0.0000
  band No.  band energies     occupation 
    346      -5.6918      2.00000
    347      -5.4949      2.00000
    348      -5.3180      2.00000
    349      -1.9137      0.00000
    350      -1.5723      0.00000
    351      -1.4217      0.00000
```

The potential at each atom's core, in eV, is compared with that at the same site of the crystal. The atoms marked as inner give the shift between the two zeros, and the others show how far the face's influence reaches.

| Atom | Height (Å) | In the slab | In the crystal | Shift | Inner |
| --- | --- | --- | --- | --- | --- |
| F 2 | −7.31 | −124.146 | −122.061 | −2.085 |  |
| F 3 | −7.30 | −123.698 | −121.558 | −2.139 |  |
| F 1 | −7.13 | −124.540 | −121.830 | −2.710 |  |
| F 4 | −6.60 | −124.277 | −121.249 | −3.028 |  |
| F 5 | −6.15 | −124.959 | −121.846 | −3.113 |  |
| F 6 | −6.14 | −124.942 | −122.009 | −2.934 |  |
| Ge 65 | −6.12 | −42.387 | −39.365 | −3.022 |  |
| F 7 | −5.94 | −123.659 | −120.544 | −3.115 |  |
| Sb 69 | −5.77 | −95.858 | −92.924 | −2.934 |  |
| Bi 75 | −5.58 | −70.643 | −66.901 | −3.742 |  |
| F 9 | −5.33 | −125.217 | −121.435 | −3.782 |  |
| F 8 | −5.21 | −124.270 | −121.265 | −3.005 |  |
| F 11 | −4.79 | −125.375 | −122.117 | −3.258 |  |
| F 10 | −4.74 | −125.173 | −121.609 | −3.564 |  |
| F 12 | −4.62 | −124.756 | −121.533 | −3.223 |  |
| F 13 | −4.40 | −125.660 | −121.972 | −3.689 |  |
| F 14 | −4.24 | −126.150 | −122.336 | −3.814 |  |
| F 15 | −4.10 | −125.093 | −121.526 | −3.567 |  |
| F 16 | −4.09 | −125.052 | −122.013 | −3.039 |  |
| F 17 | −3.90 | −125.817 | −121.808 | −4.009 |  |
| Sb 70 | −3.70 | −96.858 | −93.031 | −3.827 |  |
| F 18 | −3.16 | −125.939 | −122.071 | −3.868 |  |
| F 19 | −3.03 | −125.281 | −121.330 | −3.951 |  |
| Bi 76 | −2.78 | −70.739 | −66.959 | −3.779 | yes |
| F 20 | −2.77 | −125.366 | −121.473 | −3.892 | yes |
| F 21 | −2.72 | −125.306 | −121.590 | −3.717 | yes |
| F 22 | −2.64 | −125.818 | −121.986 | −3.832 | yes |
| F 23 | −2.35 | −125.415 | −121.513 | −3.903 | yes |
| Bi 77 | −2.19 | −70.742 | −66.905 | −3.837 | yes |
| Ge 66 | −2.14 | −43.734 | −39.746 | −3.989 | yes |
| F 24 | −2.13 | −125.860 | −121.996 | −3.865 | yes |
| F 25 | −1.97 | −125.829 | −121.796 | −4.034 | yes |
| F 26 | −1.80 | −126.002 | −121.995 | −4.007 | yes |
| F 27 | −1.64 | −125.876 | −121.751 | −4.124 | yes |
| Sb 71 | −1.22 | −97.078 | −92.871 | −4.207 | yes |
| F 28 | −1.20 | −126.285 | −122.150 | −4.135 | yes |
| F 29 | −1.09 | −126.378 | −122.035 | −4.342 | yes |
| F 30 | −0.67 | −125.440 | −121.133 | −4.307 | yes |
| F 31 | −0.66 | −126.138 | −121.830 | −4.308 | yes |
| F 32 | −0.46 | −126.550 | −122.061 | −4.489 | yes |
| F 33 | −0.42 | −125.946 | −121.544 | −4.402 | yes |
| F 34 | −0.21 | −126.089 | −121.558 | −4.531 | yes |
| F 35 | 0.18 | −125.936 | −121.249 | −4.687 | yes |
| F 36 | 0.35 | −126.638 | −121.846 | −4.792 | yes |
| F 37 | 0.66 | −126.568 | −121.991 | −4.577 | yes |
| F 38 | 0.78 | −126.886 | −122.009 | −4.877 | yes |
| Ge 67 | 0.81 | −44.260 | −39.365 | −4.895 | yes |
| F 39 | 1.12 | −125.398 | −120.544 | −4.854 | yes |
| Sb 72 | 1.15 | −97.799 | −92.924 | −4.876 | yes |
| Bi 78 | 1.25 | −71.806 | −66.901 | −4.906 | yes |
| F 40 | 1.47 | −126.072 | −121.265 | −4.807 | yes |
| F 41 | 1.54 | −126.491 | −121.435 | −5.056 | yes |
| F 42 | 1.70 | −126.563 | −121.609 | −4.955 | yes |
| F 43 | 2.04 | −127.437 | −122.117 | −5.321 | yes |
| F 44 | 2.30 | −127.477 | −121.533 | −5.944 | yes |
| F 45 | 2.44 | −127.192 | −121.972 | −5.220 | yes |
| F 46 | 2.73 | −127.470 | −122.336 | −5.135 | yes |
| F 47 | 2.73 | −127.140 | −121.526 | −5.614 | yes |
| F 48 | 2.80 | −127.224 | −122.013 | −5.210 | yes |
| F 49 | 2.99 | −126.803 | −121.808 | −4.995 |  |
| Sb 73 | 3.18 | −98.140 | −93.031 | −5.109 |  |
| F 50 | 3.71 | −127.427 | −122.071 | −5.356 |  |
| Bi 79 | 3.99 | −72.416 | −66.959 | −5.457 |  |
| F 51 | 4.06 | −125.779 | −121.330 | −4.449 |  |
| F 52 | 4.10 | −126.471 | −121.473 | −4.997 |  |
| F 54 | 4.30 | −126.930 | −121.986 | −4.944 |  |
| F 53 | 4.52 | −126.612 | −121.590 | −5.023 |  |
| F 55 | 4.54 | −126.513 | −121.513 | −5.001 |  |
| Bi 80 | 4.62 | −72.179 | −66.905 | −5.274 |  |
| F 56 | 4.74 | −126.976 | −121.996 | −4.981 |  |
| Ge 68 | 4.78 | −44.514 | −39.746 | −4.769 |  |
| F 57 | 4.82 | −126.852 | −121.796 | −5.057 |  |
| F 58 | 5.03 | −126.874 | −121.995 | −4.879 |  |
| F 60 | 5.26 | −126.878 | −122.150 | −4.728 |  |
| F 59 | 5.39 | −126.745 | −121.751 | −4.993 |  |
| Sb 74 | 5.86 | −97.213 | −92.871 | −4.341 |  |
| F 61 | 6.33 | −125.705 | −122.035 | −3.669 |  |
| F 62 | 6.34 | −125.686 | −121.133 | −4.553 |  |
| F 63 | 6.47 | −125.521 | −121.544 | −3.977 |  |
| F 64 | 7.51 | −125.740 | −121.991 | −3.749 |  |

The 36 inner atoms' mean shift is −4.540 eV, with a scatter of 0.154 about a slope that, if it went on, would drop 2.25 eV from the middle to a side.

No band edges are taken from this face, since its two sides differ, and its middle holds a field of about 0.3 V/Å, in a slab 15 Å thick. Its own highest filled level lies 10.04 and 8.29 eV under the vacuum below and above.

### The (110) face

The slab has 80 atoms in 2 repeats of the crystal, and as cut is 12.8 Å thick. No thicker one was run in DFT.

This is VASP's electrostatic energy of an electron, averaged over planes, on the slab's own zero. Each pair is a height above the slab's middle in Å and the energy in eV.

```
−13.14 3.908; −12.64 3.908; −12.14 3.907; −11.64 3.906; −11.14 3.905; −10.64 3.904; −10.14 3.903; −9.64 3.901; −9.14 3.900; −8.64 3.897; −8.14 3.891; −7.64 3.854; −7.14 3.587; −6.64 1.531; −6.14 −0.437; −5.64 −0.606; −5.14 −2.951; −4.64 −3.533; −4.14 −6.646; −3.64 −5.904; −3.14 −4.420; −2.64 −4.425; −2.14 −5.843; −1.64 −4.597; −1.14 −3.579; −0.64 −1.576; −0.14 −2.324; 0.36 −2.094; 0.86 −3.671; 1.36 −2.591; 1.86 −2.767; 2.36 −7.407; 2.86 −6.534; 3.36 −5.375; 3.86 −4.241; 4.36 −7.433; 4.86 −5.886; 5.36 −3.756; 5.86 −1.705; 6.36 −1.472; 6.86 1.000; 7.36 2.521; 7.86 2.985; 8.36 3.658; 8.86 3.731; 9.36 3.740; 9.86 3.742; 10.36 3.743; 10.86 3.744; 11.36 3.745; 11.86 3.745; 12.36 3.746; 12.86 3.747; 13.36 3.747
```

The vacuum level, read 1.5 Å from the cell's edge, is 3.907 eV below the slab and 3.746 above it. It changes by 0.001 eV over the next 0.7 Å inward.

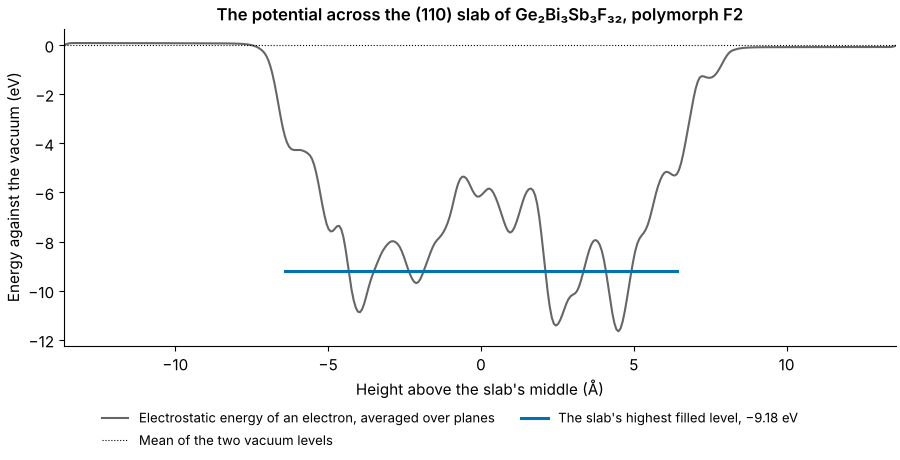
The potential across the (110) slab in r²SCAN+rVV10, with the slab's own highest filled level.

VASP printed the potential at each atom's core, and the levels at the k-points of the slab's highest filled one and its lowest empty one:

```
 average (electrostatic) potential at core
       1-125.1841       2-124.3730       3-124.3073       4-125.0958       5-125.8009
       6-123.5207       7-125.6632       8-125.4015       9-125.8435      10-125.7015
      11-125.0278      12-125.2140      13-125.7400      14-125.1528      15-125.3833
      16-126.6712      17-125.9900      18-125.8085      19-125.7647      20-126.1245
      21-125.3470      22-125.8447      23-125.0115      24-124.7070      25-125.2563
      26-125.6981      27-125.3969      28-124.6075      29-125.6300      30-125.8916
      31-125.9825      32-126.0298      33-125.9800      34-124.8028      35-125.5365
      36-125.8518      37-125.6544      38-126.2871      39-126.5320      40-126.2964
      41-126.4215      42-126.3097      43-126.0195      44-126.3146      45-126.7813
      46-125.9934      47-125.7550      48-126.3039      49-126.8605      50-126.6358
      51-126.6458      52-126.9304      53-126.6809      54-126.9788      55-125.8317
      56-126.9412      57-125.7442      58-126.3758      59-125.8328      60-126.0433
      61-124.8835      62-125.8484      63-125.9135      64-125.6640      65 -43.1383
      66 -43.6598      67 -43.6643      68 -44.1450      69 -96.7351      70 -96.5927
      71 -97.0384      72 -97.4861      73 -97.5873      74 -97.2960      75 -70.6233
      76 -70.0755      77 -70.8978      78 -70.9139      79 -71.6071      80 -71.1929

 k-point     3 :       0.0000    0.5000    0.0000
  band No.  band energies     occupation 
    346      -5.7346      2.00000
    347      -5.5929      2.00000
    348      -5.3570      2.00000
    349      -1.3840      0.00000
    350      -1.0635      0.00000
    351      -0.8900      0.00000
```

The potential at each atom's core, in eV, is compared with that at the same site of the crystal. The atoms marked as inner give the shift between the two zeros, and the others show how far the face's influence reaches.

| Atom | Height (Å) | In the slab | In the crystal | Shift | Inner |
| --- | --- | --- | --- | --- | --- |
| F 1 | −6.48 | −125.184 | −121.830 | −3.354 |  |
| F 3 | −6.34 | −124.307 | −121.513 | −2.795 |  |
| F 2 | −6.19 | −124.373 | −120.544 | −3.829 |  |
| F 4 | −5.75 | −125.096 | −121.435 | −3.661 |  |
| Bi 75 | −5.64 | −70.623 | −66.905 | −3.718 |  |
| Ge 65 | −5.12 | −43.138 | −39.365 | −3.773 |  |
| F 5 | −5.09 | −125.801 | −121.558 | −4.243 |  |
| F 7 | −4.96 | −125.663 | −122.071 | −3.592 |  |
| F 8 | −4.95 | −125.401 | −121.609 | −3.793 |  |
| F 6 | −4.94 | −123.521 | −121.544 | −1.977 |  |
| F 9 | −4.29 | −125.844 | −121.751 | −4.092 |  |
| F 13 | −4.17 | −125.740 | −122.035 | −3.705 |  |
| F 11 | −4.15 | −125.028 | −121.330 | −3.697 |  |
| Sb 69 | −4.11 | −96.735 | −93.031 | −3.704 |  |
| F 10 | −4.09 | −125.701 | −121.972 | −3.730 |  |
| F 12 | −4.04 | −125.214 | −121.846 | −3.368 |  |
| F 14 | −3.83 | −125.153 | −121.473 | −3.679 |  |
| F 15 | −3.65 | −125.383 | −121.533 | −3.850 |  |
| F 16 | −3.50 | −126.671 | −122.061 | −4.610 |  |
| Bi 76 | −3.41 | −70.076 | −66.901 | −3.175 |  |
| F 17 | −3.13 | −125.990 | −122.336 | −3.654 |  |
| Sb 70 | −3.08 | −96.593 | −92.871 | −3.722 |  |
| F 18 | −2.79 | −125.808 | −122.009 | −3.800 |  |
| F 19 | −2.41 | −125.765 | −121.996 | −3.769 | yes |
| F 20 | −2.33 | −126.124 | −122.117 | −4.008 | yes |
| F 21 | −2.10 | −125.347 | −121.991 | −3.356 | yes |
| F 22 | −2.09 | −125.845 | −122.150 | −3.695 | yes |
| F 23 | −1.90 | −125.011 | −121.133 | −3.878 | yes |
| Bi 77 | −1.81 | −70.898 | −66.959 | −3.939 | yes |
| Sb 71 | −1.79 | −97.038 | −92.924 | −4.115 | yes |
| F 24 | −1.69 | −124.707 | −121.808 | −2.899 | yes |
| F 25 | −1.45 | −125.256 | −121.249 | −4.007 | yes |
| F 26 | −1.26 | −125.698 | −121.796 | −3.902 | yes |
| F 27 | −1.05 | −125.397 | −121.265 | −4.132 | yes |
| F 28 | −1.01 | −124.608 | −121.526 | −3.081 | yes |
| F 29 | −0.84 | −125.630 | −121.590 | −4.040 | yes |
| F 30 | −0.29 | −125.892 | −121.995 | −3.896 | yes |
| F 31 | −0.24 | −125.983 | −121.986 | −3.997 | yes |
| Ge 66 | −0.17 | −43.660 | −39.746 | −3.914 | yes |
| F 32 | −0.16 | −126.030 | −122.013 | −4.016 | yes |
| F 33 | 0.16 | −125.980 | −121.830 | −4.150 | yes |
| F 34 | 0.56 | −124.803 | −120.544 | −4.259 | yes |
| Bi 78 | 0.67 | −70.914 | −66.905 | −4.009 | yes |
| F 35 | 0.86 | −125.537 | −121.513 | −4.024 | yes |
| F 36 | 0.87 | −125.852 | −121.435 | −4.417 | yes |
| F 37 | 1.07 | −125.654 | −121.558 | −4.096 | yes |
| F 38 | 1.25 | −126.287 | −121.544 | −4.743 | yes |
| Ge 67 | 1.53 | −43.664 | −39.365 | −4.299 | yes |
| F 39 | 1.63 | −126.532 | −122.071 | −4.461 | yes |
| F 40 | 2.21 | −126.296 | −121.609 | −4.688 | yes |
| F 41 | 2.31 | −126.421 | −121.751 | −4.670 | yes |
| F 42 | 2.40 | −126.310 | −121.972 | −4.338 | yes |
| F 44 | 2.40 | −126.315 | −121.846 | −4.469 |  |
| F 43 | 2.41 | −126.019 | −121.330 | −4.689 | yes |
| F 45 | 2.46 | −126.781 | −122.035 | −4.746 |  |
| Sb 72 | 2.47 | −97.486 | −93.031 | −4.455 |  |
| F 46 | 2.90 | −125.993 | −121.473 | −4.520 |  |
| F 47 | 3.00 | −125.755 | −121.533 | −4.222 |  |
| F 48 | 3.12 | −126.304 | −122.061 | −4.243 |  |
| Bi 79 | 3.32 | −71.607 | −66.901 | −4.706 |  |
| F 49 | 3.46 | −126.861 | −122.336 | −4.525 |  |
| Sb 73 | 3.46 | −97.587 | −92.871 | −4.716 |  |
| F 51 | 4.19 | −126.646 | −121.996 | −4.650 |  |
| F 50 | 4.21 | −126.636 | −122.009 | −4.627 |  |
| F 53 | 4.48 | −126.681 | −121.991 | −4.690 |  |
| F 52 | 4.50 | −126.930 | −122.117 | −4.814 |  |
| F 54 | 4.56 | −126.979 | −122.150 | −4.829 |  |
| F 56 | 4.63 | −126.941 | −121.808 | −5.133 |  |
| F 55 | 4.69 | −125.832 | −121.133 | −4.699 |  |
| Bi 80 | 4.82 | −71.193 | −66.959 | −4.234 |  |
| Sb 74 | 4.94 | −97.296 | −92.924 | −4.372 |  |
| F 57 | 5.19 | −125.744 | −121.249 | −4.495 |  |
| F 59 | 5.44 | −125.833 | −121.265 | −4.568 |  |
| F 60 | 5.69 | −126.043 | −121.526 | −4.517 |  |
| F 58 | 6.19 | −126.376 | −121.796 | −4.580 |  |
| Ge 68 | 6.19 | −44.145 | −39.746 | −4.399 |  |
| F 62 | 6.27 | −125.848 | −121.995 | −3.853 |  |
| F 61 | 6.55 | −124.883 | −121.590 | −3.294 |  |
| F 64 | 6.61 | −125.664 | −122.013 | −3.651 |  |
| F 63 | 7.59 | −125.913 | −121.986 | −3.928 |  |

The 30 inner atoms' mean shift is −4.050 eV, with a scatter of 0.288 about a slope that, if it went on, would drop 1.27 eV from the middle to a side.

No band edges are taken from this face, since its two sides differ, and its middle holds a field of about 0.2 V/Å, in a slab 13 Å thick. Its own highest filled level lies 9.26 and 9.10 eV under the vacuum below and above.

### The hybrid's correction

A semilocal functional usually puts a crystal's filled levels too high and its gap too narrow. The effect of the hybrid HSE06 is found on a thin slab of 40 atoms cut on (010) and relaxed in PET-MAD, and on the crystal. Each is run in both functionals at one geometry, cutoff (500 eV) and mesh, so that those errors cancel. The slab gives the move of the valence top against the vacuum, and the crystal the change of the gap.

The thin slab in r²SCAN+rVV10, with its cycles, its levels at the two edges and its planar average:

```
       N       E                     dE             d eps       ncg     rms          rms(c)
DAV:   1    -0.467412407974E+03   -0.46741E+03   -0.71994E+00  1410   0.375E+01    0.368E+00
DAV:   2    -0.467370357725E+03    0.42050E-01   -0.12705E+00  1635   0.105E+01    0.267E+00
DAV:   3    -0.467276943447E+03    0.93414E-01   -0.29064E-01  1650   0.965E+00    0.141E+00
DAV:   4    -0.467278616543E+03   -0.16731E-02   -0.13726E-01  1680   0.425E+00    0.131E+00
DAV:   5    -0.467277987985E+03    0.62856E-03   -0.15132E-02  1590   0.125E+00    0.920E-01
DAV:   6    -0.467275011397E+03    0.29766E-02   -0.72201E-03  1620   0.855E-01    0.329E-01
DAV:   7    -0.467274181687E+03    0.82971E-03   -0.34930E-03  1515   0.909E-01    0.235E-01
DAV:   8    -0.467274201014E+03   -0.19327E-04   -0.57830E-04  1515   0.238E-01    0.139E-01
DAV:   9    -0.467274110732E+03    0.90282E-04   -0.68134E-04  1530   0.429E-01    0.449E-02
DAV:  10    -0.467274239493E+03   -0.12876E-03   -0.26659E-04  1545   0.136E-01    0.752E-02
DAV:  11    -0.467274504348E+03   -0.26485E-03   -0.48101E-05   870   0.118E-01    0.611E-02
DAV:  12    -0.467275037075E+03   -0.53273E-03   -0.18219E-04  1035   0.206E-01    0.231E-02
DAV:  13    -0.467275561197E+03   -0.52412E-03   -0.21898E-04  1335   0.132E-01    0.214E-02
DAV:  14    -0.467275889553E+03   -0.32836E-03   -0.68921E-05  1080   0.709E-02    0.224E-02
DAV:  15    -0.467276086305E+03   -0.19675E-03   -0.47841E-05   870   0.653E-02    0.266E-02
DAV:  16    -0.467276163843E+03   -0.77537E-04   -0.16610E-05   720   0.519E-02    0.125E-02
DAV:  17    -0.467276237331E+03   -0.73489E-04   -0.83870E-06   615   0.406E-02    0.615E-03
DAV:  18    -0.467276279973E+03   -0.42642E-04   -0.14531E-05   720   0.523E-02    0.970E-03
DAV:  19    -0.467276316790E+03   -0.36817E-04   -0.62562E-06   630   0.332E-02    0.843E-03
DAV:  20    -0.467276271108E+03    0.45682E-04   -0.62859E-06   630   0.440E-02    0.446E-03
DAV:  21    -0.467276286563E+03   -0.15455E-04   -0.46457E-06   630   0.371E-02    0.253E-03
DAV:  22    -0.467276293619E+03   -0.70553E-05   -0.40038E-06   555   0.309E-02
   1 F= -.46727629E+03 E0= -.46727629E+03  d E =-.138212E-28

 k-point     1 :       0.0000    0.0000    0.0000
  band No.  band energies     occupation 
    172      -7.8884      2.00000
    173      -7.8119      2.00000
    174      -7.7102      2.00000
    175      -2.1789      0.00000
    176      -1.7239      0.00000
    177      -1.5228      0.00000

 k-point     2 :       0.5000    0.0000    0.0000
  band No.  band energies     occupation 
    172      -7.8989      2.00000
    173      -7.8410      2.00000
    174      -7.7558      2.00000
    175      -2.2594      0.00000
    176      -1.8414      0.00000
    177      -1.5585      0.00000

−11.62 2.906; −11.12 2.906; −10.62 2.906; −10.12 2.905; −9.62 2.905; −9.12 2.904; −8.62 2.904; −8.12 2.903; −7.62 2.903; −7.12 2.902; −6.62 2.901; −6.12 2.896; −5.62 2.851; −5.12 2.420; −4.62 1.333; −4.12 1.146; −3.62 −1.462; −3.12 −4.071; −2.62 −2.898; −2.12 −4.039; −1.62 −7.799; −1.12 −7.066; −0.62 −6.295; −0.12 −7.389; 0.38 −9.043; 0.88 −6.218; 1.38 −5.835; 1.88 −5.578; 2.38 −7.628; 2.88 −5.152; 3.38 −2.622; 3.88 −1.899; 4.38 −2.415; 4.88 0.559; 5.38 2.776; 5.88 3.046; 6.38 3.080; 6.88 3.084; 7.38 3.085; 7.88 3.085; 8.38 3.086; 8.88 3.086; 9.38 3.087; 9.88 3.087; 10.38 3.087; 10.88 3.088; 11.38 3.088
```

The crystal in r²SCAN+rVV10:

```
       N       E                     dE             d eps       ncg     rms          rms(c)
DAV:   1    -0.468699330549E+03   -0.46870E+03   -0.55564E+00  5130   0.338E+01    0.298E+00
DAV:   2    -0.468672037436E+03    0.27293E-01   -0.10745E+00  6585   0.131E+01    0.179E+00
DAV:   3    -0.468664643285E+03    0.73942E-02   -0.19209E-01  6465   0.657E+00    0.112E+00
DAV:   4    -0.468668220648E+03   -0.35774E-02   -0.43330E-02  6150   0.112E+00    0.828E-01
DAV:   5    -0.468669147758E+03   -0.92711E-03   -0.40475E-03  6465   0.104E+00    0.395E-01
DAV:   6    -0.468668289032E+03    0.85873E-03   -0.40770E-03  6360   0.123E+00    0.120E-01
DAV:   7    -0.468668193046E+03    0.95986E-04   -0.64602E-04  6060   0.158E-01    0.500E-02
DAV:   8    -0.468668173569E+03    0.19477E-04   -0.66390E-05  3750   0.915E-02    0.317E-02
DAV:   9    -0.468668225735E+03   -0.52166E-04   -0.41678E-05  2805   0.103E-01    0.129E-02
DAV:  10    -0.468668223367E+03    0.23681E-05   -0.30111E-05  3090   0.936E-02
   1 F= -.46866822E+03 E0= -.46866822E+03  d E =-.263910-169

 k-point     3 :       0.0000    0.5000    0.0000
  band No.  band energies     occupation 
    172      -2.4658      2.00000
    173      -2.3403      2.00000
    174      -2.1972      2.00000
    175       3.0768      0.00000
    176       3.6122      0.00000
    177       3.9134      0.00000
```

The thin slab in HSE06, with its cycles, its levels at the two edges and its planar average:

```
       N       E                     dE             d eps       ncg     rms          rms(c)
DAV:   1    -0.240461524099E+03   -0.24046E+03   -0.63242E-04  1470   0.501E-01    0.459E-02
DAV:   2    -0.240461522638E+03    0.14617E-05   -0.33742E-04  1590   0.124E-01    0.470E-02
DAV:   3    -0.240461503668E+03    0.18969E-04   -0.89432E-06   705   0.365E-02    0.409E-02
DAV:   4    -0.240461453744E+03    0.49924E-04   -0.11593E-04  1140   0.152E-01    0.909E-03
DAV:   5    -0.240461462524E+03   -0.87803E-05   -0.63767E-05  1395   0.368E-02    0.727E-03
DAV:   6    -0.240461462363E+03    0.16136E-06   -0.14449E-06   570   0.110E-02
   1 F= -.24046146E+03 E0= -.24046146E+03  d E =-.490604-125

 k-point     1 :       0.0000    0.0000    0.0000
  band No.  band energies     occupation 
    172      -9.0024      2.00000
    173      -8.7701      2.00000
    174      -8.4839      2.00000
    175      -1.9215      0.00000
    176      -1.4330      0.00000
    177      -1.2479      0.00000

 k-point     2 :       0.5000    0.0000    0.0000
  band No.  band energies     occupation 
    172      -9.0013      2.00000
    173      -8.8402      2.00000
    174      -8.6011      2.00000
    175      -2.0063      0.00000
    176      -1.5725      0.00000
    177      -1.2690      0.00000

−11.62 2.922; −11.12 2.922; −10.62 2.922; −10.12 2.921; −9.62 2.921; −9.12 2.921; −8.62 2.921; −8.12 2.921; −7.62 2.921; −7.12 2.921; −6.62 2.920; −6.12 2.915; −5.62 2.870; −5.12 2.437; −4.62 1.346; −4.12 1.156; −3.62 −1.459; −3.12 −4.077; −2.62 −2.911; −2.12 −4.056; −1.62 −7.817; −1.12 −7.089; −0.62 −6.334; −0.12 −7.440; 0.38 −9.097; 0.88 −6.271; 1.38 −5.886; 1.88 −5.615; 2.38 −7.656; 2.88 −5.177; 3.38 −2.644; 3.88 −1.913; 4.38 −2.419; 4.88 0.566; 5.38 2.787; 5.88 3.059; 6.38 3.093; 6.88 3.098; 7.38 3.098; 7.88 3.099; 8.38 3.099; 8.88 3.099; 9.38 3.099; 9.88 3.099; 10.38 3.099; 10.88 3.099; 11.38 3.099
```

The crystal in HSE06:

```
       N       E                     dE             d eps       ncg     rms          rms(c)
DAV:   1    -0.240657345780E+03   -0.24066E+03   -0.67917E+00  5925   0.354E+01    0.384E+00
DAV:   2    -0.240794551911E+03   -0.13721E+00   -0.11624E+00  6555   0.101E+01    0.231E+00
DAV:   3    -0.240703112122E+03    0.91440E-01   -0.12384E-01  6480   0.625E+00    0.163E+00
DAV:   4    -0.240681863493E+03    0.21249E-01   -0.89002E-02  6690   0.330E+00    0.129E+00
DAV:   5    -0.240677155619E+03    0.47079E-02   -0.46621E-02  6285   0.267E+00    0.355E-01
DAV:   6    -0.240676101145E+03    0.10545E-02   -0.67059E-03  6375   0.127E+00    0.280E-01
DAV:   7    -0.240676507642E+03   -0.40650E-03   -0.19246E-03  6660   0.382E-01    0.251E-01
DAV:   8    -0.240676122690E+03    0.38495E-03   -0.80693E-04  6705   0.482E-01    0.104E-01
DAV:   9    -0.240676122221E+03    0.46884E-06   -0.34030E-04  5685   0.216E-01    0.319E-02
DAV:  10    -0.240676135457E+03   -0.13236E-04   -0.72072E-05  5145   0.550E-02    0.205E-02
DAV:  11    -0.240676134705E+03    0.75191E-06   -0.43275E-06  2400   0.248E-02
   1 F= -.24067613E+03 E0= -.24067613E+03  d E =-.101836E-30

 k-point     5 :       0.0000    0.0000    0.5000
  band No.  band energies     occupation 
    172      -3.4874      2.00000
    173      -3.3653      2.00000
    174      -2.9440      2.00000
    175       3.6370      0.00000
    176       3.9487      0.00000
    177       3.9878      0.00000

 k-point     3 :       0.0000    0.5000    0.0000
  band No.  band energies     occupation 
    172      -3.4766      2.00000
    173      -3.2904      2.00000
    174      -2.9521      2.00000
    175       3.3988      0.00000
    176       3.9687      0.00000
    177       4.2863      0.00000
```

| eV | r²SCAN+rVV10 | HSE06 |
| --- | --- | --- |
| Slab (2×1×1): vacuum level | 2.997 | 3.011 |
| Slab: highest filled level | −7.710 | −8.484 |
| Slab: their difference | 10.707 | 11.495 |
| Crystal (2×2×2): highest filled level | −2.197 | −2.944 |
| Crystal: lowest empty level | 3.077 | 3.399 |
| Crystal: gap on that mesh | 5.274 | 6.343 |

HSE06 changes the ionisation energy by 11.495 − 10.707 = +0.788 eV, and the gap by +1.069 eV, to 6.37. The electron affinity therefore changes by −0.281 eV. These changes are applied to every face, which assumes that the thin slab's levels respond as the crystal's do. As a test, the thin slab's own gap goes from 5.451 to 6.478 eV, a change that differs from the crystal's by 0.042 eV. That is taken as the error of the shift, though it tests the gap and not the valence top alone.

### The alignment

| Face | Ionisation energy, r²SCAN+rVV10 (eV) | Electron affinity (eV) | Ionisation energy, shifted by HSE06 (eV) | Electron affinity (eV) |
| --- | --- | --- | --- | --- |
| (010) | 10.61 | 5.31 | 11.40 | 5.03 |

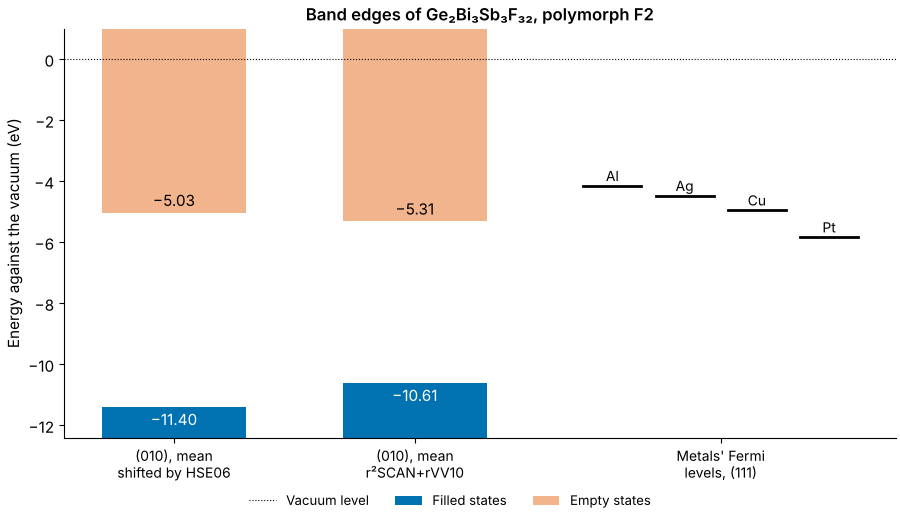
The band edges against the vacuum, face by face, beside the Fermi levels of metals as calculated in r²SCAN+rVV10. A mean is that of a slab's two unlike sides.

In r²SCAN+rVV10 the (010) slab has no state as much as 0.15 eV inside the crystal's gap, on its k-mesh.

By the Schottky–Mott rule a metal of work function Φ has a barrier of Φ less the affinity for electrons, and of the ionisation energy less Φ for holes. A negative barrier means that carriers spill in. Real interfaces have states of their own, which draw the barriers toward a common value. The metals' work functions come from (111) slabs, calculated in r²SCAN+rVV10 by the same method. For each, the Fermi level and the planar average were:

```
Al, 9 layers, 20×20×1 mesh

 E-fermi :   4.0038     XC(G=0):  -7.6679     alpha+bet : -9.9940

−14.64 8.146; −13.14 8.146; −11.64 8.032; −10.14 3.371; −8.64 −3.695; −7.14 −11.490; −5.64 3.044; −4.14 −6.661; −2.64 −9.401; −1.14 3.188; 0.36 −9.142; 1.86 −6.858; 3.36 3.047; 4.86 −11.383; 6.36 −4.547; 7.86 2.814; 9.36 −13.411; 10.86 7.278; 12.36 8.130; 13.86 8.147; 15.36 8.145
```

So Al has 8.146 − (4.004) = 4.14 eV.

```
Ag, 9 layers, 20×20×1 mesh

 E-fermi :   3.0705     XC(G=0):  -8.9833     alpha+bet : -6.3007

−15.12 7.538; −13.62 7.537; −12.12 7.489; −10.62 5.384; −9.12 −10.134; −7.62 −4.396; −6.12 2.654; −4.62 −13.264; −3.12 0.235; −1.62 −0.237; −0.12 −13.071; 1.38 2.918; 2.88 −5.026; 4.38 −9.917; 5.88 3.656; 7.38 −9.875; 8.88 −4.741; 10.38 3.585; 11.88 7.450; 13.38 7.536; 14.88 7.538
```

So Ag has 7.538 − (3.070) = 4.47 eV.

```
Cu, 10 layers, 22×22×1 mesh

 E-fermi :   1.7365     XC(G=0):  -9.4817     alpha+bet : -7.3724

−14.81 6.679; −13.31 6.674; −11.81 6.627; −10.31 4.255; −8.81 −5.879; −7.31 −8.695; −5.81 −1.137; −4.31 0.255; −2.81 −7.567; −1.31 −7.301; 0.19 0.661; 1.69 −1.623; 3.19 −9.003; 4.69 −5.147; 6.19 1.355; 7.69 −3.765; 9.19 −9.046; 10.69 5.743; 12.19 6.656; 13.69 6.675; 15.19 6.680
```

So Cu has 6.679 − (1.736) = 4.94 eV.

```
Pt, 9 layers, 20×20×1 mesh

 E-fermi :   4.3449     XC(G=0): -10.1580     alpha+bet : -9.2344

−14.69 10.172; −13.19 10.170; −11.69 10.127; −10.19 6.765; −8.69 −10.223; −7.19 −10.721; −5.69 3.965; −4.19 −12.144; −2.69 −10.215; −1.19 3.995; 0.31 −12.902; 1.81 −9.117; 3.31 3.831; 4.81 −13.684; 6.31 −8.427; 7.81 4.113; 9.31 −14.334; 10.81 9.616; 12.31 10.164; 13.81 10.171; 15.31 10.172
```

So Pt has 10.172 − (4.345) = 5.83 eV.

The barriers are those on (010), as the mean of its two sides, in the HSE06-shifted levels, whose ionisation energy is 11.40 eV and affinity 5.03 eV.

| Metal | Φ on (111) (eV) | Barrier for electrons (eV) | Barrier for holes (eV) |
| --- | --- | --- | --- |
| Al | 4.14 | −0.89 | 7.26 |
| Ag | 4.47 | −0.56 | 6.93 |
| Cu | 4.94 | −0.09 | 6.46 |
| Pt | 5.83 | 0.80 | 5.58 |

### Wall times

VASP, r²SCAN+rVV10: the crystal of 40 atoms on a 4×3×3 mesh took 21 minutes on a machine with 16 CPU cores. VASP, HSE06 and r²SCAN+rVV10 together: the crystal of 40 atoms on a 2×2×2 mesh took 40 minutes on a machine with 60 CPU cores. VASP, HSE06 and r²SCAN+rVV10 together: the thin slab of 40 atoms on a 2×1×1 mesh took 18 minutes on half of a machine with 60 CPU cores.

### Result

On (010), the lowest of the faces that give band edges in DFT, the ionisation energy is 11.40 ± 0.24 eV and the electron affinity 5.03 ± 0.24 eV in the HSE06-shifted levels, with a gap of 6.37 eV. These are the means of its two unlike sides. The error in eV is 0.095 for the inner cores' scatter, 0.181 for the field inside, 0.097 for the last step of the relaxation, 0.053 for the mesh and 0.042 for the hybrid's shift, which combine as √(0.095² + 0.181² + 0.097² + 0.053² + 0.042²) = 0.236, and leaves out the functional's own. In r²SCAN+rVV10 they are 10.61 and 5.31 eV, which shows how much the functional matters.

By the Schottky–Mott rule, which ignores the interface's own states, the barrier for electrons from Al is none, and that for holes from Pt is 5.58 eV. Water's redox levels weren't simulated, so nothing is claimed about splitting it.

### Limits

The faces are clean and in vacuum. Water, adsorbates or another termination add dipoles, which would move these levels. Spin–orbit coupling is left out, and would move an edge that lies on a heavy element. (001) gives no band edges, since its two sides differ, and its middle holds a field of about 0.4 V/Å, in a slab 18 Å thick. (100) gives no band edges, since its two sides differ, and its middle holds a field of about 0.3 V/Å, in a slab 15 Å thick. (110) gives no band edges, since its two sides differ, and its middle holds a field of about 0.2 V/Å, in a slab 13 Å thick. The (010) slab's lowest empty level is 25% Bi p, so spin–orbit coupling could move that edge, and the gap and barriers that rest on it.

## Adsorption of small molecules on Ge₂Bi₃Sb₃F₃₂, polymorph F2

### Set-up

The slabs are cut from polymorph F2, in its state F2-1, as DFT relaxed it. Its indices are those of the surface energies.

The adsorption energy is E = E_both − E_slab − E_molecule, which is negative where the molecule binds. It bears on how the crystal takes to air, and on its use as a sensor or a catalyst.

The face is (010), on its best cut. It is the upper side of the (010) slab, whose other side differs and isn't searched. It is in a slab of 80 atoms whose surface cell is 8.11 by 9.40 Å at 115.5°, with one molecule in it. The sites are searched in PET-MAD, an open machine-learned potential trained on r²SCAN, with the D3 dispersion correction added. In each try the molecule is turned at random, lowered at a random place until it touches, and relaxed together with 16 of the slab's atoms. Those over 4 Å under the top are held. Water is also started split, as OH and H. A molecule counts as split if its own bonds have changed. After each try the molecule is taken away and the face relaxed again. If that lies over 0.05 eV under the clean face, the molecule has also set off a change of the face, and E_slab is the changed face's energy. A try doesn't count if it gains over 6 eV, if it only swaps an H with the slab, or if the molecule or a piece of it ends over 4.5 Å from the slab.

### The search

PET-MAD returned −416.2091 eV for the clean slab, and the following for the molecules alone.

| Molecule | Energy (eV) | Bonds (Å) |
| --- | --- | --- |
| H₂O | −15.3019 | O–H 0.96, O–H 0.96 |
| CO₂ | −24.7570 | C–O 1.16, C–O 1.16 |
| CO | −16.0395 | O–C 1.13 |
| NH₃ | −20.7768 | N–H 1.01, N–H 1.01, N–H 1.01 |

#### H₂O

The contacts are the shortest distance from each of the molecule's elements to the slab, and name the molecule's atom first. The height is its mean above the face's outermost atom.

| Started | Ended | Energy (eV) | E_slab (eV) | Adsorption energy (eV) | Its bonds (Å) | Closest contacts (Å) | Height (Å) | Face's largest move (Å) | Counts |
| --- | --- | --- | --- | --- | --- | --- | --- | --- | --- |
| whole | whole | −432.5199 | −416.2091 | −1.009 | O–H 0.96, O–H 0.97 | H–F 2.11, O–Bi 2.53 | −0.96 | 0.47 | yes |
| whole | whole | −432.5134 | −416.2091 | −1.002 | O–H 0.96, O–H 0.97 | H–F 2.18, O–Bi 2.52 | −1.06 | 0.13 | yes |
| whole | whole | −432.5131 | −416.2091 | −1.002 | O–H 0.97, O–H 0.97 | H–F 2.29, O–Bi 2.53 | −0.91 | 0.23 | yes |
| whole | whole | −432.5068 | −416.2091 | −0.996 | O–H 0.96, O–H 0.96 | H–F 2.39, O–Bi 2.52 | −1.12 | 0.31 | yes |
| split | whole | −432.5056 | −416.2091 | −0.995 | O–H 0.96, O–H 0.97 | H–F 2.25, O–Bi 2.52 | −1.09 | 0.18 | yes |
| split | whole | −432.5036 | −416.2091 | −0.993 | O–H 0.96, O–H 0.97 | H–F 2.21, O–Bi 2.53 | −1.13 | 0.22 | yes |
| whole | whole | −432.5022 | −416.2091 | −0.991 | O–H 0.96, O–H 0.97 | H–F 2.20, O–Bi 2.53 | −1.18 | 0.32 | yes |
| split | whole | −432.5011 | −416.2091 | −0.990 | O–H 0.96, O–H 0.96 | H–F 2.42, O–Bi 2.51 | −1.18 | 0.25 | yes |
| split | split | −432.0962 | −416.2091 | −0.585 | O–H 0.97 | H–F 0.97, O–Sb 1.95 | −0.53 | 3.42 | yes |
| split | whole | −432.0805 | −416.2091 | −0.569 | O–H 0.96, O–H 0.96 | H–F 2.39, O–F 2.76 | −0.60 | 0.31 | yes, though still falling |
| split | whole | −431.9754 | −416.2091 | −0.464 | O–H 0.96, O–H 0.96 | H–F 2.30, O–F 2.93 | −0.54 | 0.22 | yes |
| whole | whole | −431.9689 | −416.2091 | −0.458 | O–H 0.96, O–H 0.96 | H–F 2.14, O–F 3.00 | −0.68 | 0.17 | yes |
| split | whole | −431.9664 | −416.2091 | −0.455 | O–H 0.96, O–H 0.96 | H–F 2.36, O–F 2.91 | −0.62 | 0.21 | yes |
| whole | whole | −431.9654 | −416.2091 | −0.454 | O–H 0.96, O–H 0.96 | H–F 2.24, O–F 2.99 | −0.51 | 0.21 | yes |
| split | split | −431.8882 | −416.2091 | −0.377 | O–H 0.98 | H–F 0.94, O–Sb 1.89 | −0.58 | 2.56 | yes |
| whole | whole | −431.8483 | −416.2091 | −0.337 | O–H 0.96, O–H 0.96 | H–F 2.28, O–F 3.19 | 1.93 | 0.07 | yes |
| whole | whole | −431.8400 | −416.2091 | −0.329 | O–H 0.96, O–H 0.96 | H–F 2.53, O–F 3.18 | 1.45 | 0.29 | yes |
| whole | whole | −431.8320 | −416.2091 | −0.321 | O–H 0.96, O–H 0.96 | H–F 2.35, O–F 3.29 | 2.20 | 0.12 | yes |
| whole | whole | −431.8314 | −416.2091 | −0.320 | O–H 0.96, O–H 0.96 | H–F 2.31, O–F 3.23 | 2.37 | 0.12 | yes |
| whole | whole | −431.8259 | −416.2091 | −0.315 | O–H 0.96, O–H 0.96 | H–F 2.39, O–F 2.98 | 1.74 | 0.18 | yes |
| whole | whole | −431.8249 | −416.2091 | −0.314 | O–H 0.96, O–H 0.96 | H–F 2.39, O–F 3.20 | 2.54 | 0.23 | yes |
| whole | whole | −431.8182 | −416.2091 | −0.307 | O–H 0.96, O–H 0.96 | H–F 2.34, O–F 3.20 | 2.52 | 0.25 | yes |
| split | whole | −431.7907 | −416.2091 | −0.280 | O–H 0.96, O–H 0.97 | H–F 1.76, O–Sb 2.29 | −0.08 | 1.27 | yes |
| split | split | −431.2889 | −416.2091 | 0.222 | O–H 0.96 | H–F 1.00, O–Sb 1.91 | −0.53 | 2.09 | yes |
| split | split | −430.5080 | −416.2091 | 1.003 | O–H 0.96 | H–F 0.99, O–Sb 1.90 | −0.80 | 1.54 | yes |
| split | split | −430.2390 | −416.2091 | 1.272 | O–H 0.96 | H–F 1.04, O–Bi 2.09 | −0.94 | 1.31 | yes |
| split | split | −430.1261 | −416.2091 | 1.385 | O–H 0.96 | H–F 1.13, O–Bi 2.09 | −1.71 | 0.68 | yes |
| split | split | −427.2903 | −416.2091 | 4.221 | O–H 0.97 | H–F 0.95, O–F 2.36 | 0.53 | 0.94 | yes |

#### CO₂

| Started | Ended | Energy (eV) | E_slab (eV) | Adsorption energy (eV) | Its bonds (Å) | Closest contacts (Å) | Height (Å) | Face's largest move (Å) | Counts |
| --- | --- | --- | --- | --- | --- | --- | --- | --- | --- |
| whole | whole | −441.6511 | −416.2091 | −0.685 | C–O 1.15, C–O 1.17 | O–Bi 2.73, C–F 2.80 | −0.66 | 0.24 | yes |
| whole | whole | −441.6382 | −416.2091 | −0.672 | C–O 1.15, C–O 1.17 | O–Bi 2.70, C–F 3.12 | −0.51 | 0.24 | yes |
| whole | whole | −441.6371 | −416.2091 | −0.671 | C–O 1.15, C–O 1.17 | O–Bi 2.71, C–F 2.81 | −0.51 | 0.17 | yes |
| whole | whole | −441.6332 | −416.2091 | −0.667 | C–O 1.15, C–O 1.17 | O–Bi 2.73, C–F 3.18 | 0.11 | 0.19 | yes |
| whole | whole | −441.6289 | −416.2091 | −0.663 | C–O 1.15, C–O 1.17 | O–Bi 2.72, C–F 3.30 | −0.34 | 0.24 | yes |
| whole | whole | −441.6251 | −416.2091 | −0.659 | C–O 1.15, C–O 1.17 | O–Bi 2.74, C–F 3.18 | 0.08 | 0.34 | yes |
| whole | whole | −441.6192 | −416.2091 | −0.653 | C–O 1.15, C–O 1.17 | O–Bi 2.72, C–F 3.15 | −0.10 | 0.13 | yes |
| whole | whole | −441.6065 | −416.2091 | −0.640 | C–O 1.15, C–O 1.17 | O–Bi 2.73, C–F 3.07 | −0.09 | 0.27 | yes |
| whole | whole | −441.5069 | −416.2091 | −0.541 | C–O 1.16, C–O 1.16 | O–F 2.69, C–F 3.27 | 0.16 | 0.38 | yes, though still falling |
| whole | whole | −441.4220 | −416.2091 | −0.456 | C–O 1.16, C–O 1.16 | C–F 2.91, O–F 2.97 | 0.32 | 0.16 | yes |
| whole | whole | −441.3332 | −416.2091 | −0.367 | C–O 1.16, C–O 1.16 | O–F 3.03, C–F 3.07 | 2.73 | 0.15 | yes |
| whole | whole | −441.2949 | −416.2091 | −0.329 | C–O 1.16, C–O 1.16 | O–F 3.03, C–F 3.17 | 2.36 | 0.17 | yes |
| whole | whole | −441.2542 | −416.2091 | −0.288 | C–O 1.16, C–O 1.16 | C–F 2.91, O–F 3.02 | 1.83 | 0.19 | yes |
| whole | whole | −441.2412 | −416.2091 | −0.275 | C–O 1.16, C–O 1.16 | O–F 2.94, C–F 3.33 | 3.19 | 0.36 | yes |

#### CO

| Started | Ended | Energy (eV) | E_slab (eV) | Adsorption energy (eV) | Its bonds (Å) | Closest contacts (Å) | Height (Å) | Face's largest move (Å) | Counts |
| --- | --- | --- | --- | --- | --- | --- | --- | --- | --- |
| whole | whole | −432.7457 | −416.2091 | −0.497 | O–C 1.12 | C–F 2.84, O–F 3.55 | −0.31 | 0.17 | yes |
| whole | whole | −432.7415 | −416.2091 | −0.493 | O–C 1.12 | C–F 2.81, O–F 3.49 | −0.36 | 0.17 | yes |
| whole | whole | −432.7412 | −416.2091 | −0.493 | O–C 1.12 | C–F 2.81, O–F 3.48 | −0.40 | 0.17 | yes |
| whole | whole | −432.6268 | −416.2091 | −0.378 | O–C 1.13 | O–F 2.82, C–F 3.29 | −0.26 | 0.07 | yes |
| whole | whole | −432.6252 | −416.2091 | −0.377 | O–C 1.13 | O–F 2.83, C–F 3.31 | −0.25 | 0.06 | yes |
| whole | whole | −432.6157 | −416.2091 | −0.367 | O–C 1.13 | O–F 2.92, C–F 3.35 | −0.30 | 0.14 | yes |
| whole | whole | −432.5781 | −416.2091 | −0.330 | O–C 1.13 | O–F 2.81, C–F 3.06 | −0.62 | 0.31 | yes |
| whole | whole | −432.4645 | −416.2091 | −0.216 | O–C 1.12 | C–F 3.08, O–F 3.18 | 2.16 | 0.08 | yes |
| whole | whole | −432.4504 | −416.2091 | −0.202 | O–C 1.12 | C–F 3.39, O–F 3.65 | 3.10 | 0.10 | yes |
| whole | whole | −432.4342 | −416.2091 | −0.186 | O–C 1.13 | C–F 3.07, O–F 3.10 | 2.13 | 0.10 | yes |
| whole | whole | −432.4304 | −416.2091 | −0.182 | O–C 1.12 | C–F 3.42, O–F 3.45 | 2.53 | 0.14 | yes |
| whole | whole | −432.4277 | −416.2091 | −0.179 | O–C 1.13 | C–F 2.90, O–F 2.99 | 1.87 | 0.13 | yes |
| whole | whole | −432.4225 | −416.2091 | −0.174 | O–C 1.12 | C–F 3.47, O–F 3.93 | 3.44 | 0.20 | yes |
| whole | whole | −432.4186 | −416.2091 | −0.170 | O–C 1.13 | C–F 3.11, O–F 3.21 | 1.81 | 0.21 | yes |

#### NH₃

| Started | Ended | Energy (eV) | E_slab (eV) | Adsorption energy (eV) | Its bonds (Å) | Closest contacts (Å) | Height (Å) | Face's largest move (Å) | Counts |
| --- | --- | --- | --- | --- | --- | --- | --- | --- | --- |
| whole | whole | −438.4637 | −416.2091 | −1.478 | N–H 1.01, N–H 1.01, N–H 1.01 | N–Bi 2.52, H–F 2.55 | −1.00 | 0.31 | yes |
| whole | whole | −438.4631 | −416.2091 | −1.477 | N–H 1.01, N–H 1.01, N–H 1.01 | H–F 2.40, N–Bi 2.52 | −0.82 | 0.25 | yes |
| whole | whole | −438.4629 | −416.2091 | −1.477 | N–H 1.01, N–H 1.01, N–H 1.01 | H–F 2.33, N–Bi 2.52 | −1.07 | 0.41 | yes |
| whole | whole | −438.4625 | −416.2091 | −1.477 | N–H 1.01, N–H 1.01, N–H 1.01 | H–F 2.51, N–Bi 2.52 | −0.95 | 0.21 | yes |
| whole | whole | −438.4611 | −416.2091 | −1.475 | N–H 1.01, N–H 1.01, N–H 1.01 | H–F 2.51, N–Bi 2.52 | −1.06 | 0.29 | yes |
| whole | whole | −438.4587 | −416.2091 | −1.473 | N–H 1.01, N–H 1.01, N–H 1.01 | H–F 2.37, N–Bi 2.51 | −1.01 | 0.20 | yes |
| whole | whole | −437.4531 | −416.2091 | −0.467 | N–H 1.01, N–H 1.01, N–H 1.01 | H–F 2.25, N–F 2.94 | −0.12 | 0.40 | yes |
| whole | whole | −437.4310 | −416.2091 | −0.445 | N–H 1.01, N–H 1.01, N–H 1.01 | H–F 2.13, N–F 3.02 | 1.59 | 0.30 | yes |
| whole | whole | −437.4216 | −416.2091 | −0.436 | N–H 1.01, N–H 1.01, N–H 1.01 | H–F 2.14, N–F 2.99 | 1.35 | 0.26 | yes |
| whole | whole | −437.4208 | −416.2091 | −0.435 | N–H 1.01, N–H 1.01, N–H 1.01 | H–F 2.22, N–F 2.98 | 1.98 | 0.22 | yes |
| whole | whole | −437.3901 | −416.2091 | −0.404 | N–H 1.01, N–H 1.01, N–H 1.01 | H–F 2.27, N–F 3.09 | 2.03 | 0.21 | yes |
| whole | whole | −437.3542 | −416.2091 | −0.368 | N–H 1.01, N–H 1.01, N–H 1.01 | H–F 2.47, N–F 3.48 | 2.61 | 0.19 | yes |
| whole | whole | −437.3394 | −416.2091 | −0.354 | N–H 1.01, N–H 1.01, N–H 1.01 | H–F 2.93, N–F 3.53 | 3.07 | 0.21 | yes |
| whole | whole | −437.3275 | −416.2091 | −0.342 | N–H 1.01, N–H 1.01, N–H 1.01 | H–F 2.93, N–F 3.71 | 2.98 | 0.17 | yes |

For the most strongly bound try, NH₃, E = −438.4637 − (−416.2091) − (−20.7768) = −1.478 eV. The whole search took 14 minutes on a machine with 60 CPU cores.

### The check in DFT

These lowest tries are run as they are in r²SCAN+rVV10, with a dipole correction, a 600 eV cutoff and a 2×2×1 mesh. Forces remain, since DFT relaxes nothing here and the held atoms never moved. For the clean slab VASP printed:

```
       N       E                     dE             d eps       ncg     rms          rms(c)
DAV:   1    -0.935935225136E+03   -0.93594E+03   -0.12372E+01  5610   0.398E+01    0.482E+00
DAV:   2    -0.935794426098E+03    0.14080E+00   -0.26703E+00  6660   0.172E+01    0.282E+00
DAV:   3    -0.935775565422E+03    0.18861E-01   -0.64019E-01  6660   0.800E+00    0.175E+00
DAV:   4    -0.935789227346E+03   -0.13662E-01   -0.14992E-01  6645   0.267E+00    0.117E+00
DAV:   5    -0.935794991240E+03   -0.57639E-02   -0.42698E-02  6075   0.280E+00    0.720E-01
DAV:   6    -0.935794659917E+03    0.33132E-03   -0.25140E-02  6150   0.130E+00    0.447E-01
DAV:   7    -0.935794682161E+03   -0.22244E-04   -0.82146E-03  6540   0.696E-01    0.382E-01
DAV:   8    -0.935794832378E+03   -0.15022E-03   -0.28524E-03  5430   0.326E-01    0.474E-01
DAV:   9    -0.935795154512E+03   -0.32213E-03   -0.72050E-04  3750   0.287E-01    0.244E-01
DAV:  10    -0.935795388239E+03   -0.23373E-03   -0.35892E-04  3885   0.175E-01    0.140E-01
DAV:  11    -0.935795437300E+03   -0.49061E-04   -0.81335E-05  2535   0.136E-01
   1 F= -.93579544E+03 E0= -.93579544E+03  d E =-.133885-128

  FREE ENERGIE OF THE ION-ELECTRON SYSTEM (eV)
  ---------------------------------------------------
  free  energy   TOTEN  =      -935.79543730 eV

  energy  without entropy=     -935.79543730  energy(sigma->0) =     -935.79543730

 dipolmoment           0.000000      0.000000      0.131074 electrons x Angstroem
```

With NH₃:

```
       N       E                     dE             d eps       ncg     rms          rms(c)
DAV:   1    -0.957454934830E+03   -0.95745E+03   -0.12067E+01  5865   0.374E+01    0.466E+00
DAV:   2    -0.957358573641E+03    0.96361E-01   -0.24593E+00  6930   0.155E+01    0.273E+00
DAV:   3    -0.957340861203E+03    0.17712E-01   -0.59456E-01  6900   0.753E+00    0.165E+00
DAV:   4    -0.957354774945E+03   -0.13914E-01   -0.15000E-01  6945   0.247E+00    0.119E+00
DAV:   5    -0.957360832447E+03   -0.60575E-02   -0.41851E-02  6810   0.221E+00    0.745E-01
DAV:   6    -0.957359289577E+03    0.15429E-02   -0.16652E-02  6600   0.145E+00    0.221E-01
DAV:   7    -0.957359376522E+03   -0.86946E-04   -0.73022E-03  6780   0.660E-01    0.194E-01
DAV:   8    -0.957359509738E+03   -0.13322E-03   -0.22623E-03  5985   0.360E-01    0.278E-01
DAV:   9    -0.957359765634E+03   -0.25590E-03   -0.74939E-04  4110   0.333E-01    0.140E-01
DAV:  10    -0.957359948542E+03   -0.18291E-03   -0.32983E-04  3405   0.159E-01    0.107E-01
DAV:  11    -0.957359991460E+03   -0.42918E-04   -0.32504E-04  3450   0.115E-01
   1 F= -.95735999E+03 E0= -.95735999E+03  d E =-.610746-118

  FREE ENERGIE OF THE ION-ELECTRON SYSTEM (eV)
  ---------------------------------------------------
  free  energy   TOTEN  =      -957.35999146 eV

  energy  without entropy=     -957.35999146  energy(sigma->0) =     -957.35999146

 dipolmoment           0.000000      0.000000     -0.312440 electrons x Angstroem

 POSITION                                       TOTAL-FORCE (eV/Angst)
 -----------------------------------------------------------------------------------
      2.43012      3.03853     25.08798        -0.019736      0.059067      0.098642
      1.84679      1.55046     24.68578        -0.080669     -0.087330      0.061918
      3.47161      1.80895     24.75309         0.062815     -0.059525      0.071699
      2.58107      2.22363     24.50622         0.050456      0.096767     -0.283420
      3.41750      2.93628      7.64468         0.012721     -0.083644      0.141085
      5.32464      1.09490      8.49374        -0.033591      0.054085      0.057094
      2.65811      0.86012      9.28976        -0.006636      0.024649      0.023513
      0.12996      5.35410      9.13391         0.003802     -0.023967      0.069293
      5.22533      3.65379      9.46672         0.011859     -0.013416      0.066061
      2.89666      3.35573     10.29623        -0.006747      0.024557      0.007555
      0.26388      7.57262     10.62102        -0.015990     -0.001339      0.001135
      4.06909      7.72644     10.67008         0.004150     -0.011941      0.055587
     -1.68620      6.00376     10.80519         0.018108     -0.011853      0.006260
      1.96019      5.75096     10.89142        -0.011701     -0.009615      0.019837
      4.60721      1.61188     11.03352        -0.001611      0.027336     -0.009396
      0.01682      4.09021     11.47106         0.003681      0.001103     -0.017827
     -0.50598      1.59467     11.74049        -0.012543      0.011689     -0.002315
      1.81604      0.35592     12.04628         0.003539      0.004465      0.009539
      5.53757      3.92003     12.21150        -0.021010      0.026568     -0.001686
      2.39978      7.92467     12.52517        -0.010650     -0.023081     -0.001924
      0.08390      6.22538     12.60549         0.002498     -0.000722     -0.025576
      4.58155      6.74165     12.86347        -0.005105     -0.033107     -0.019818
      3.07355      4.42988     12.86831         0.023535      0.017253     -0.036313
      5.63019      1.54474     13.72788         0.093812      0.076544      0.007129
      3.13761      2.03132     13.83577         0.016424      0.182268     -0.041931
      0.10401      0.72550     13.93370        -0.040202     -0.008267     -0.186658
     -1.57699      7.82624     14.44507         0.014192     -0.027209      0.030452
      1.19511      3.58509     14.47893        -0.029200      0.003179     -0.028981
      4.99709      3.90253     14.75173        -0.081852      0.018479     -0.035900
      0.85652      7.42107     14.89567        -0.012562     -0.057792     -0.041454
     -0.83754      5.32337     14.93422         0.004668     -0.043093     -0.036149
      2.86278      5.51585     15.24544         0.024304     -0.048654     -0.027092
     -0.95147      2.58594     15.99215        -0.002001      0.030009     -0.097561
      3.03112      2.89910     16.33322         0.008651      0.018366     -0.045624
     -2.30029      6.52116     16.80204        -0.001864     -0.016244      0.008641
      3.55421      0.08863     16.80737        -0.005317     -0.016614     -0.007482
      0.82888      0.80069     17.03948        -0.012244      0.024148     -0.026013
      0.30237      5.94956     17.21367         0.008797     -0.011463      0.018105
      6.25045      0.63306     17.65321         0.000018      0.016132     -0.025378
      3.67904      5.08804     17.77398         0.006066     -0.002716     -0.041702
      0.75073      3.34016     17.96894        -0.025375      0.020789     -0.025961
      6.44210      3.18744     18.52959        -0.005436      0.008578     -0.033531
      3.86533      7.34485     19.20188        -0.033274     -0.030396      0.248774
     -0.51090      7.47378     19.25615         0.029321     -0.067976      0.084707
      1.92704      5.80122     19.47810        -0.037984      0.056377      0.010307
     -2.54793      5.50305     19.48921         0.120730     -0.034829      0.081350
     -0.06782      1.41579     19.56575        -0.067277     -0.073879      0.081388
      3.63403      3.85924     20.09339         0.210249      0.293773     -0.288440
      3.05573      1.34344     20.28975         0.124602     -0.457065      0.227814
      5.35728      0.11324     20.60875         0.137134     -0.027989      0.169051
      1.05662      3.67709     20.73056        -0.292525      0.165083      0.026447
     -2.16314      7.68741     21.11435        -0.176800     -0.002691      0.105209
      3.73929      6.00026     21.20865        -0.031850      0.211571      0.370111
      0.00943      6.47406     21.41103         0.029904      0.072242      0.127157
     -1.41640      3.99184     21.41271        -0.076530      0.054016      0.097790
      1.07057      1.33585     22.26716        -0.087381     -0.090748     -0.065196
      6.72482      1.74446     22.73249         0.021201     -0.050082     -0.043049
      3.66857      0.45408     22.51685        -0.001431      0.024487      0.032638
      1.97262      7.51869     23.09021         0.061335      0.005322     -0.059220
      4.80538      3.38425     23.16773         0.022554      0.024447     -0.020355
      0.49353      3.69691     23.35050        -0.032223     -0.011362     -0.052421
      4.41760      7.28212     23.50708        -0.068390      0.018057     -0.086017
      2.79860      5.05135     23.50969        -0.001832      0.020670     -0.047168
     -1.58568      5.39194     23.70312         0.008718     -0.106876     -0.062779
      6.66711      3.01081     25.07670         0.018137      0.054173     -0.180230
      1.28691      6.14500     25.39198         0.107415      0.051232     -0.120955
      2.96523      8.28509     25.48528        -0.004109     -0.098956     -0.105670
      4.01534      5.76045     25.75332        -0.079765      0.069345     -0.131092
      0.15443      5.75754     10.79751        -0.008608     -0.047805     -0.038563
     -3.95940      8.45069     12.31795         0.045695      0.014713      0.030778
      3.76816      5.53012     19.42165        -0.045653     -0.152505     -0.224197
     -0.41095      8.19706     20.90710        -0.114247      0.372059     -0.464426
      3.99219      2.15466      9.23614         0.053944      0.019999     -0.164532
      3.09313      3.75854     14.69315        -0.026336     -0.164737      0.349144
     -0.71486      6.95223     15.93076        -0.005315      0.128434     -0.080333
     -0.50333      1.89538     17.72104         0.064761     -0.092327      0.240751
     -1.41150      3.58146     23.29591        -0.094930      0.040564      0.234067
      2.88444      6.65527     24.55928        -0.040163     -0.004574      0.403605
      4.27438      5.29448     11.05418        -0.017539      0.048255     -0.063812
      4.21583      0.04689     12.76820        -0.026481      0.023875      0.012958
     -1.00789      3.07825     13.48652         0.039269     -0.115294      0.090132
     -0.21568      5.10708     19.54059         0.210832     -0.279109     -0.157436
      3.72183      8.29786     21.41535         0.074378      0.044230     -0.451494
      2.59212      2.85563     22.07071         0.058409     -0.058162      0.229355
 -----------------------------------------------------------------------------------
    total drift:                                0.004164      0.021756     -0.036338
```

For NH₃ alone:

```
  FREE ENERGIE OF THE ION-ELECTRON SYSTEM (eV)
  ---------------------------------------------------
  free  energy   TOTEN  =       -20.19720939 eV

  energy  without entropy=      -20.19720939  energy(sigma->0) =      -20.19720939
```

So E = −957.3600 − (−935.7954) − (−20.1972) = −1.367 eV, against PET-MAD's −1.478. The largest force on the molecule's atoms is 0.30 eV/Å.

With H₂O:

```
       N       E                     dE             d eps       ncg     rms          rms(c)
DAV:   1    -0.951958869618E+03   -0.95196E+03   -0.12072E+01  5715   0.378E+01    0.474E+00
DAV:   2    -0.951824042978E+03    0.13483E+00   -0.25445E+00  6900   0.160E+01    0.279E+00
DAV:   3    -0.951806238450E+03    0.17805E-01   -0.61232E-01  6870   0.745E+00    0.179E+00
DAV:   4    -0.951820315865E+03   -0.14077E-01   -0.15092E-01  6840   0.250E+00    0.120E+00
DAV:   5    -0.951827073840E+03   -0.67580E-02   -0.50525E-02  6570   0.278E+00    0.677E-01
DAV:   6    -0.951825277700E+03    0.17961E-02   -0.19506E-02  6540   0.155E+00    0.258E-01
DAV:   7    -0.951825956295E+03   -0.67859E-03   -0.88095E-03  6960   0.504E-01    0.241E-01
DAV:   8    -0.951826002373E+03   -0.46078E-04   -0.18719E-03  4665   0.277E-01    0.328E-01
DAV:   9    -0.951826267784E+03   -0.26541E-03   -0.49975E-04  3660   0.324E-01    0.159E-01
DAV:  10    -0.951826400774E+03   -0.13299E-03   -0.19424E-04  3210   0.203E-01    0.913E-02
DAV:  11    -0.951826466659E+03   -0.65884E-04   -0.23696E-04  3105   0.105E-01
   1 F= -.95182647E+03 E0= -.95182647E+03  d E =-.793447E-28

  FREE ENERGIE OF THE ION-ELECTRON SYSTEM (eV)
  ---------------------------------------------------
  free  energy   TOTEN  =      -951.82646666 eV

  energy  without entropy=     -951.82646666  energy(sigma->0) =     -951.82646666

 dipolmoment           0.000000      0.000000     -0.168846 electrons x Angstroem

 POSITION                                       TOTAL-FORCE (eV/Angst)
 -----------------------------------------------------------------------------------
      3.42803      1.70060     24.70197         0.020126     -0.062101      0.054974
      3.21142      3.20554     24.97284         0.019695      0.017758      0.047951
      2.81910      2.43065     24.54136        -0.117389      0.007198     -0.143821
      3.41750      2.93628      7.64468         0.013039     -0.084118      0.148815
      5.32464      1.09490      8.49374        -0.036302      0.055861      0.064773
      2.65811      0.86012      9.28976        -0.003616      0.026581      0.030812
      0.12996      5.35410      9.13391         0.003987     -0.025224      0.069486
      5.22533      3.65379      9.46672         0.010326     -0.014571      0.071469
      2.89666      3.35573     10.29623        -0.005077      0.023389      0.009642
      0.26388      7.57262     10.62102        -0.016217     -0.000558      0.005030
      4.06909      7.72644     10.67008         0.004018     -0.013949      0.059597
     -1.68620      6.00376     10.80519         0.016109     -0.011521      0.009759
      1.96019      5.75096     10.89142        -0.009466     -0.009138      0.022900
      4.60721      1.61188     11.03352        -0.001916      0.027529     -0.007964
      0.01682      4.09021     11.47106         0.003403     -0.001182     -0.014635
     -0.50598      1.59467     11.74049        -0.012574      0.013285     -0.000529
      1.81604      0.35592     12.04628         0.003916      0.004605      0.012044
      5.53757      3.92003     12.21150        -0.021295      0.027032     -0.000227
      2.39978      7.92467     12.52517        -0.011882     -0.023095     -0.002049
      0.08390      6.22538     12.60549         0.002491      0.000355     -0.024604
      4.58155      6.74165     12.86347        -0.004048     -0.034878     -0.021308
      3.07355      4.42988     12.86831         0.023356      0.016547     -0.034321
      5.63019      1.54474     13.72788         0.094326      0.076357      0.005680
      3.13761      2.03132     13.83577         0.015458      0.185206     -0.041676
      0.10401      0.72550     13.93370        -0.039976     -0.006878     -0.187555
     -1.57699      7.82624     14.44507         0.015745     -0.028612      0.030281
      1.19511      3.58509     14.47893        -0.026170      0.002990     -0.029097
      4.99709      3.90253     14.75173        -0.085402      0.018514     -0.035147
      0.85652      7.42107     14.89567        -0.015740     -0.058533     -0.042378
     -0.83754      5.32337     14.93422         0.004772     -0.040013     -0.036759
      2.86278      5.51585     15.24544         0.025149     -0.052766     -0.029127
     -0.95147      2.58594     15.99215         0.001088      0.028187     -0.094010
      3.03112      2.89910     16.33322         0.008232      0.019266     -0.047354
     -2.30029      6.52116     16.80204         0.002043     -0.015740      0.004561
      3.55421      0.08863     16.80737        -0.006517     -0.019220     -0.010479
      0.82888      0.80069     17.03948        -0.015135      0.029410     -0.019907
      0.30237      5.94956     17.21367         0.004968     -0.009654      0.013384
      6.25045      0.63306     17.65321         0.008098      0.021438     -0.023965
      3.67904      5.08804     17.77398         0.004888     -0.014359     -0.038010
      0.75073      3.34016     17.96894        -0.020710      0.010064     -0.020040
      6.44210      3.18744     18.52959         0.005616     -0.004203     -0.042766
      3.86533      7.34485     19.20188        -0.033122      0.002620      0.233479
     -0.51090      7.47378     19.25615         0.024746     -0.076080      0.071099
      1.92704      5.80122     19.47810        -0.049159      0.038295      0.006811
     -2.54793      5.50305     19.48921         0.132714     -0.042059      0.060738
     -0.06782      1.41579     19.56575        -0.050002     -0.094771      0.138508
      3.63403      3.85924     20.09339         0.074462      0.126023     -0.090629
      3.05573      1.34344     20.28975         0.083288     -0.418292      0.166220
      5.35728      0.11324     20.60875         0.102134     -0.049840      0.145518
      1.05662      3.67709     20.73056        -0.267261      0.099225      0.049370
     -2.16314      7.68741     21.11435        -0.179604     -0.017411      0.074836
      3.73929      6.00026     21.20865         0.047140      0.244654      0.095409
      0.00943      6.47406     21.41103         0.043804      0.079270      0.112235
     -1.41640      3.99184     21.41271         0.124591      0.180736     -0.135371
      1.05498      1.28516     22.31988        -0.059208     -0.038398     -0.047529
      6.61066      1.73616     22.65568         0.028925     -0.029075     -0.030322
      3.65924      0.45346     22.51759         0.005128      0.046645      0.043128
      1.94144      7.60536     23.14396         0.051172      0.006628     -0.040649
      4.74812      3.54624     23.01420         0.052599      0.034801     -0.041842
      0.42681      3.53614     23.40628        -0.065471     -0.008080     -0.053235
      4.32977      7.07831     23.52663        -0.070318      0.013343     -0.097132
      2.50013      5.04475     23.18709        -0.013392     -0.014163     -0.046609
     -1.52110      5.35852     23.74405         0.001291     -0.119196     -0.074396
      6.39032      2.91948     25.02643         0.043501      0.075574     -0.185178
      1.08675      6.00471     25.21017         0.128763      0.051484     -0.119519
      2.98739      7.85614     25.69677        -0.005934     -0.083783     -0.176908
      3.72262      5.18983     25.47028        -0.042548      0.063028     -0.132288
      0.15443      5.75754     10.79751        -0.009176     -0.046938     -0.034782
     -3.95940      8.45069     12.31795         0.045985      0.014331      0.031181
      3.76816      5.53012     19.42165        -0.025962     -0.062478     -0.104301
     -0.41095      8.19706     20.90710        -0.073956      0.309498     -0.358330
      3.99219      2.15466      9.23614         0.054741      0.019856     -0.163583
      3.09313      3.75854     14.69315        -0.025833     -0.162339      0.349734
     -0.71486      6.95223     15.93076        -0.005039      0.125417     -0.074055
     -0.50333      1.89538     17.72104         0.032768     -0.089588      0.212482
     -1.46881      3.55336     23.28585        -0.081098      0.062846      0.264103
      2.74361      6.46228     24.47654        -0.055244      0.012591      0.382464
      4.27438      5.29448     11.05418        -0.016768      0.046968     -0.055528
      4.21583      0.04689     12.76820        -0.024108      0.020984      0.010846
     -1.00789      3.07825     13.48652         0.036952     -0.117600      0.086148
     -0.21568      5.10708     19.54059         0.091479     -0.191440     -0.103223
      3.72183      8.29786     21.41535         0.000497     -0.056958     -0.211977
      2.55813      2.84344     22.05707         0.085107     -0.037584      0.129646
 -----------------------------------------------------------------------------------
    total drift:                                0.008532      0.037145     -0.050021
```

For H₂O alone:

```
  FREE ENERGIE OF THE ION-ELECTRON SYSTEM (eV)
  ---------------------------------------------------
  free  energy   TOTEN  =       -15.06444121 eV

  energy  without entropy=      -15.06444121  energy(sigma->0) =      -15.06444121
```

So E = −951.8265 − (−935.7954) − (−15.0644) = −0.967 eV, against PET-MAD's −1.009. The largest force on the molecule's atoms is 0.19 eV/Å.

With CO₂:

```
       N       E                     dE             d eps       ncg     rms          rms(c)
DAV:   1    -0.961598601067E+03   -0.96160E+03   -0.12236E+01  5625   0.385E+01    0.433E+00
DAV:   2    -0.961497238554E+03    0.10136E+00   -0.26449E+00  6900   0.161E+01    0.271E+00
DAV:   3    -0.961482559019E+03    0.14680E-01   -0.58479E-01  6900   0.700E+00    0.205E+00
DAV:   4    -0.961494536847E+03   -0.11978E-01   -0.13374E-01  6930   0.243E+00    0.131E+00
DAV:   5    -0.961500276069E+03   -0.57392E-02   -0.48742E-02  6225   0.291E+00    0.619E-01
DAV:   6    -0.961499059449E+03    0.12166E-02   -0.21028E-02  6330   0.167E+00    0.245E-01
DAV:   7    -0.961500197072E+03   -0.11376E-02   -0.13026E-02  6960   0.491E-01    0.286E-01
DAV:   8    -0.961500393253E+03   -0.19618E-03   -0.26598E-03  4725   0.264E-01    0.315E-01
DAV:   9    -0.961500513259E+03   -0.12001E-03   -0.55234E-04  3780   0.188E-01    0.328E-01
DAV:  10    -0.961501112967E+03   -0.59971E-03   -0.80282E-04  3615   0.658E-01    0.345E-01
DAV:  11    -0.961501450672E+03   -0.33770E-03   -0.23630E-04  3135   0.239E-01    0.331E-01
DAV:  12    -0.961501125979E+03    0.32469E-03   -0.56509E-04  3060   0.487E-01    0.261E-01
DAV:  13    -0.961501160814E+03   -0.34836E-04   -0.92634E-05  2625   0.781E-02
   1 F= -.96150116E+03 E0= -.96150116E+03  d E =-.195055-124

  FREE ENERGIE OF THE ION-ELECTRON SYSTEM (eV)
  ---------------------------------------------------
  free  energy   TOTEN  =      -961.50116081 eV

  energy  without entropy=     -961.50116081  energy(sigma->0) =     -961.50116081

 dipolmoment           0.000000      0.000000     -0.029590 electrons x Angstroem

 POSITION                                       TOTAL-FORCE (eV/Angst)
 -----------------------------------------------------------------------------------
      2.56840      0.95096     25.03571        -0.031291     -0.139065      0.007876
      2.62356      2.04253     24.62299         0.022005      0.335684     -0.131691
     -1.53314      8.36683     25.45382        -0.008352     -0.188126      0.079636
      3.41750      2.93628      7.64468         0.012436     -0.084032      0.150357
      5.32464      1.09490      8.49374        -0.036753      0.056073      0.066598
      2.65811      0.86012      9.28976        -0.003421      0.027744      0.032559
      0.12996      5.35410      9.13391         0.003426     -0.027450      0.060352
      5.22533      3.65379      9.46672         0.008236     -0.017905      0.071513
      2.89666      3.35573     10.29623        -0.004334      0.021288      0.009169
      0.26388      7.57262     10.62102        -0.015262      0.004038      0.004226
      4.06909      7.72644     10.67008         0.003313     -0.013049      0.054049
     -1.68620      6.00376     10.80519         0.013157     -0.012416      0.009701
      1.96019      5.75096     10.89142        -0.008128     -0.010556      0.023887
      4.60721      1.61188     11.03352        -0.002770      0.027589     -0.010389
      0.01682      4.09021     11.47106         0.003993     -0.007100     -0.014567
     -0.50598      1.59467     11.74049        -0.012808      0.014843     -0.001086
      1.81604      0.35592     12.04628         0.005914      0.005956      0.010813
      5.53757      3.92003     12.21150        -0.020905      0.028374      0.000395
      2.39978      7.92467     12.52517        -0.015080     -0.023516      0.000478
      0.08390      6.22538     12.60549         0.002402      0.003316     -0.015028
      4.58155      6.74165     12.86347        -0.003766     -0.036805     -0.018690
      3.07355      4.42988     12.86831         0.022502      0.016704     -0.031066
      5.63019      1.54474     13.72788         0.094668      0.077700      0.005161
      3.13761      2.03132     13.83577         0.014628      0.189131     -0.036414
      0.10401      0.72550     13.93370        -0.039957     -0.006010     -0.183106
     -1.57699      7.82624     14.44507         0.015923     -0.029955      0.033906
      1.19511      3.58509     14.47893        -0.021845      0.004244     -0.027269
      4.99709      3.90253     14.75173        -0.089821      0.018989     -0.033345
      0.85652      7.42107     14.89567        -0.018328     -0.060666     -0.039714
     -0.83754      5.32337     14.93422         0.004920     -0.036553     -0.033087
      2.86278      5.51585     15.24544         0.025377     -0.054613     -0.027490
     -0.95147      2.58594     15.99215         0.000720      0.033382     -0.096635
      3.03112      2.89910     16.33322         0.008126      0.020371     -0.044500
     -2.30029      6.52116     16.80204         0.005065     -0.017837      0.004104
      3.55421      0.08863     16.80737        -0.006882     -0.021263     -0.011188
      0.82888      0.80069     17.03948        -0.010757      0.032294     -0.031565
      0.30237      5.94956     17.21367         0.004995     -0.013819      0.021689
      6.25045      0.63306     17.65321         0.002344      0.025372     -0.033383
      3.67904      5.08804     17.77398         0.000698     -0.053497     -0.010406
      0.75073      3.34016     17.96894        -0.002658      0.032182     -0.014828
      6.44210      3.18744     18.52959        -0.006273      0.015190     -0.045527
      3.86533      7.34485     19.20188        -0.036309     -0.117021      0.150311
     -0.51090      7.47378     19.25615         0.019934     -0.099424      0.030597
      1.92704      5.80122     19.47810        -0.030257     -0.008471      0.014606
     -2.54793      5.50305     19.48921         0.112730     -0.076091      0.058073
     -0.06782      1.41579     19.56575        -0.048237      0.014238     -0.038167
      3.63403      3.85924     20.09339         0.016499     -0.073136      0.004064
      3.05573      1.34344     20.28975         0.038221     -0.104723      0.266480
      5.35728      0.11324     20.60875         0.063563     -0.020896      0.077809
      1.05662      3.67709     20.73056        -0.008129      0.000808      0.038803
     -2.16314      7.68741     21.11435        -0.069199     -0.014448      0.024338
      3.73929      6.00026     21.20865        -0.040275      0.066131      0.153523
      0.00943      6.47406     21.41103         0.029790     -0.020003      0.028034
     -1.41640      3.99184     21.41271         0.021143      0.073817      0.044609
      1.10256      1.32586     22.27059        -0.030017     -0.025817     -0.043607
      6.71626      1.72286     22.67254         0.022481     -0.006771     -0.023497
      3.67214      0.44076     22.51445        -0.012046      0.088212      0.056574
      1.98239      7.51418     23.04057         0.073923     -0.016356     -0.043659
      4.79316      3.37875     23.11071         0.012739      0.000046     -0.039791
      0.49142      3.62724     23.32957        -0.036139      0.011143     -0.051898
      4.40347      7.24804     23.46190        -0.060104     -0.005281     -0.075722
      2.74718      5.03558     23.44628         0.009428     -0.018548     -0.065764
     -1.56136      5.35339     23.71712        -0.001697     -0.113860     -0.079093
      6.63627      2.93827     25.05932         0.021222      0.061350     -0.218939
      1.23726      6.17093     25.32392         0.116010      0.035406     -0.116445
      2.97431      8.26351     25.43932        -0.013085     -0.139666     -0.123855
      3.99054      5.71500     25.70240        -0.069582      0.078660     -0.168425
      0.15443      5.75754     10.79751        -0.008527     -0.043466     -0.034834
     -3.95940      8.45069     12.31795         0.045889      0.015609      0.033504
      3.76816      5.53012     19.42165         0.033205      0.324546     -0.181939
     -0.41095      8.19706     20.90710        -0.052925      0.185705     -0.246992
      3.99219      2.15466      9.23614         0.054279      0.021130     -0.159026
      3.09313      3.75854     14.69315        -0.028347     -0.165312      0.334576
     -0.71486      6.95223     15.93076        -0.008368      0.136156     -0.077141
     -0.50333      1.89538     17.72104         0.040307     -0.158568      0.306347
     -1.42255      3.54430     23.29955        -0.079699      0.040643      0.222730
      2.86364      6.62727     24.53017        -0.032473      0.075165      0.347139
      4.27438      5.29448     11.05418        -0.012877      0.043004     -0.039567
      4.21583      0.04689     12.76820        -0.016791      0.021180      0.008347
     -1.00789      3.07825     13.48652         0.033840     -0.120689      0.081818
     -0.21568      5.10708     19.54059        -0.053167     -0.034766     -0.090241
      3.72183      8.29786     21.41535         0.008072      0.004719     -0.107439
      2.56890      2.88723     22.03216         0.059517     -0.050581     -0.011737
 -----------------------------------------------------------------------------------
    total drift:                                0.041671      0.019675     -0.064338
```

For CO₂ alone:

```
  FREE ENERGIE OF THE ION-ELECTRON SYSTEM (eV)
  ---------------------------------------------------
  free  energy   TOTEN  =       -25.19075556 eV

  energy  without entropy=      -25.19075556  energy(sigma->0) =      -25.19075556
```

So E = −961.5012 − (−935.7954) − (−25.1908) = −0.515 eV, against PET-MAD's −0.685. The largest force on the molecule's atoms is 0.36 eV/Å.

With H₂O, split:

```
       N       E                     dE             d eps       ncg     rms          rms(c)
DAV:   1    -0.951522561156E+03   -0.95152E+03   -0.12022E+01  5595   0.379E+01    0.470E+00
DAV:   2    -0.951398871810E+03    0.12369E+00   -0.25431E+00  6900   0.159E+01    0.281E+00
DAV:   3    -0.951382677091E+03    0.16195E-01   -0.61753E-01  6930   0.749E+00    0.177E+00
DAV:   4    -0.951395879237E+03   -0.13202E-01   -0.13984E-01  6885   0.248E+00    0.121E+00
DAV:   5    -0.951402256699E+03   -0.63775E-02   -0.43978E-02  6360   0.273E+00    0.639E-01
DAV:   6    -0.951400701303E+03    0.15554E-02   -0.21089E-02  6540   0.157E+00    0.275E-01
DAV:   7    -0.951401305049E+03   -0.60375E-03   -0.10480E-02  6870   0.544E-01    0.289E-01
DAV:   8    -0.951401403498E+03   -0.98449E-04   -0.24368E-03  4800   0.271E-01    0.361E-01
DAV:   9    -0.951401658990E+03   -0.25549E-03   -0.64016E-04  4005   0.207E-01    0.248E-01
DAV:  10    -0.951401989767E+03   -0.33078E-03   -0.22176E-04  3465   0.167E-01    0.117E-01
DAV:  11    -0.951402020156E+03   -0.30389E-04   -0.92133E-05  2610   0.161E-01
   1 F= -.95140202E+03 E0= -.95140202E+03  d E =-.809662E-12

  FREE ENERGIE OF THE ION-ELECTRON SYSTEM (eV)
  ---------------------------------------------------
  free  energy   TOTEN  =      -951.40202016 eV

  energy  without entropy=     -951.40202016  energy(sigma->0) =     -951.40202016

 dipolmoment           0.000000      0.000000     -0.176942 electrons x Angstroem

 POSITION                                       TOTAL-FORCE (eV/Angst)
 -----------------------------------------------------------------------------------
      5.58702      3.88176     25.49866        -0.009336      0.040861      0.125645
      4.16981      2.61005     24.72309        -0.064594     -0.028255      0.043389
      5.72426      3.06684     24.99070         0.105996     -0.023907     -0.127668
      3.41750      2.93628      7.64468         0.013907     -0.085141      0.148878
      5.32464      1.09490      8.49374        -0.037075      0.056204      0.063858
      2.65811      0.86012      9.28976        -0.004683      0.026649      0.028287
      0.12996      5.35410      9.13391         0.003765     -0.025287      0.065483
      5.22533      3.65379      9.46672         0.010376     -0.014536      0.069981
      2.89666      3.35573     10.29623        -0.006080      0.024050      0.008719
      0.26388      7.57262     10.62102        -0.016057      0.001269      0.002695
      4.06909      7.72644     10.67008         0.003358     -0.014465      0.054578
     -1.68620      6.00376     10.80519         0.014247     -0.011709      0.007759
      1.96019      5.75096     10.89142        -0.008237     -0.008957      0.021582
      4.60721      1.61188     11.03352        -0.002140      0.026983     -0.009097
      0.01682      4.09021     11.47106         0.002583     -0.003921     -0.015502
     -0.50598      1.59467     11.74049        -0.013635      0.015245     -0.003023
      1.81604      0.35592     12.04628         0.006964      0.005967      0.011415
      5.53757      3.92003     12.21150        -0.021264      0.027634     -0.000298
      2.39978      7.92467     12.52517        -0.014710     -0.023687     -0.003779
      0.08390      6.22538     12.60549         0.002954      0.001720     -0.022786
      4.58155      6.74165     12.86347        -0.005263     -0.036213     -0.019127
      3.07355      4.42988     12.86831         0.023607      0.017450     -0.034805
      5.63019      1.54474     13.72788         0.093647      0.076837      0.005922
      3.13761      2.03132     13.83577         0.015649      0.184675     -0.041280
      0.10401      0.72550     13.93370        -0.040628     -0.005657     -0.183453
     -1.57699      7.82624     14.44507         0.015718     -0.027669      0.031589
      1.19511      3.58509     14.47893        -0.026537      0.002858     -0.028146
      4.99709      3.90253     14.75173        -0.085403      0.018592     -0.032912
      0.85652      7.42107     14.89567        -0.016119     -0.057490     -0.041505
     -0.83754      5.32337     14.93422         0.004062     -0.041071     -0.035491
      2.86278      5.51585     15.24544         0.025224     -0.053206     -0.027420
     -0.95147      2.58594     15.99215         0.000771      0.029625     -0.094925
      3.03112      2.89910     16.33322         0.008639      0.018877     -0.044482
     -2.30029      6.52116     16.80204         0.002903     -0.015193      0.004286
      3.55421      0.08863     16.80737        -0.006867     -0.018036     -0.009564
      0.82888      0.80069     17.03948        -0.012805      0.029716     -0.022613
      0.30237      5.94956     17.21367         0.003851     -0.008117      0.012877
      6.25045      0.63306     17.65321         0.007179      0.023446     -0.028199
      3.67904      5.08804     17.77398         0.004770     -0.027276     -0.029429
      0.75073      3.34016     17.96894        -0.011252      0.015249     -0.018933
      6.44210      3.18744     18.52959         0.003320     -0.002027     -0.046996
      3.86533      7.34485     19.20188        -0.021880     -0.019658      0.206011
     -0.51090      7.47378     19.25615         0.013173     -0.059203      0.059396
      1.92704      5.80122     19.47810        -0.050671      0.019841     -0.000949
     -2.54793      5.50305     19.48921         0.125496     -0.051450      0.051299
     -0.06782      1.41579     19.56575        -0.035968     -0.051353      0.069012
      3.63403      3.85924     20.09339        -0.070676     -0.034075     -0.035920
      3.05573      1.34344     20.28975        -0.020530     -0.151126      0.128912
      5.35728      0.11324     20.60875         0.059084     -0.037406      0.108407
      1.05662      3.67709     20.73056        -0.171646      0.057905      0.167151
     -2.16314      7.68741     21.11435        -0.271389      0.048515      0.053648
      3.73929      6.00026     21.20865        -0.044731      0.234793      0.062186
      0.00943      6.47406     21.41103         0.025327      0.048173      0.057978
     -1.41640      3.99184     21.41271         0.536174      0.139693     -0.257414
      1.00530      1.31054     22.33090        -0.070940     -0.024615     -0.054741
      6.47175      1.74975     22.74619         0.035575     -0.033098     -0.055373
      3.64543      0.46120     22.50508        -0.000076      0.064497      0.009523
      1.91525      7.56700     23.13455         0.063540      0.008364     -0.022583
      4.66107      3.72948     22.68531        -0.043439     -0.012919     -0.082085
      0.25028      3.47064     23.58866        -0.025677     -0.014594     -0.068988
      4.32827      7.11775     23.44755        -0.065781      0.031413     -0.080974
      2.46176      5.02784     23.28167        -0.009197     -0.022396     -0.057315
     -1.57533      5.40672     23.72746         0.006471     -0.064716     -0.089596
      3.24521      2.40725     24.52010         0.045159      0.011104     -0.098701
      1.21023      6.02549     25.37568         0.110975      0.049942     -0.140401
      3.04194      7.98163     25.59787        -0.014855     -0.067509     -0.105966
      3.93482      5.37801     25.47171        -0.069290      0.063726     -0.125784
      0.15443      5.75754     10.79751        -0.009167     -0.046229     -0.034504
     -3.95940      8.45069     12.31795         0.045401      0.014975      0.031723
      3.76816      5.53012     19.42165        -0.009973      0.053104     -0.064366
     -0.41095      8.19706     20.90710         0.036066      0.129198     -0.240380
      3.99219      2.15466      9.23614         0.054364      0.019998     -0.164862
      3.09313      3.75854     14.69315        -0.025788     -0.162345      0.344624
     -0.71486      6.95223     15.93076        -0.005153      0.123673     -0.074174
     -0.50333      1.89538     17.72104         0.024650     -0.107384      0.238279
     -1.61690      3.58758     23.28254        -0.133406      0.118911      0.186156
      2.78278      6.50101     24.48768        -0.021402     -0.036557      0.348698
      4.27438      5.29448     11.05418        -0.016385      0.047471     -0.054134
      4.21583      0.04689     12.76820        -0.024568      0.022595      0.010367
     -1.00789      3.07825     13.48652         0.038278     -0.115909      0.086063
     -0.21568      5.10708     19.54059         0.020147     -0.131524     -0.059230
      3.72183      8.29786     21.41535        -0.099193     -0.149524     -0.119733
      2.55746      2.83307     22.04035         0.121095     -0.026390      0.083235
 -----------------------------------------------------------------------------------
    total drift:                                0.030609      0.023517     -0.046924
```

So E = −951.4020 − (−935.7954) − (−15.0644) = −0.542 eV, against PET-MAD's −0.585. The largest force on the molecule's atoms is 0.17 eV/Å.

### Result

| Molecule | PET-MAD (eV) | DFT at that geometry, where checked (eV) | Closest contacts (Å) |
| --- | --- | --- | --- |
| NH₃ | −1.48 | −1.37 | N–Bi 2.52, H–F 2.55 |
| H₂O | −1.01 | −0.97 | H–F 2.11, O–Bi 2.53 |
| CO₂ | −0.69 | −0.51 | O–Bi 2.73, C–F 2.80 |
| H₂O, split | −0.59 | −0.54 | H–F 0.97, O–Sb 1.95 |
| CO | −0.50 |  | C–F 2.84, O–F 3.55 |

DFT differs from PET-MAD by +0.11, +0.04, +0.17 and +0.04 eV. The largest in size, 0.17 eV, is taken as PET-MAD's error bar for the molecules that were checked.

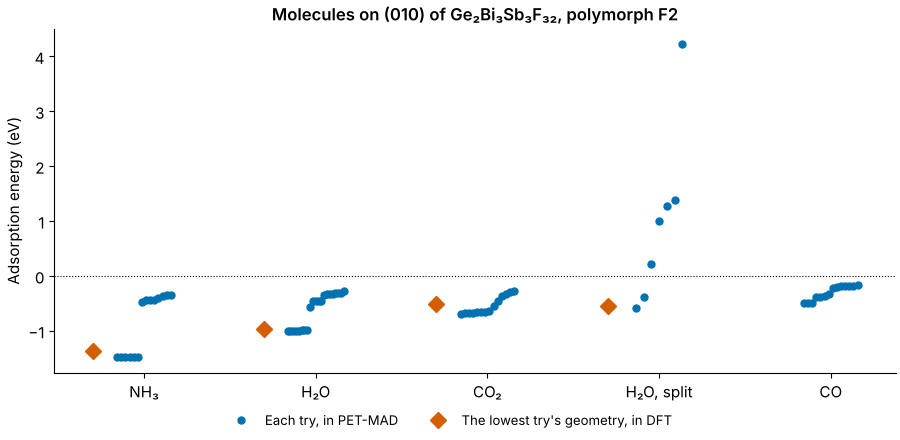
The adsorption energy at the end of each try that counts. Below zero the molecule is bound.

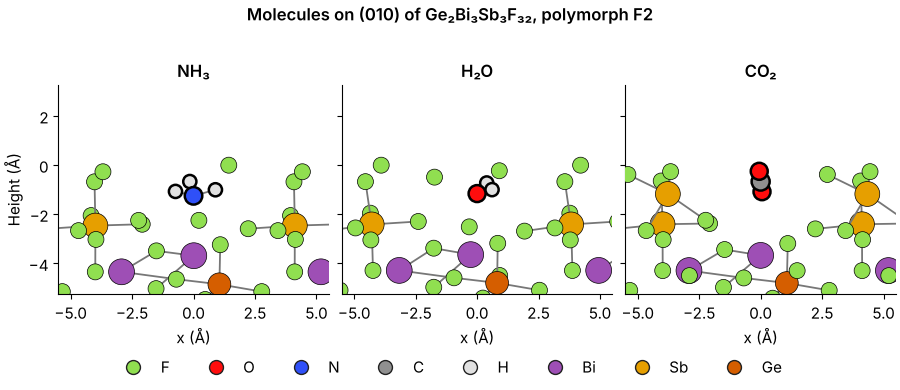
The geometries of the most strongly bound molecules in PET-MAD, seen along y, with a slice of the slab 7.2 Å deep. The molecule's atoms have heavy outlines and are drawn in front, and heights are from the face's outermost atom, which can lie outside the slice.

### Limits

These are static energies at 0 K for one molecule in each cell, with no zero-point energy or entropy. No barrier to splitting was calculated, and a search from random starts can miss the lowest site. Molecules with a spin, such as O₂, were left out, as PET-MAD has none. CO₂ was only started straight, and its lowest try stayed nearly so. Bent and bonded to the face, it might bind far more strongly. Under H₂O, split, an atom of the face moves 3.4 Å. Spin–orbit coupling is left out, though it is strong in Bi.
